# Simulated properties of K3Na7Li8Si6O3F36, polymorph F1 (part 3 of 6)

The nominal charges in K3Na7Li8Si6O3F36 are K +1, Na +1, Li +1, Si +4, O -2 and F -1. A structure search gave the polymorphs and their orderings their names. Our DFT code, like VASP, is a plane-wave DFT code. These logs supplement a report on the compound, whose other calculations supply the inputs that aren't derived here.

F1-1, one ordering of polymorph F1, as relaxed in r²SCAN+rVV10 with no U, in fractional coordinates:
P1; a 7.610, b 10.442, c 10.607, α 117.3, β 90.3, γ 98.6
K 0.492 0.417 0.663
K 0.256 0.248 0.248
K 0.546 0.647 0.369
Na 0.861 0.746 0.728
Na 0.230 0.961 0.664
Na 0.576 0.235 0.908
Na 0.222 0.834 0.184
Na 0.655 0.125 0.385
Na 0.065 0.657 0.350
Na 0.996 0.323 0.706
Li 0.831 0.876 0.251
Li 0.826 0.022 0.053
Li 0.200 0.636 0.895
Li 0.997 0.133 0.924
Li 0.585 0.808 0.016
Li 0.244 0.927 0.931
Li 0.546 0.885 0.783
Li 0.856 0.356 0.149
Si 0.826 0.435 0.440
Si 0.217 0.616 0.603
Si 0.227 0.454 0.029
Si 0.840 0.979 0.592
Si 0.191 0.074 0.465
Si 0.873 0.583 0.003
O 0.030 0.070 0.571
O 0.067 0.516 0.971
O 0.014 0.556 0.519
F 0.622 0.321 0.358
F 0.648 0.891 0.624
F 0.390 0.389 0.083
F 0.969 0.718 0.962
F 0.358 0.073 0.351
F 0.422 0.687 0.700
F 0.219 0.897 0.416
F 0.784 0.476 0.834
F 0.309 0.626 0.166
F 0.765 0.139 0.693
F 0.700 0.555 0.553
F 0.275 0.729 0.527
F 0.727 0.954 0.438
F 0.359 0.134 0.599
F 0.364 0.480 0.914
F 0.316 0.488 0.478
F 0.803 0.504 0.321
F 0.771 0.456 0.050
F 0.701 0.861 0.894
F 0.708 0.965 0.177
F 0.401 0.022 0.855
F 0.074 0.039 0.019
F 0.790 0.174 0.009
F 0.345 0.814 0.996
F 0.098 0.425 0.151
F 0.941 0.982 0.741
F 0.047 0.008 0.314
F 0.689 0.666 0.044
F 0.823 0.347 0.542
F 0.147 0.767 0.745
F 0.946 0.703 0.183
F 0.149 0.277 0.902
F 0.184 0.247 0.502
F 0.177 0.522 0.700
F 0.925 0.304 0.312
F 0.895 0.810 0.496
K has 8 to 10 F at 2.54–3.12 Å (uncounted ones from 3.12); Na has 5 to 8 O/F at 2.13–2.65 Å (uncounted ones from 2.71); Li has 4 or 5 O/F at 1.78–2.11 Å; Si has 6 O/F at 1.66–1.77 Å.
By those neighbours, the K polyhedra share edges and faces with one another and form isolated groups; the Na polyhedra share corners, edges and faces with one another and form chains; the Li polyhedra share corners and edges with one another and form chains; the Si polyhedra share corners with one another and form isolated groups. All the bonds between cations and anions together form a three-dimensional network.

F1-6, an ordering of polymorph F1, as relaxed in r²SCAN+rVV10 with no U, in fractional coordinates:
P1; a 7.617, b 10.445, c 10.654, α 117.9, β 90.3, γ 98.5
K 0.501 0.426 0.665
K 0.230 0.250 0.254
K 0.531 0.635 0.371
Na 0.801 0.857 0.262
Na 0.239 0.974 0.670
Na 0.572 0.233 0.912
Na 0.223 0.837 0.183
Na 0.657 0.141 0.363
Na 0.066 0.664 0.358
Na 0.994 0.324 0.703
Li 0.830 0.011 0.041
Li 0.203 0.626 0.896
Li 0.984 0.120 0.907
Li 0.871 0.762 0.735
Li 0.590 0.797 0.999
Li 0.245 0.918 0.926
Li 0.557 0.884 0.779
Li 0.854 0.351 0.149
Si 0.826 0.447 0.447
Si 0.216 0.619 0.607
Si 0.230 0.444 0.028
Si 0.835 0.990 0.593
Si 0.193 0.079 0.469
Si 0.881 0.571 0.000
O 0.033 0.075 0.577
O 0.068 0.494 0.958
O 0.029 0.545 0.500
F 0.608 0.356 0.385
F 0.641 0.900 0.619
F 0.395 0.390 0.094
F 0.983 0.710 0.967
F 0.360 0.078 0.355
F 0.411 0.699 0.715
F 0.219 0.900 0.418
F 0.787 0.473 0.831
F 0.306 0.622 0.161
F 0.792 0.147 0.731
F 0.735 0.590 0.575
F 0.276 0.738 0.539
F 0.716 0.016 0.473
F 0.360 0.140 0.602
F 0.371 0.467 0.914
F 0.333 0.498 0.489
F 0.802 0.511 0.324
F 0.772 0.445 0.043
F 0.722 0.841 0.873
F 0.692 0.965 0.160
F 0.406 0.015 0.856
F 0.073 0.033 0.008
F 0.788 0.165 0.007
F 0.348 0.805 0.993
F 0.098 0.420 0.150
F 0.939 0.949 0.715
F 0.049 0.014 0.319
F 0.700 0.662 0.045
F 0.822 0.361 0.548
F 0.120 0.759 0.741
F 0.962 0.682 0.176
F 0.164 0.261 0.906
F 0.184 0.252 0.507
F 0.173 0.521 0.699
F 0.891 0.296 0.308
F 0.860 0.821 0.457
K has 8 to 10 F at 2.53–3.01 Å; Na has 5 to 7 O/F at 2.14–2.52 Å (uncounted ones from 2.61); Li has 4 or 5 O/F at 1.81–2.06 Å; Si has 6 O/F at 1.66–1.76 Å.
By those neighbours, the K polyhedra share edges and faces with one another and form isolated groups; the Na polyhedra share corners and edges with one another and form chains; the Li polyhedra share corners and edges with one another and form chains; the Si polyhedra share corners with one another and form isolated groups. All the bonds between cations and anions together form a three-dimensional network.

A calculation below may use another cell or other axes, or relax the structure again.

## Permittivity and Born charges: polymorph F1 of K3Na7Li8Si6O3F36

Polymorph F1 of K3Na7Li8Si6O3F36 has several orderings, and each that is calculated stands for those nearest to it. At 300 K, ordering F1-1 (P1) stands for 87% and ordering F1-6 (P1) stands for 13% of the polymorph.

### Ordering F1-1 (P1)

#### The electrons' response

A steady field polarises the electrons while the nuclei stay where they are. Density-functional perturbation theory gives that response, local fields included, here in r²SCAN in our DFT code, starting from a mesh of 3×2×2 k-points. The cell is the one that was relaxed for the vibrations, in r²SCAN+rVV10, and the axes are its Cartesian ones. The gap in this run is 6.66 eV.

It returned the following, as our script lays it out, with the sites numbered from 0 in the order Li1, Li2, Li3, Li4, Li5, Li6, Li7, Li8, O1, O2, O3, F1, F2, F3, F4, F5, F6, F7, F8, F9, F10, F11, F12, F13, F14, F15, F16, F17, F18, F19, F20, F21, F22, F23, F24, F25, F26, F27, F28, F29, F30, F31, F32, F33, F34, F35, F36, Na1, Na2, Na3, Na4, Na5, Na6, Na7, Si1, Si2, Si3, Si4, Si5, Si6, K1, K2, K3.

```
  ε∞ (high-frequency dielectric tensor):
        1.877866     0.004461     0.000783
        0.004461     1.876344    -0.002174
        0.000783    -0.002174     1.877479
  Born effective charges Z* (e; rows j = field, columns β = displacement):
    site 0:
          0.957247    -0.050712     0.033364
         -0.049607     0.994144     0.064238
          0.028289     0.098593     1.139439
    site 1:
          0.930837     0.059903     0.006159
          0.061242     1.080499    -0.018431
          0.008399    -0.016807     1.012226
    site 2:
          0.932177     0.034468    -0.048703
          0.041402     1.016261    -0.104193
         -0.057710    -0.097137     1.037253
    site 3:
          0.900455     0.028335     0.003777
          0.038356     1.042285     0.003269
          0.011377     0.043378     1.052992
    site 4:
          1.087262    -0.029283     0.080614
          0.002325     0.979357    -0.035186
          0.064615    -0.032397     0.955532
    site 5:
          0.960561    -0.039185    -0.070389
         -0.033696     1.053417     0.022329
         -0.054343     0.016240     1.015675
    site 6:
          1.060607     0.070131    -0.013147
          0.048239     1.006363    -0.018757
          0.010695     0.002306     0.973958
    site 7:
          0.898165     0.015018    -0.021855
          0.003255     1.018691    -0.058101
         -0.035346    -0.052776     1.126075
    site 8:
         -1.808661    -0.464488     0.363770
         -0.493278    -1.476430     0.173303
          0.386344     0.188348    -1.311531
    site 9:
         -1.987422     0.419547    -0.032300
          0.457006    -1.405207     0.101258
         -0.018093     0.093839    -1.223605
    site 10:
         -1.978732    -0.347258    -0.520696
         -0.311337    -1.275648    -0.179558
         -0.525749    -0.204668    -1.405589
    site 11:
         -1.163615    -0.217898    -0.197348
         -0.217559    -0.889564    -0.092124
         -0.166865    -0.078529    -0.822203
    site 12:
         -1.083370    -0.324959     0.136023
         -0.319701    -0.988376     0.090091
          0.108151     0.077048    -0.818889
    site 13:
         -1.098750     0.248393    -0.114411
          0.220660    -0.900788     0.099161
         -0.120230     0.113198    -0.842533
    site 14:
         -0.893748    -0.085769     0.068726
         -0.099131    -1.206426     0.089634
          0.079344     0.105392    -0.774773
    site 15:
         -1.073546    -0.139341     0.225222
         -0.157526    -0.864207     0.094181
          0.214606     0.078972    -0.931079
    site 16:
         -1.127775    -0.107415    -0.241395
         -0.090352    -0.845290    -0.082090
         -0.221752    -0.080477    -0.881820
    site 17:
         -0.774148     0.139149     0.098629
          0.130175    -1.244392    -0.144735
          0.084468    -0.156790    -0.859985
    site 18:
         -0.905479     0.015690    -0.240061
          0.025267    -0.692292    -0.034602
         -0.226971    -0.053798    -1.269497
    site 19:
         -0.840480    -0.026829    -0.179509
         -0.007633    -0.933662    -0.207295
         -0.141798    -0.227501    -1.142063
    site 20:
         -0.932591     0.150055     0.212320
          0.158095    -1.019960    -0.209954
          0.209847    -0.202517    -0.910621
    site 21:
         -1.114273     0.098353     0.230456
          0.084664    -0.862783    -0.088792
          0.202429    -0.093006    -0.896863
    site 22:
         -0.847832    -0.097330     0.032647
         -0.092277    -1.191482     0.176506
          0.034509     0.178656    -0.845933
    site 23:
         -0.891039     0.030700    -0.229616
          0.033078    -0.818500     0.122224
         -0.194554     0.126800    -1.185254
    site 24:
         -1.047741    -0.069303    -0.276917
         -0.083400    -0.840002    -0.002612
         -0.268886     0.005585    -0.982861
    site 25:
         -1.035435    -0.114690     0.260057
         -0.109380    -0.877269     0.230473
          0.254752     0.224630    -0.993771
    site 26:
         -1.001973     0.138047     0.215044
          0.126747    -0.844026    -0.161827
          0.195724    -0.146900    -1.039739
    site 27:
         -0.849390     0.092540    -0.032499
          0.093682    -1.045300     0.262812
         -0.034257     0.250027    -1.043169
    site 28:
         -0.857856    -0.189259     0.022659
         -0.152804    -1.236802     0.141447
          0.017953     0.153766    -0.756653
    site 29:
         -0.954636    -0.035949    -0.046270
         -0.039558    -0.951778     0.053975
         -0.041012     0.050836    -1.043188
    site 30:
         -0.908743     0.025037    -0.025459
          0.007806    -0.985777     0.009673
         -0.029253     0.002127    -1.064257
    site 31:
         -1.021828    -0.012861     0.039618
         -0.020824    -1.038508    -0.022725
          0.030433    -0.029922    -0.918439
    site 32:
         -1.016280     0.058527     0.001387
          0.067517    -1.007109    -0.028661
         -0.002249    -0.026545    -1.034365
    site 33:
         -0.936549     0.023307    -0.004039
          0.028985    -1.039562    -0.063606
         -0.004115    -0.053931    -0.976928
    site 34:
         -1.024940    -0.024300    -0.032020
         -0.027886    -0.982708     0.024357
         -0.032906     0.035510    -0.941876
    site 35:
         -0.955119    -0.145976     0.174187
         -0.167929    -0.960609     0.233684
          0.215200     0.228945    -1.015832
    site 36:
         -0.821606     0.039525    -0.162538
          0.047462    -0.866931     0.162464
         -0.186943     0.172663    -1.234346
    site 37:
         -0.935639    -0.061852    -0.223986
         -0.071269    -0.772944    -0.007042
         -0.262279    -0.033101    -1.170175
    site 38:
         -1.191167     0.259218     0.085015
          0.240543    -0.858040    -0.071695
          0.082020    -0.066765    -0.779726
    site 39:
         -0.807654    -0.013841    -0.048983
         -0.002711    -1.180821     0.272076
         -0.041665     0.253375    -0.892339
    site 40:
         -0.862285     0.103647     0.105295
          0.102376    -0.918344    -0.233498
          0.111466    -0.233050    -1.178108
    site 41:
         -0.798715     0.050205    -0.033585
          0.050021    -0.796219    -0.136278
         -0.066092    -0.127589    -1.329183
    site 42:
         -0.746991    -0.052247    -0.064125
         -0.078323    -1.141316    -0.292527
         -0.078204    -0.305841    -1.028385
    site 43:
         -0.749727     0.019360     0.046746
          0.021457    -1.286238    -0.078507
          0.045752    -0.074682    -0.774718
    site 44:
         -0.769885    -0.002469    -0.015433
         -0.032827    -1.146521     0.290882
          0.006899     0.315129    -1.009443
    site 45:
         -0.955940     0.110220     0.216762
          0.124928    -0.852971    -0.146842
          0.225696    -0.152983    -1.083061
    site 46:
         -0.857606     0.115528     0.097806
          0.133561    -1.164249    -0.219081
          0.109178    -0.190112    -0.855366
    site 47:
          1.029657    -0.047879    -0.032320
         -0.049855     1.071997    -0.000588
         -0.028156    -0.001359     1.045472
    site 48:
          1.028794    -0.065282     0.037920
         -0.062105     1.107370    -0.035880
          0.031895    -0.038362     1.000360
    site 49:
          1.173143    -0.005990    -0.017248
         -0.009960     1.093757     0.098448
         -0.014699     0.076325     1.050186
    site 50:
          0.960850     0.019669    -0.024360
          0.022345     1.032904     0.099152
         -0.022628     0.103267     1.108199
    site 51:
          1.107038    -0.013510    -0.001050
         -0.001134     1.126326     0.020768
         -0.007177     0.006111     0.956056
    site 52:
          0.956138    -0.012819    -0.027747
         -0.008214     1.075224    -0.020293
         -0.027568    -0.035040     1.127316
    site 53:
          0.954604    -0.020421    -0.016755
         -0.019826     1.120528     0.035281
         -0.018776     0.037216     1.143483
    site 54:
          3.585780     0.228512     0.141159
          0.143629     3.358745     0.005312
          0.115020     0.080772     3.293670
    site 55:
          3.579979     0.017837     0.213870
          0.093064     3.283056     0.054626
          0.186088    -0.026811     3.371382
    site 56:
          3.471047    -0.162717     0.111589
         -0.122280     3.372300    -0.113327
          0.001207    -0.062486     3.363420
    site 57:
          3.439276     0.261553    -0.059921
          0.224041     3.477442     0.002603
         -0.120020    -0.101495     3.281232
    site 58:
          3.383012     0.192380    -0.201313
          0.254760     3.415898    -0.070742
         -0.118373    -0.008073     3.302240
    site 59:
          3.555683    -0.114155    -0.077392
         -0.189694     3.262664     0.029379
         -0.003409    -0.026247     3.315477
    site 60:
          1.278643     0.049732    -0.000770
          0.044928     1.143576    -0.050250
          0.020520    -0.046735     1.153782
    site 61:
          1.119810    -0.013623     0.040743
         -0.007378     1.183536    -0.030619
          0.046479    -0.024782     1.252307
    site 62:
          1.278403    -0.004975     0.032600
         -0.002166     1.092715    -0.003191
          0.032727    -0.009840     1.190435
  Z* charge neutrality: 0.03975140 e pre-enforcement
  ε∞ is read to err by 0.004313, Z* by 0.001252 e
```

This build chooses its own k-points for the field. Its relative estimates, times the values, put the error of ε∞ at 0.00431 and that of the charges at 0.00125 e.

The principal values of the electronic permittivity ε∞ are 1.872, 1.878 and 1.882, with a mean of 1.877. Their square roots, 1.368, 1.370 and 1.372, are the refractive indices well below the gap and above the vibrations.

#### Born charges

A Born charge Z*(αβ) is the dipole along α that appears for each Å that the atom moves along β, which is also the force along β in a field along α. The charges have to sum to zero over the cell. Our DFT code's raw ones missed that by 0.04 e, which it took off itself. The printed tensors come to the following in e, for one atom of each site:

| Site | Atoms | Mean | Principal values of the symmetric part |
| --- | --- | --- | --- |
| Li1 | 1 | 1.030 | 0.90 1.02 1.18 |
| Li2 | 1 | 1.008 | 0.91 1.01 1.10 |
| Li3 | 1 | 0.995 | 0.91 0.93 1.15 |
| Li4 | 1 | 0.999 | 0.89 1.03 1.08 |
| Li5 | 1 | 1.007 | 0.91 0.98 1.12 |
| Li6 | 1 | 1.010 | 0.92 1.02 1.09 |
| Li7 | 1 | 1.014 | 0.96 0.98 1.10 |
| Li8 | 1 | 1.014 | 0.89 1.00 1.15 |
| O1 | 1 | -1.532 | -2.32 -1.20 -1.07 |
| O2 | 1 | -1.539 | -2.23 -1.27 -1.12 |
| O3 | 1 | -1.553 | -2.42 -1.15 -1.10 |
| F1 | 1 | -0.958 | -1.36 -0.77 -0.74 |
| F2 | 1 | -0.964 | -1.40 -0.79 -0.71 |
| F3 | 1 | -0.947 | -1.31 -0.80 -0.74 |
| F4 | 1 | -0.958 | -1.26 -0.88 -0.73 |
| F5 | 1 | -0.956 | -1.30 -0.80 -0.76 |
| F6 | 1 | -0.952 | -1.30 -0.81 -0.74 |
| F7 | 1 | -0.960 | -1.34 -0.83 -0.71 |
| F8 | 1 | -0.956 | -1.38 -0.80 -0.68 |
| F9 | 1 | -0.972 | -1.32 -0.86 -0.73 |
| F10 | 1 | -0.954 | -1.34 -0.83 -0.70 |
| F11 | 1 | -0.958 | -1.29 -0.84 -0.75 |
| F12 | 1 | -0.962 | -1.29 -0.83 -0.77 |
| F13 | 1 | -0.965 | -1.33 -0.81 -0.75 |
| F14 | 1 | -0.957 | -1.30 -0.86 -0.72 |
| F15 | 1 | -0.969 | -1.39 -0.84 -0.68 |
| F16 | 1 | -0.962 | -1.31 -0.82 -0.76 |
| F17 | 1 | -0.979 | -1.32 -0.86 -0.76 |
| F18 | 1 | -0.950 | -1.34 -0.80 -0.71 |
| F19 | 1 | -0.983 | -1.07 -0.99 -0.89 |
| F20 | 1 | -0.986 | -1.07 -0.99 -0.90 |
| F21 | 1 | -0.993 | -1.05 -1.03 -0.90 |
| F22 | 1 | -1.019 | -1.08 -1.03 -0.94 |
| F23 | 1 | -0.984 | -1.08 -0.95 -0.92 |
| F24 | 1 | -0.983 | -1.04 -1.00 -0.91 |
| F25 | 1 | -0.977 | -1.37 -0.81 -0.75 |
| F26 | 1 | -0.974 | -1.36 -0.81 -0.75 |
| F27 | 1 | -0.960 | -1.33 -0.82 -0.73 |
| F28 | 1 | -0.943 | -1.34 -0.77 -0.71 |
| F29 | 1 | -0.960 | -1.34 -0.83 -0.72 |
| F30 | 1 | -0.986 | -1.36 -0.84 -0.76 |
| F31 | 1 | -0.975 | -1.36 -0.84 -0.72 |
| F32 | 1 | -0.972 | -1.40 -0.78 -0.73 |
| F33 | 1 | -0.937 | -1.30 -0.80 -0.71 |
| F34 | 1 | -0.975 | -1.39 -0.78 -0.75 |
| F35 | 1 | -0.964 | -1.33 -0.79 -0.78 |
| F36 | 1 | -0.959 | -1.32 -0.82 -0.74 |
| Na1 | 1 | 1.049 | 0.99 1.05 1.11 |
| Na2 | 1 | 1.046 | 0.98 1.00 1.16 |
| Na3 | 1 | 1.106 | 0.98 1.15 1.18 |
| Na4 | 1 | 1.034 | 0.93 0.99 1.18 |
| Na5 | 1 | 1.063 | 0.95 1.10 1.13 |
| Na6 | 1 | 1.053 | 0.95 1.07 1.14 |
| Na7 | 1 | 1.073 | 0.95 1.09 1.17 |
| Si1 | 1 | 3.413 | 3.23 3.28 3.73 |
| Si2 | 1 | 3.411 | 3.24 3.28 3.71 |
| Si3 | 1 | 3.402 | 3.25 3.34 3.61 |
| Si4 | 1 | 3.399 | 3.20 3.28 3.72 |
| Si5 | 1 | 3.367 | 3.12 3.31 3.68 |
| Si6 | 1 | 3.378 | 3.20 3.31 3.62 |
| K1 | 1 | 1.192 | 1.09 1.19 1.29 |
| K2 | 1 | 1.185 | 1.11 1.17 1.27 |
| K3 | 1 | 1.187 | 1.09 1.18 1.29 |

The mean Born charges are +1.01 on Li (nominally +1), -1.54 on O (nominally -2), -0.97 on F (nominally -1), +1.06 on Na (nominally +1), +3.40 on Si (nominally +4) and +1.19 on K (nominally +1). A Born charge differs from the ion's own charge because electrons shift along the bonds as their lengths change. The nominal charges are only those assumed for the formula, and needn't be the ions' own.

#### The lattice's part

In a slow field the ions move too, along the modes that were calculated for the vibrations at Γ. A mode with the mass-weighted eigenvector e has the dipole p(α) = Σ Z*(αβ) e(β)/√m, summed over the atoms, and adds 4π(e²/4πε₀) p(α) p(β)/(V ω²) to the permittivity, where e²/4πε₀ = 14.400 eV Å.

For the mode that adds most, at 51 cm⁻¹ (A), |p|² is 0.01677 e²/amu, ω² is 0.00963 eV/Å²/amu and V is 738.40 Å³. So it adds 4π × 14.400 × 0.01677/(738.40 × 0.00963) = 0.427 to the trace, or 0.142 to the mean. All the real modes that carry a dipole follow.

| cm⁻¹ | Symmetry | Dipole p (e/√amu) | Δε xx | yy | zz | yz | xz | xy | Mean |
| --- | --- | --- | --- | --- | --- | --- | --- | --- | --- |
| 48.6 | A | -0.1059 0.0563 -0.0123 | 0.317 | 0.090 | 0.004 | -0.020 | 0.037 | -0.169 | 0.137 |
| 51.2 | A | -0.0794 0.0319 0.0972 | 0.160 | 0.026 | 0.240 | 0.079 | -0.196 | -0.064 | 0.142 |
| 54.5 | A | -0.0206 -0.0771 0.0486 | 0.010 | 0.133 | 0.053 | -0.084 | -0.023 | 0.036 | 0.065 |
| 57.4 | A | 0.0200 0.0336 0.0087 | 0.008 | 0.023 | 0.002 | 0.006 | 0.004 | 0.014 | 0.011 |
| 60.9 | A | -0.0790 -0.0965 -0.0342 | 0.112 | 0.167 | 0.021 | 0.059 | 0.049 | 0.137 | 0.100 |
| 65.1 | A | 0.0956 -0.1095 -0.0485 | 0.144 | 0.189 | 0.037 | 0.084 | -0.073 | -0.165 | 0.123 |
| 72.6 | A | 0.1254 -0.0176 -0.0298 | 0.199 | 0.004 | 0.011 | 0.007 | -0.047 | -0.028 | 0.071 |
| 74.3 | A | 0.0023 0.0506 -0.0667 | 0.000 | 0.031 | 0.054 | -0.041 | -0.002 | 0.001 | 0.028 |
| 76.5 | A | 0.0378 -0.0396 0.1754 | 0.016 | 0.018 | 0.350 | -0.079 | 0.076 | -0.017 | 0.128 |
| 78.5 | A | 0.0099 0.0616 -0.0242 | 0.001 | 0.041 | 0.006 | -0.016 | -0.003 | 0.007 | 0.016 |
| 82.3 | A | -0.1260 0.0491 0.0622 | 0.156 | 0.024 | 0.038 | 0.030 | -0.077 | -0.061 | 0.073 |
| 83.8 | A | -0.0363 -0.1509 -0.0394 | 0.012 | 0.216 | 0.015 | 0.057 | 0.014 | 0.052 | 0.081 |
| 86.7 | A | 0.0514 -0.0091 -0.0406 | 0.023 | 0.001 | 0.015 | 0.003 | -0.018 | -0.004 | 0.013 |
| 92.3 | A | 0.0712 -0.0695 -0.0189 | 0.040 | 0.038 | 0.003 | 0.010 | -0.011 | -0.039 | 0.027 |
| 93.6 | A | 0.0173 0.0454 -0.0196 | 0.002 | 0.016 | 0.003 | -0.007 | -0.003 | 0.006 | 0.007 |
| 97.9 | A | 0.1185 0.0517 -0.0123 | 0.098 | 0.019 | 0.001 | -0.004 | -0.010 | 0.043 | 0.039 |
| 100.8 | A | -0.1060 0.1611 -0.1000 | 0.074 | 0.170 | 0.066 | -0.106 | 0.069 | -0.112 | 0.103 |
| 102.1 | A | -0.0580 -0.0466 0.1603 | 0.022 | 0.014 | 0.164 | -0.048 | -0.059 | 0.017 | 0.067 |
| 103.4 | A | -0.0472 -0.0635 0.1637 | 0.014 | 0.025 | 0.167 | -0.065 | -0.048 | 0.019 | 0.069 |
| 105.1 | A | -0.0573 0.0739 0.0124 | 0.020 | 0.033 | 0.001 | 0.006 | -0.004 | -0.026 | 0.018 |
| 106.9 | A | 0.0834 -0.0520 0.0160 | 0.041 | 0.016 | 0.002 | -0.005 | 0.008 | -0.025 | 0.019 |
| 111.8 | A | -0.0516 -0.0037 -0.0529 | 0.014 | 0.000 | 0.015 | 0.001 | 0.015 | 0.001 | 0.010 |
| 112.8 | A | -0.0638 0.0233 -0.1643 | 0.021 | 0.003 | 0.142 | -0.020 | 0.055 | -0.008 | 0.055 |
| 116.3 | A | -0.0319 -0.0274 -0.0042 | 0.005 | 0.004 | 0.000 | 0.001 | 0.001 | 0.004 | 0.003 |
| 120.5 | A | -0.1134 -0.1333 0.2200 | 0.059 | 0.082 | 0.222 | -0.135 | -0.114 | 0.069 | 0.121 |
| 121.1 | A | 0.0484 -0.0253 0.1034 | 0.011 | 0.003 | 0.049 | -0.012 | 0.023 | -0.006 | 0.021 |
| 125.1 | A | 0.1085 0.1660 0.0849 | 0.050 | 0.117 | 0.031 | 0.060 | 0.039 | 0.077 | 0.066 |
| 127.1 | A | 0.0388 -0.0486 -0.0435 | 0.006 | 0.010 | 0.008 | 0.009 | -0.007 | -0.008 | 0.008 |
| 127.8 | A | -0.0259 0.0749 0.0336 | 0.003 | 0.023 | 0.005 | 0.010 | -0.004 | -0.008 | 0.010 |
| 131.5 | A | 0.0419 -0.0512 0.1300 | 0.007 | 0.010 | 0.065 | -0.026 | 0.021 | -0.008 | 0.027 |
| 133.0 | A | -0.0549 -0.0204 0.1056 | 0.011 | 0.002 | 0.042 | -0.008 | -0.022 | 0.004 | 0.018 |
| 135.0 | A | -0.1047 0.1359 0.0163 | 0.040 | 0.068 | 0.001 | 0.008 | -0.006 | -0.052 | 0.036 |
| 140.1 | A | -0.0526 -0.0378 0.1046 | 0.009 | 0.005 | 0.037 | -0.013 | -0.019 | 0.007 | 0.017 |
| 143.8 | A | 0.0034 0.0941 0.0344 | 0.000 | 0.029 | 0.004 | 0.010 | 0.000 | 0.001 | 0.011 |
| 145.1 | A | -0.2210 0.0904 -0.0039 | 0.155 | 0.026 | 0.000 | -0.001 | 0.003 | -0.063 | 0.060 |
| 147.8 | A | 0.0765 -0.0809 0.1274 | 0.018 | 0.020 | 0.050 | -0.031 | 0.030 | -0.019 | 0.029 |
| 149.4 | A | -0.1433 0.0020 0.0212 | 0.061 | 0.000 | 0.001 | 0.000 | -0.009 | -0.001 | 0.021 |
| 152.6 | A | 0.1025 0.1288 0.0260 | 0.030 | 0.048 | 0.002 | 0.010 | 0.008 | 0.038 | 0.027 |
| 154.3 | A | -0.1392 -0.0063 0.0518 | 0.054 | 0.000 | 0.007 | -0.001 | -0.020 | 0.002 | 0.021 |
| 158.9 | A | 0.0266 -0.1336 -0.1956 | 0.002 | 0.047 | 0.101 | 0.069 | -0.014 | -0.009 | 0.050 |
| 160.3 | A | 0.0120 -0.0151 0.1899 | 0.000 | 0.001 | 0.093 | -0.007 | 0.006 | 0.000 | 0.031 |
| 163.0 | A | 0.0491 0.0190 -0.1782 | 0.006 | 0.001 | 0.080 | -0.009 | -0.022 | 0.002 | 0.029 |
| 166.0 | A | 0.2826 -0.1607 0.1300 | 0.193 | 0.062 | 0.041 | -0.051 | 0.089 | -0.110 | 0.099 |
| 167.3 | A | -0.1265 0.0125 0.0287 | 0.038 | 0.000 | 0.002 | 0.001 | -0.009 | -0.004 | 0.013 |
| 171.4 | A | -0.0793 -0.1332 0.0735 | 0.014 | 0.040 | 0.012 | -0.022 | -0.013 | 0.024 | 0.022 |
| 174.8 | A | 0.1672 -0.0440 -0.0163 | 0.061 | 0.004 | 0.001 | 0.002 | -0.006 | -0.016 | 0.022 |
| 177.5 | A | -0.0975 0.0190 0.1607 | 0.020 | 0.001 | 0.055 | 0.006 | -0.033 | -0.004 | 0.025 |
| 181.9 | A | 0.0733 -0.0940 -0.0226 | 0.011 | 0.018 | 0.001 | 0.004 | -0.003 | -0.014 | 0.010 |
| 183.4 | A | 0.2186 0.1434 -0.0454 | 0.095 | 0.041 | 0.004 | -0.013 | -0.020 | 0.062 | 0.046 |
| 187.6 | A | 0.1129 -0.0351 0.1189 | 0.024 | 0.002 | 0.027 | -0.008 | 0.025 | -0.007 | 0.018 |
| 190.5 | A | 0.1467 -0.1720 -0.0862 | 0.040 | 0.054 | 0.014 | 0.027 | -0.023 | -0.046 | 0.036 |
| 194.2 | A | -0.0179 -0.1774 -0.2452 | 0.001 | 0.056 | 0.106 | 0.077 | 0.008 | 0.006 | 0.054 |
| 197.9 | A | -0.0167 -0.2362 -0.0693 | 0.000 | 0.095 | 0.008 | 0.028 | 0.002 | 0.007 | 0.035 |
| 201.0 | A | 0.0394 0.0307 -0.0721 | 0.003 | 0.002 | 0.009 | -0.004 | -0.005 | 0.002 | 0.004 |
| 202.0 | A | 0.0690 -0.1825 0.0832 | 0.008 | 0.054 | 0.011 | -0.025 | 0.009 | -0.021 | 0.024 |
| 203.3 | A | 0.0220 -0.0678 0.0589 | 0.001 | 0.007 | 0.006 | -0.006 | 0.002 | -0.002 | 0.005 |
| 207.5 | A | -0.0750 -0.0558 0.1475 | 0.009 | 0.005 | 0.034 | -0.013 | -0.017 | 0.006 | 0.016 |
| 211.1 | A | -0.0297 0.0060 0.0691 | 0.001 | 0.000 | 0.007 | 0.001 | -0.003 | 0.000 | 0.003 |
| 213.0 | A | 0.0397 0.0103 0.0550 | 0.002 | 0.000 | 0.004 | 0.001 | 0.003 | 0.001 | 0.002 |
| 214.0 | A | 0.0179 -0.1886 -0.1129 | 0.000 | 0.052 | 0.019 | 0.031 | -0.003 | -0.005 | 0.024 |
| 217.4 | A | 0.1754 0.1780 0.0294 | 0.043 | 0.045 | 0.001 | 0.007 | 0.007 | 0.044 | 0.030 |
| 218.7 | A | 0.1089 -0.0810 0.0003 | 0.017 | 0.009 | 0.000 | 0.000 | 0.000 | -0.012 | 0.009 |
| 223.7 | A | 0.0829 -0.1426 0.0314 | 0.009 | 0.027 | 0.001 | -0.006 | 0.003 | -0.016 | 0.013 |
| 224.3 | A | -0.0104 0.1951 -0.0268 | 0.000 | 0.050 | 0.001 | -0.007 | 0.000 | -0.003 | 0.017 |
| 228.1 | A | -0.1308 0.1710 0.0517 | 0.022 | 0.037 | 0.003 | 0.011 | -0.009 | -0.029 | 0.021 |
| 233.4 | A | -0.0011 0.0598 -0.1010 | 0.000 | 0.004 | 0.012 | -0.007 | 0.000 | 0.000 | 0.006 |
| 235.1 | A | 0.0363 0.0707 0.1590 | 0.002 | 0.006 | 0.030 | 0.014 | 0.007 | 0.003 | 0.013 |
| 237.5 | A | 0.0015 0.2630 -0.0204 | 0.000 | 0.082 | 0.000 | -0.006 | 0.000 | 0.000 | 0.027 |
| 238.8 | A | -0.0938 -0.0149 -0.0377 | 0.010 | 0.000 | 0.002 | 0.001 | 0.004 | 0.002 | 0.004 |
| 245.3 | A | 0.0322 0.0311 0.0283 | 0.001 | 0.001 | 0.001 | 0.001 | 0.001 | 0.001 | 0.001 |
| 249.0 | A | -0.0125 -0.1351 -0.0630 | 0.000 | 0.020 | 0.004 | 0.009 | 0.001 | 0.002 | 0.008 |
| 251.1 | A | -0.1008 -0.1311 -0.0953 | 0.011 | 0.018 | 0.010 | 0.013 | 0.010 | 0.014 | 0.013 |
| 255.5 | A | 0.0149 0.0150 -0.1333 | 0.000 | 0.000 | 0.018 | -0.002 | -0.002 | 0.000 | 0.006 |
| 261.6 | A | 0.0161 0.0427 0.0523 | 0.000 | 0.002 | 0.003 | 0.002 | 0.001 | 0.001 | 0.002 |
| 263.1 | A | 0.1331 0.1979 0.0068 | 0.017 | 0.038 | 0.000 | 0.001 | 0.001 | 0.025 | 0.018 |
| 270.5 | A | 0.0244 0.0739 0.0112 | 0.001 | 0.005 | 0.000 | 0.001 | 0.000 | 0.002 | 0.002 |
| 272.7 | A | -0.0715 -0.0706 -0.1194 | 0.005 | 0.004 | 0.013 | 0.008 | 0.008 | 0.005 | 0.007 |
| 276.0 | A | 0.0957 -0.0168 0.3218 | 0.008 | 0.000 | 0.091 | -0.005 | 0.027 | -0.001 | 0.033 |
| 279.2 | A | -0.0395 -0.0653 0.1596 | 0.001 | 0.004 | 0.022 | -0.009 | -0.005 | 0.002 | 0.009 |
| 285.4 | A | -0.0246 0.0194 0.1007 | 0.000 | 0.000 | 0.008 | 0.002 | -0.002 | 0.000 | 0.003 |
| 287.2 | A | 0.1205 0.0214 -0.0135 | 0.012 | 0.000 | 0.000 | 0.000 | -0.001 | 0.002 | 0.004 |
| 291.3 | A | 0.0501 -0.0021 -0.1461 | 0.002 | 0.000 | 0.017 | 0.000 | -0.006 | 0.000 | 0.006 |
| 295.7 | A | 0.1212 -0.0176 -0.1810 | 0.011 | 0.000 | 0.025 | 0.002 | -0.017 | -0.002 | 0.012 |
| 297.6 | A | -0.0305 0.1496 -0.1180 | 0.001 | 0.017 | 0.010 | -0.013 | 0.003 | -0.003 | 0.009 |
| 299.1 | A | -0.0114 0.0198 -0.0887 | 0.000 | 0.000 | 0.006 | -0.001 | 0.001 | 0.000 | 0.002 |
| 301.8 | A | -0.0610 0.1519 0.0260 | 0.003 | 0.017 | 0.000 | 0.003 | -0.001 | -0.007 | 0.007 |
| 303.7 | A | 0.1086 -0.1759 0.1576 | 0.009 | 0.022 | 0.018 | -0.020 | 0.012 | -0.014 | 0.016 |
| 308.0 | A | -0.2482 0.1622 -0.1766 | 0.043 | 0.018 | 0.022 | -0.020 | 0.031 | -0.028 | 0.028 |
| 313.1 | A | 0.0741 0.1158 0.0447 | 0.004 | 0.009 | 0.001 | 0.004 | 0.002 | 0.006 | 0.005 |
| 317.8 | A | -0.0114 0.1365 -0.1224 | 0.000 | 0.012 | 0.010 | -0.011 | 0.001 | -0.001 | 0.007 |
| 320.4 | A | -0.1898 -0.0498 0.1874 | 0.023 | 0.002 | 0.023 | -0.006 | -0.023 | 0.006 | 0.016 |
| 328.2 | A | -0.0013 0.1535 -0.2717 | 0.000 | 0.015 | 0.046 | -0.026 | 0.000 | 0.000 | 0.020 |
| 332.6 | A | 0.1425 -0.0974 -0.2413 | 0.012 | 0.006 | 0.035 | 0.014 | -0.021 | -0.008 | 0.018 |
| 337.0 | A | 0.1141 -0.0930 0.1312 | 0.008 | 0.005 | 0.010 | -0.007 | 0.009 | -0.006 | 0.008 |
| 344.4 | A | -0.2394 -0.3709 0.1520 | 0.032 | 0.077 | 0.013 | -0.032 | -0.020 | 0.050 | 0.041 |
| 347.6 | A | -0.1729 -0.0099 0.0035 | 0.016 | 0.000 | 0.000 | 0.000 | 0.000 | 0.001 | 0.006 |
| 351.4 | A | 0.0320 0.0075 0.1670 | 0.001 | 0.000 | 0.015 | 0.001 | 0.003 | 0.000 | 0.005 |
| 353.9 | A | 0.0724 -0.0710 -0.2938 | 0.003 | 0.003 | 0.046 | 0.011 | -0.011 | -0.003 | 0.017 |
| 357.9 | A | -0.0079 -0.0917 -0.0309 | 0.000 | 0.004 | 0.000 | 0.001 | 0.000 | 0.000 | 0.002 |
| 361.3 | A | 0.0742 -0.0309 0.1012 | 0.003 | 0.000 | 0.005 | -0.002 | 0.004 | -0.001 | 0.003 |
| 362.6 | A | 0.0833 0.2469 0.1253 | 0.004 | 0.031 | 0.008 | 0.016 | 0.005 | 0.010 | 0.014 |
| 366.9 | A | 0.1723 -0.0039 0.2644 | 0.015 | 0.000 | 0.035 | -0.001 | 0.023 | 0.000 | 0.016 |
| 369.5 | A | -0.1891 -0.1343 0.0382 | 0.017 | 0.009 | 0.001 | -0.003 | -0.004 | 0.012 | 0.009 |
| 372.0 | A | -0.0484 -0.2587 0.0631 | 0.001 | 0.032 | 0.002 | -0.008 | -0.001 | 0.006 | 0.012 |
| 374.5 | A | -0.0890 -0.0895 -0.2018 | 0.004 | 0.004 | 0.019 | 0.009 | 0.009 | 0.004 | 0.009 |
| 377.5 | A | 0.1396 0.0437 -0.1275 | 0.009 | 0.001 | 0.008 | -0.003 | -0.008 | 0.003 | 0.006 |
| 383.4 | A | -0.1272 -0.0838 -0.1138 | 0.007 | 0.003 | 0.006 | 0.004 | 0.007 | 0.005 | 0.005 |
| 387.1 | A | -0.0686 -0.1271 -0.1093 | 0.002 | 0.007 | 0.005 | 0.006 | 0.003 | 0.004 | 0.005 |
| 388.4 | A | 0.1555 0.0799 -0.2561 | 0.011 | 0.003 | 0.029 | -0.009 | -0.018 | 0.005 | 0.014 |
| 395.6 | A | 0.2389 0.1552 0.1658 | 0.024 | 0.010 | 0.012 | 0.011 | 0.017 | 0.016 | 0.015 |
| 396.9 | A | -0.2704 -0.0995 0.0846 | 0.031 | 0.004 | 0.003 | -0.004 | -0.010 | 0.011 | 0.013 |
| 404.5 | A | 0.1091 0.1084 0.1273 | 0.005 | 0.005 | 0.007 | 0.006 | 0.006 | 0.005 | 0.005 |
| 409.0 | A | -0.0465 -0.3232 0.0227 | 0.001 | 0.042 | 0.000 | -0.003 | 0.000 | 0.006 | 0.014 |
| 416.0 | A | -0.1862 0.3264 0.1353 | 0.013 | 0.041 | 0.007 | 0.017 | -0.010 | -0.023 | 0.020 |
| 422.5 | A | -0.2206 -0.1730 0.1612 | 0.018 | 0.011 | 0.010 | -0.010 | -0.013 | 0.014 | 0.013 |
| 428.4 | A | 0.0628 -0.2874 -0.4904 | 0.001 | 0.030 | 0.087 | 0.051 | -0.011 | -0.007 | 0.040 |
| 435.3 | A | -0.0385 0.0366 0.2072 | 0.001 | 0.000 | 0.015 | 0.003 | -0.003 | 0.000 | 0.005 |
| 438.9 | A | 0.0954 0.3023 -0.1251 | 0.003 | 0.032 | 0.005 | -0.013 | -0.004 | 0.010 | 0.013 |
| 440.4 | A | 0.2861 -0.1071 0.1196 | 0.028 | 0.004 | 0.005 | -0.004 | 0.012 | -0.011 | 0.012 |
| 443.6 | A | -0.1393 0.0762 -0.2785 | 0.007 | 0.002 | 0.026 | -0.007 | 0.013 | -0.004 | 0.012 |
| 448.4 | A | 0.1198 0.1860 -0.0008 | 0.005 | 0.011 | 0.000 | 0.000 | 0.000 | 0.007 | 0.005 |
| 449.1 | A | 0.0825 0.2249 0.1537 | 0.002 | 0.017 | 0.008 | 0.011 | 0.004 | 0.006 | 0.009 |
| 450.4 | A | -0.1378 0.1204 0.0691 | 0.006 | 0.005 | 0.002 | 0.003 | -0.003 | -0.005 | 0.004 |
| 451.9 | A | 0.0254 0.0576 -0.2013 | 0.000 | 0.001 | 0.013 | -0.004 | -0.002 | 0.000 | 0.005 |
| 454.9 | A | -0.0007 -0.1727 0.3519 | 0.000 | 0.010 | 0.040 | -0.020 | 0.000 | 0.000 | 0.016 |
| 456.6 | A | 0.0780 0.0766 -0.0861 | 0.002 | 0.002 | 0.002 | -0.002 | -0.002 | 0.002 | 0.002 |
| 458.1 | A | -0.0556 0.0261 -0.0851 | 0.001 | 0.000 | 0.002 | -0.001 | 0.002 | 0.000 | 0.001 |
| 461.3 | A | 0.1936 0.2307 0.0319 | 0.012 | 0.017 | 0.000 | 0.002 | 0.002 | 0.014 | 0.010 |
| 462.3 | A | 0.0709 0.1698 0.1008 | 0.002 | 0.009 | 0.003 | 0.005 | 0.002 | 0.004 | 0.005 |
| 465.8 | A | 0.0201 -0.0178 0.1998 | 0.000 | 0.000 | 0.012 | -0.001 | 0.001 | 0.000 | 0.004 |
| 468.5 | A | 0.0435 -0.0500 -0.1735 | 0.001 | 0.001 | 0.009 | 0.003 | -0.002 | -0.001 | 0.003 |
| 472.1 | A | -0.0252 -0.0799 0.0772 | 0.000 | 0.002 | 0.002 | -0.002 | -0.001 | 0.001 | 0.001 |
| 474.4 | A | 0.1166 -0.0706 0.1425 | 0.004 | 0.001 | 0.006 | -0.003 | 0.005 | -0.002 | 0.004 |
| 479.1 | A | -0.2781 -0.0696 -0.1443 | 0.022 | 0.001 | 0.006 | 0.003 | 0.012 | 0.006 | 0.010 |
| 482.5 | A | -0.0578 -0.0465 0.3978 | 0.001 | 0.001 | 0.045 | -0.005 | -0.007 | 0.001 | 0.016 |
| 483.2 | A | 0.3684 0.2945 0.1065 | 0.039 | 0.025 | 0.003 | 0.009 | 0.011 | 0.031 | 0.022 |
| 484.5 | A | -0.0108 0.1712 0.0071 | 0.000 | 0.008 | 0.000 | 0.000 | 0.000 | -0.001 | 0.003 |
| 487.2 | A | -0.1445 0.3155 0.0630 | 0.006 | 0.028 | 0.001 | 0.006 | -0.003 | -0.013 | 0.012 |
| 489.2 | A | 0.1217 0.0977 -0.3267 | 0.004 | 0.003 | 0.030 | -0.009 | -0.011 | 0.003 | 0.012 |
| 493.0 | A | -0.2293 -0.6124 0.0631 | 0.014 | 0.103 | 0.001 | -0.011 | -0.004 | 0.039 | 0.039 |
| 493.5 | A | -0.4434 0.0507 -0.1529 | 0.054 | 0.001 | 0.006 | -0.002 | 0.019 | -0.006 | 0.020 |
| 498.0 | A | 0.4638 -0.0676 -0.0734 | 0.058 | 0.001 | 0.001 | 0.001 | -0.009 | -0.008 | 0.020 |
| 500.6 | A | 0.6545 -0.1409 0.1760 | 0.114 | 0.005 | 0.008 | -0.007 | 0.031 | -0.025 | 0.042 |
| 502.9 | A | 0.0142 0.0566 0.1353 | 0.000 | 0.001 | 0.005 | 0.002 | 0.001 | 0.000 | 0.002 |
| 504.6 | A | -0.0969 -0.2729 -0.0949 | 0.002 | 0.019 | 0.002 | 0.007 | 0.002 | 0.007 | 0.008 |
| 508.2 | A | 0.4475 0.0161 0.0745 | 0.052 | 0.000 | 0.001 | 0.000 | 0.009 | 0.002 | 0.018 |
| 515.2 | A | -0.2034 -0.2570 0.0320 | 0.010 | 0.017 | 0.000 | -0.002 | -0.002 | 0.013 | 0.009 |
| 520.9 | A | 0.2451 0.1256 -0.2992 | 0.015 | 0.004 | 0.022 | -0.009 | -0.018 | 0.008 | 0.014 |
| 523.4 | A | -0.1919 -0.2667 0.0419 | 0.009 | 0.017 | 0.000 | -0.003 | -0.002 | 0.012 | 0.009 |
| 528.9 | A | 0.1481 -0.1944 0.2879 | 0.005 | 0.009 | 0.020 | -0.013 | 0.010 | -0.007 | 0.011 |
| 532.8 | A | -0.0851 0.0094 -0.0458 | 0.002 | 0.000 | 0.000 | 0.000 | 0.001 | 0.000 | 0.001 |
| 534.7 | A | -0.0661 -0.4028 0.0889 | 0.001 | 0.038 | 0.002 | -0.008 | -0.001 | 0.006 | 0.014 |
| 542.2 | A | -0.0508 0.1044 -0.1406 | 0.001 | 0.002 | 0.004 | -0.003 | 0.002 | -0.001 | 0.003 |
| 547.5 | A | 0.2808 0.1132 0.0424 | 0.018 | 0.003 | 0.000 | 0.001 | 0.003 | 0.007 | 0.007 |
| 549.5 | A | 0.3327 0.2766 0.0428 | 0.024 | 0.017 | 0.000 | 0.003 | 0.003 | 0.020 | 0.014 |
| 560.6 | A | 0.1682 -0.0626 -0.3991 | 0.006 | 0.001 | 0.034 | 0.005 | -0.014 | -0.002 | 0.014 |
| 563.7 | A | -0.0222 0.0189 -0.2592 | 0.000 | 0.000 | 0.014 | -0.001 | 0.001 | 0.000 | 0.005 |
| 569.4 | A | -0.3273 0.2692 0.3402 | 0.022 | 0.015 | 0.024 | 0.019 | -0.023 | -0.018 | 0.020 |
| 591.9 | A | -0.1246 0.1110 -0.2198 | 0.003 | 0.002 | 0.009 | -0.005 | 0.005 | -0.003 | 0.005 |
| 602.2 | A | 0.0173 -0.0520 -0.0152 | 0.000 | 0.000 | 0.000 | 0.000 | 0.000 | 0.000 | 0.000 |
| 605.4 | A | -0.0856 0.1189 0.1779 | 0.001 | 0.003 | 0.006 | 0.004 | -0.003 | -0.002 | 0.003 |
| 612.8 | A | -0.0141 0.0246 0.1929 | 0.000 | 0.000 | 0.007 | 0.001 | 0.000 | 0.000 | 0.002 |
| 616.4 | A | 0.3572 0.0047 0.0375 | 0.022 | 0.000 | 0.000 | 0.000 | 0.002 | 0.000 | 0.008 |
| 620.0 | A | 0.5377 0.0580 -0.1026 | 0.050 | 0.001 | 0.002 | -0.001 | -0.010 | 0.005 | 0.018 |
| 623.0 | A | -0.3814 0.2388 -0.2619 | 0.025 | 0.010 | 0.012 | -0.011 | 0.017 | -0.016 | 0.016 |
| 626.8 | A | -0.1413 0.2177 0.2679 | 0.003 | 0.008 | 0.012 | 0.010 | -0.006 | -0.005 | 0.008 |
| 635.8 | A | 0.3886 -0.2420 0.2973 | 0.025 | 0.010 | 0.015 | -0.012 | 0.019 | -0.016 | 0.016 |
| 641.5 | A | -0.0202 -0.1644 0.4377 | 0.000 | 0.004 | 0.031 | -0.012 | -0.001 | 0.001 | 0.012 |
| 661.3 | A | -0.2671 -0.0438 -0.5976 | 0.011 | 0.000 | 0.054 | 0.004 | 0.024 | 0.002 | 0.022 |
| 675.1 | A | -0.3428 0.3984 -0.7831 | 0.017 | 0.023 | 0.090 | -0.046 | 0.039 | -0.020 | 0.043 |
| 683.7 | A | -0.2571 0.7745 -0.0273 | 0.009 | 0.086 | 0.000 | -0.003 | 0.001 | -0.028 | 0.032 |
| 684.2 | A | -0.1140 0.6529 -0.0622 | 0.002 | 0.061 | 0.001 | -0.006 | 0.001 | -0.011 | 0.021 |
| 696.7 | A | -0.6435 -0.6388 0.1730 | 0.057 | 0.056 | 0.004 | -0.015 | -0.015 | 0.056 | 0.039 |
| 704.7 | A | -0.1347 0.6399 0.6015 | 0.002 | 0.055 | 0.049 | 0.052 | -0.011 | -0.012 | 0.035 |
| 711.6 | A | -0.3298 0.4431 0.4396 | 0.014 | 0.026 | 0.025 | 0.026 | -0.019 | -0.019 | 0.022 |
| 712.8 | A | -0.3138 0.1028 0.8350 | 0.013 | 0.001 | 0.091 | 0.011 | -0.034 | -0.004 | 0.035 |
| 730.3 | A | -0.3240 -0.1836 -0.0492 | 0.013 | 0.004 | 0.000 | 0.001 | 0.002 | 0.007 | 0.006 |
| 736.2 | A | 0.1652 0.1080 -0.0689 | 0.003 | 0.001 | 0.001 | -0.001 | -0.001 | 0.002 | 0.002 |
| 753.1 | A | -0.2343 0.1399 0.1851 | 0.006 | 0.002 | 0.004 | 0.003 | -0.005 | -0.004 | 0.004 |
| 754.2 | A | -0.0487 0.3476 -0.0794 | 0.000 | 0.014 | 0.001 | -0.003 | 0.000 | -0.002 | 0.005 |
| 762.1 | A | -0.0273 -0.2528 0.0070 | 0.000 | 0.007 | 0.000 | 0.000 | 0.000 | 0.001 | 0.002 |
| 771.5 | A | 0.0181 -0.1008 -0.0343 | 0.000 | 0.001 | 0.000 | 0.000 | 0.000 | 0.000 | 0.000 |
| 801.9 | A | 0.0976 -0.2320 -0.0039 | 0.001 | 0.006 | 0.000 | 0.000 | 0.000 | -0.002 | 0.002 |
| 949.5 | A | -0.7165 0.3694 -0.0665 | 0.038 | 0.010 | 0.000 | -0.002 | 0.004 | -0.020 | 0.016 |
| 989.3 | A | 0.7289 0.4488 -0.2547 | 0.036 | 0.014 | 0.004 | -0.008 | -0.013 | 0.022 | 0.018 |
| 1008.1 | A | 0.6274 0.2293 0.4110 | 0.026 | 0.003 | 0.011 | 0.006 | 0.017 | 0.009 | 0.013 |

With ε∞, the static permittivity is:

```
 5.856  -0.332  -0.294
-0.332   5.795  -0.232
-0.294  -0.232   6.019
```

Its principal values are 5.30, 6.12 and 6.24, with a mean of 5.89, of which the lattice gives 68%. It is the value at fixed cell shape, harmonic and at 0 K.

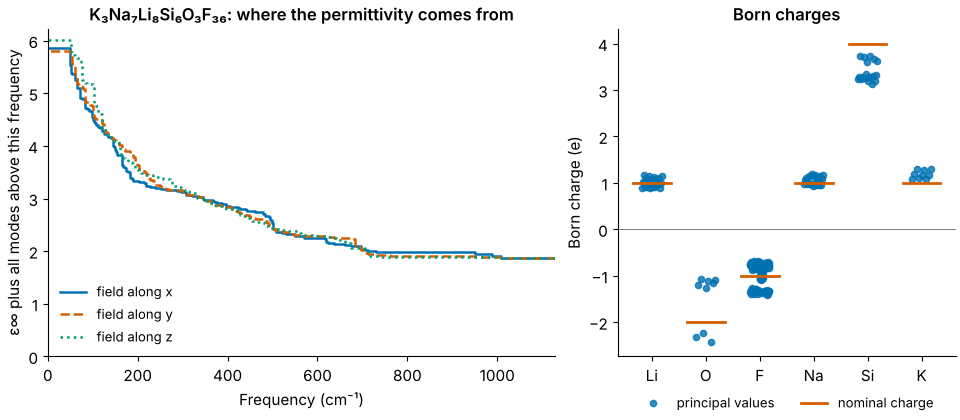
Left: the diagonal entries of the permittivity of ordering F1-1 (P1), as ε∞ plus what each real polar mode adds, summed from the highest mode down, so that they reach the static values at zero frequency. Right: the three principal values of the Born charge of each site, by element.

#### Longitudinal modes

A long longitudinal wave of polarisation carries its own field, which stiffens it. For a wave along the unit vector q, the dynamical matrix gains 4π(e²/4πε₀) (q·p)(q·p)′/(V q·ε∞·q) between any two polar modes. The table has the polar modes' frequencies in cm⁻¹, in order, without that field and for waves along each axis. A row needn't be one mode throughout, since the field mixes them.

| No field | q along x | q along y | q along z |
| --- | --- | --- | --- |
| 48.6 | 49.4 | 48.8 | 48.6 |
| 51.2 | 52.1 | 51.3 | 52.0 |
| 54.5 | 54.5 | 55.0 | 54.8 |
| 57.4 | 57.4 | 57.5 | 57.4 |
| 60.9 | 61.4 | 61.6 | 61.0 |
| 65.1 | 65.9 | 66.3 | 65.2 |
| 72.6 | 73.9 | 72.6 | 72.6 |
| 74.3 | 74.3 | 74.5 | 74.5 |
| 76.5 | 76.6 | 76.6 | 78.3 |
| 78.5 | 78.5 | 78.8 | 78.9 |
| 82.3 | 83.3 | 82.4 | 82.6 |
| 83.8 | 84.1 | 85.5 | 83.9 |
| 86.7 | 87.0 | 86.7 | 86.8 |
| 92.3 | 92.6 | 92.6 | 92.3 |
| 93.6 | 93.6 | 93.7 | 93.6 |
| 97.9 | 98.6 | 98.1 | 97.9 |
| 100.8 | 101.4 | 101.8 | 101.0 |
| 102.1 | 102.4 | 102.5 | 102.6 |
| 103.4 | 103.6 | 103.8 | 105.1 |
| 105.1 | 105.3 | 105.7 | 105.6 |
| 106.9 | 107.5 | 107.2 | 106.9 |
| 111.8 | 112.0 | 111.8 | 111.9 |
| 112.8 | 113.1 | 112.8 | 114.1 |
| 116.3 | 116.4 | 116.4 | 116.3 |
| 120.5 | 120.9 | 121.0 | 121.0 |
| 121.1 | 121.5 | 121.3 | 123.5 |
| 125.1 | 125.7 | 126.3 | 125.9 |
| 127.1 | 127.3 | 127.3 | 127.3 |
| 127.8 | 127.9 | 128.5 | 127.9 |
| 131.5 | 131.6 | 131.6 | 132.2 |
| 133.0 | 133.1 | 133.0 | 134.3 |
| 135.0 | 135.6 | 136.2 | 135.1 |
| 140.1 | 140.2 | 140.2 | 140.8 |
| 143.8 | 143.8 | 144.2 | 143.9 |
| 145.1 | 146.5 | 145.6 | 145.1 |
| 147.8 | 148.1 | 148.2 | 148.6 |
| 149.4 | 150.5 | 149.4 | 149.4 |
| 152.6 | 153.0 | 153.4 | 152.6 |
| 154.3 | 155.6 | 154.3 | 154.4 |
| 158.9 | 158.9 | 159.7 | 159.4 |
| 160.3 | 160.3 | 160.3 | 161.6 |
| 163.0 | 163.1 | 163.0 | 164.8 |
| 166.0 | 167.0 | 167.1 | 167.2 |
| 167.3 | 169.9 | 167.3 | 168.5 |
| 171.4 | 172.0 | 172.3 | 171.9 |
| 174.8 | 176.3 | 174.9 | 174.9 |
| 177.5 | 178.4 | 177.6 | 179.1 |
| 181.9 | 182.1 | 182.1 | 182.0 |
| 183.4 | 186.0 | 184.2 | 183.6 |
| 187.6 | 188.7 | 187.7 | 188.2 |
| 190.5 | 193.8 | 191.2 | 190.7 |
| 194.2 | 194.4 | 195.0 | 196.8 |
| 197.9 | 197.9 | 199.7 | 198.5 |
| 201.0 | 201.1 | 201.0 | 201.3 |
| 202.0 | 202.4 | 203.1 | 202.5 |
| 203.3 | 203.4 | 204.6 | 203.7 |
| 207.5 | 207.9 | 207.7 | 208.9 |
| 211.1 | 211.1 | 211.1 | 211.4 |
| 213.0 | 213.1 | 213.1 | 213.2 |
| 214.0 | 214.0 | 215.0 | 215.1 |
| 217.4 | 218.2 | 218.3 | 217.5 |
| 218.7 | 220.3 | 219.4 | 218.7 |
| 223.7 | 224.2 | 223.9 | 223.7 |
| 224.3 | 224.3 | 226.1 | 224.3 |
| 228.1 | 229.4 | 230.1 | 228.2 |
| 233.4 | 233.4 | 233.6 | 233.7 |
| 235.1 | 235.2 | 235.2 | 236.4 |
| 237.5 | 237.5 | 238.8 | 237.5 |
| 238.8 | 239.3 | 241.8 | 238.9 |
| 245.3 | 245.3 | 245.4 | 245.3 |
| 249.0 | 249.0 | 249.7 | 249.2 |
| 251.1 | 251.5 | 252.6 | 251.4 |
| 255.5 | 255.5 | 255.5 | 256.1 |
| 261.6 | 261.6 | 261.6 | 261.7 |
| 263.1 | 263.8 | 265.2 | 263.1 |
| 270.5 | 270.5 | 270.8 | 270.5 |
| 272.7 | 272.8 | 273.0 | 272.9 |
| 276.0 | 276.3 | 276.0 | 278.0 |
| 279.2 | 279.2 | 279.4 | 281.0 |
| 285.4 | 285.4 | 285.4 | 285.8 |
| 287.2 | 287.7 | 287.2 | 287.2 |
| 291.3 | 291.4 | 291.3 | 291.9 |
| 295.7 | 296.1 | 295.7 | 296.5 |
| 297.6 | 297.6 | 298.1 | 298.1 |
| 299.1 | 299.1 | 299.1 | 299.5 |
| 301.8 | 301.8 | 302.2 | 301.8 |
| 303.7 | 303.9 | 304.7 | 304.4 |
| 308.0 | 309.9 | 309.0 | 309.1 |
| 313.1 | 313.4 | 313.6 | 313.2 |
| 317.8 | 317.8 | 318.4 | 318.1 |
| 320.4 | 321.6 | 320.5 | 321.3 |
| 328.2 | 328.2 | 328.8 | 329.7 |
| 332.6 | 333.2 | 332.9 | 334.6 |
| 337.0 | 337.3 | 337.2 | 337.9 |
| 344.4 | 345.6 | 347.6 | 345.0 |
| 347.6 | 348.9 | 348.1 | 347.6 |
| 351.4 | 351.4 | 351.4 | 351.8 |
| 353.9 | 354.0 | 354.0 | 356.4 |
| 357.9 | 357.9 | 358.1 | 357.9 |
| 361.3 | 361.4 | 361.3 | 361.5 |
| 362.6 | 362.7 | 364.1 | 363.0 |
| 366.9 | 367.4 | 366.9 | 368.9 |
| 369.5 | 370.5 | 369.8 | 369.6 |
| 372.0 | 372.1 | 373.8 | 372.1 |
| 374.5 | 374.8 | 375.3 | 375.7 |
| 377.5 | 378.0 | 377.6 | 378.2 |
| 383.4 | 383.7 | 383.6 | 383.7 |
| 387.1 | 387.2 | 387.5 | 387.2 |
| 388.4 | 388.9 | 388.6 | 390.6 |
| 395.6 | 396.1 | 396.0 | 396.3 |
| 396.9 | 399.7 | 397.2 | 397.4 |
| 404.5 | 404.9 | 404.7 | 404.9 |
| 409.0 | 409.0 | 410.7 | 409.0 |
| 416.0 | 416.7 | 418.4 | 416.3 |
| 422.5 | 423.6 | 423.2 | 422.8 |
| 428.4 | 428.5 | 430.4 | 432.3 |
| 435.3 | 435.3 | 435.3 | 436.5 |
| 438.9 | 439.0 | 440.1 | 439.3 |
| 440.4 | 441.7 | 441.4 | 440.7 |
| 443.6 | 444.2 | 443.8 | 445.5 |
| 448.4 | 448.6 | 448.6 | 448.4 |
| 449.1 | 449.3 | 450.0 | 449.5 |
| 450.4 | 450.9 | 451.3 | 450.5 |
| 451.9 | 451.9 | 452.1 | 452.5 |
| 454.9 | 454.9 | 455.7 | 456.5 |
| 456.6 | 456.7 | 456.9 | 457.8 |
| 458.1 | 458.2 | 458.1 | 459.6 |
| 461.3 | 461.9 | 461.9 | 461.4 |
| 462.3 | 462.5 | 464.0 | 462.7 |
| 465.8 | 465.8 | 465.8 | 466.8 |
| 468.5 | 468.5 | 468.6 | 469.7 |
| 472.1 | 472.1 | 472.2 | 472.3 |
| 474.4 | 474.5 | 474.4 | 474.9 |
| 479.1 | 479.7 | 479.1 | 479.4 |
| 482.5 | 482.5 | 482.5 | 483.1 |
| 483.2 | 484.4 | 483.8 | 484.5 |
| 484.5 | 484.5 | 484.9 | 485.7 |
| 487.2 | 487.4 | 488.2 | 487.3 |
| 489.2 | 489.3 | 489.3 | 492.3 |
| 493.0 | 493.1 | 493.5 | 493.1 |
| 493.5 | 494.9 | 497.9 | 496.1 |
| 498.0 | 498.9 | 499.7 | 498.3 |
| 500.6 | 502.9 | 502.0 | 501.7 |
| 502.9 | 504.5 | 503.0 | 503.9 |
| 504.6 | 506.1 | 508.2 | 505.8 |
| 508.2 | 514.3 | 509.2 | 508.6 |
| 515.2 | 518.9 | 517.4 | 515.2 |
| 520.9 | 522.6 | 521.2 | 523.0 |
| 523.4 | 527.8 | 525.6 | 523.6 |
| 528.9 | 532.0 | 530.0 | 531.8 |
| 532.8 | 534.0 | 532.8 | 533.0 |
| 534.7 | 535.9 | 540.7 | 535.2 |
| 542.2 | 542.2 | 543.3 | 542.8 |
| 547.5 | 548.3 | 547.8 | 547.6 |
| 549.5 | 556.0 | 554.8 | 549.5 |
| 560.6 | 562.1 | 560.8 | 562.3 |
| 563.7 | 563.7 | 563.7 | 565.7 |
| 569.4 | 575.0 | 572.8 | 574.8 |
| 591.9 | 592.4 | 592.3 | 593.2 |
| 602.2 | 602.2 | 602.2 | 602.2 |
| 605.4 | 605.5 | 605.7 | 606.0 |
| 612.8 | 612.8 | 612.8 | 613.4 |
| 616.4 | 617.2 | 616.4 | 616.4 |
| 620.0 | 621.9 | 620.0 | 620.1 |
| 623.0 | 626.5 | 623.9 | 623.9 |
| 626.8 | 630.8 | 627.9 | 628.1 |
| 635.8 | 641.4 | 636.9 | 636.8 |
| 641.5 | 645.3 | 642.0 | 644.8 |
| 661.3 | 663.4 | 661.3 | 665.2 |
| 675.1 | 677.5 | 675.9 | 683.6 |
| 683.7 | 684.1 | 684.0 | 684.0 |
| 684.2 | 685.5 | 691.6 | 686.6 |
| 696.7 | 703.8 | 701.1 | 697.1 |
| 704.7 | 706.5 | 710.0 | 707.1 |
| 711.6 | 712.2 | 712.7 | 711.9 |
| 712.8 | 723.4 | 729.3 | 730.3 |
| 730.3 | 734.9 | 735.7 | 736.1 |
| 736.2 | 743.7 | 745.2 | 751.2 |
| 753.1 | 754.2 | 753.2 | 754.1 |
| 754.2 | 759.5 | 759.9 | 762.1 |
| 762.1 | 762.3 | 770.8 | 771.3 |
| 771.5 | 771.5 | 784.1 | 783.6 |
| 801.9 | 802.3 | 807.9 | 801.9 |
| 949.5 | 957.9 | 953.0 | 949.6 |
| 989.3 | 997.4 | 994.7 | 990.7 |
| 1008.1 | 1026.4 | 1010.1 | 1012.8 |

The Lyddane–Sachs–Teller relation checks the bookkeeping: the product of the squared frequencies with the field, over that without it, has to equal ε(0)/ε∞ along q. Along x the product is 3.118, and 5.856/1.878 = 3.118. Along y the product is 3.088, and 5.795/1.876 = 3.088. Along z the product is 3.206, and 6.019/1.877 = 3.206.

Over all directions the highest polar vibration reaches 1030 cm⁻¹, against 1008 without the field.

#### Error bars

The response was calculated again on the same structure in HSE06, from a mesh of 2×2×2, to see how much rests on the functional. That run printed:

```
  ε∞ (high-frequency dielectric tensor):
        1.848765     0.004693     0.000954
        0.004693     1.847366    -0.002110
        0.000954    -0.002110     1.847772
  Born effective charges Z* (e; rows j = field, columns β = displacement):
    site 0:
         0.96585   -0.05162    0.03372
        -0.05068    1.00361    0.06556
         0.02930    0.10109    1.14580
    site 1:
         0.93979    0.06082    0.00641
         0.06265    1.09067   -0.02098
         0.00632   -0.01831    1.02012
    site 2:
         0.93669    0.03911   -0.04914
         0.04613    1.02317   -0.10445
        -0.05848   -0.09672    1.04795
    site 3:
         0.90717    0.02856    0.00306
         0.03907    1.05198    0.00112
         0.01166    0.04418    1.06265
    site 4:
         1.09931   -0.03150    0.08081
         0.00206    0.98825   -0.03706
         0.06400   -0.03288    0.96528
    site 5:
         0.96839   -0.04063   -0.07195
        -0.03570    1.06448    0.02326
        -0.05421    0.01566    1.02662
    site 6:
         1.07027    0.06830   -0.01467
         0.04522    1.01559   -0.01923
         0.01182    0.00180    0.98287
    site 7:
         0.90521    0.01524   -0.02257
         0.00552    1.02663   -0.05591
        -0.03599   -0.05102    1.13873
    site 8:
        -1.81357   -0.46545    0.36625
        -0.49489   -1.48197    0.17349
         0.38880    0.18822   -1.31234
    site 9:
        -1.99276    0.42205   -0.03193
         0.45888   -1.40611    0.10280
        -0.01788    0.09577   -1.22812
    site 10:
        -1.98634   -0.34938   -0.52483
        -0.31368   -1.28010   -0.17779
        -0.53014   -0.20420   -1.40905
    site 11:
        -1.16810   -0.21955   -0.20064
        -0.21833   -0.89739   -0.09302
        -0.16710   -0.07858   -0.82383
    site 12:
        -1.08770   -0.32776    0.13722
        -0.32270   -0.99318    0.09204
         0.10904    0.07941   -0.82096
    site 13:
        -1.10441    0.25043   -0.11265
         0.22217   -0.90287    0.09811
        -0.11825    0.11265   -0.84569
    site 14:
        -0.89466   -0.08558    0.06852
        -0.09989   -1.20694    0.08860
         0.07903    0.10657   -0.77775
    site 15:
        -1.08217   -0.14179    0.22543
        -0.16081   -0.86986    0.09482
         0.21476    0.07705   -0.93273
    site 16:
        -1.13385   -0.10938   -0.24433
        -0.09215   -0.85087   -0.08290
        -0.22351   -0.08139   -0.88090
    site 17:
        -0.77387    0.13853    0.09901
         0.13122   -1.24980   -0.14524
         0.08467   -0.15742   -0.86670
    site 18:
        -0.90879    0.01591   -0.24067
         0.02560   -0.69236   -0.03431
        -0.22616   -0.05551   -1.27448
    site 19:
        -0.84350   -0.02667   -0.17903
        -0.00552   -0.93689   -0.20761
        -0.14157   -0.23027   -1.14512
    site 20:
        -0.93711    0.15030    0.21308
         0.15573   -1.02280   -0.21097
         0.21058   -0.20443   -0.91189
    site 21:
        -1.11697    0.09772    0.23185
         0.08279   -0.86526   -0.09028
         0.20070   -0.09311   -0.89955
    site 22:
        -0.85139   -0.09662    0.03179
        -0.09163   -1.19943    0.17793
         0.03457    0.17897   -0.84826
    site 23:
        -0.89336    0.03314   -0.22962
         0.03355   -0.82460    0.12354
        -0.19416    0.12856   -1.18906
    site 24:
        -1.04920   -0.07079   -0.27798
        -0.08502   -0.84504   -0.00280
        -0.26686    0.00466   -0.98291
    site 25:
        -1.03854   -0.11712    0.26173
        -0.10832   -0.87651    0.22957
         0.25455    0.22540   -0.99603
    site 26:
        -1.00383    0.13884    0.21780
         0.12741   -0.84762   -0.16204
         0.19511   -0.14472   -1.03936
    site 27:
        -0.85208    0.09354   -0.03216
         0.09173   -1.04821    0.26416
        -0.03364    0.25121   -1.05020
    site 28:
        -0.86062   -0.19170    0.02144
        -0.15509   -1.24265    0.14067
         0.01793    0.15499   -0.76024
    site 29:
        -0.96437   -0.03529   -0.04532
        -0.03981   -0.95736    0.05509
        -0.03925    0.05332   -1.06053
    site 30:
        -0.91510    0.02825   -0.02527
         0.00828   -0.99523    0.00986
        -0.02870    0.00388   -1.08109
    site 31:
        -1.03145   -0.01540    0.03816
        -0.02245   -1.05037   -0.02277
         0.02754   -0.03069   -0.92869
    site 32:
        -1.02676    0.06153    0.00247
         0.06987   -1.01475   -0.02844
        -0.00240   -0.02700   -1.04349
    site 33:
        -0.94610    0.02653   -0.00412
         0.03306   -1.05087   -0.06451
        -0.00334   -0.05477   -0.98484
    site 34:
        -1.03611   -0.02421   -0.03250
        -0.03041   -0.99080    0.02537
        -0.03353    0.03786   -0.95138
    site 35:
        -0.95888   -0.14635    0.17678
        -0.16914   -0.96134    0.23476
         0.21808    0.23080   -1.01874
    site 36:
        -0.82383    0.03854   -0.16220
         0.04739   -0.87120    0.16120
        -0.18890    0.17033   -1.24011
    site 37:
        -0.93852   -0.06273   -0.22333
        -0.07120   -0.77645   -0.01068
        -0.26384   -0.03672   -1.17247
    site 38:
        -1.19704    0.26122    0.08545
         0.24527   -0.86153   -0.07244
         0.08149   -0.06641   -0.78235
    site 39:
        -0.80999   -0.01539   -0.05070
        -0.00284   -1.18573    0.27304
        -0.04224    0.25270   -0.89623
    site 40:
        -0.86742    0.10389    0.10442
         0.10478   -0.92095   -0.23498
         0.11313   -0.23447   -1.18241
    site 41:
        -0.80213    0.05049   -0.03438
         0.05036   -0.80058   -0.13746
        -0.06840   -0.12789   -1.33620
    site 42:
        -0.74722   -0.05301   -0.06411
        -0.08081   -1.14598   -0.29303
        -0.07995   -0.30688   -1.02944
    site 43:
        -0.74959    0.01788    0.04817
         0.02221   -1.29110   -0.07921
         0.04577   -0.07528   -0.77600
    site 44:
        -0.77018   -0.00339   -0.01416
        -0.03383   -1.15250    0.29395
         0.00708    0.31663   -1.01583
    site 45:
        -0.95653    0.11065    0.21757
         0.12553   -0.85460   -0.14428
         0.22712   -0.15085   -1.08465
    site 46:
        -0.85925    0.11672    0.09871
         0.13597   -1.16664   -0.22259
         0.11065   -0.19131   -0.85817
    site 47:
         1.03895   -0.04739   -0.03601
        -0.04987    1.07990    0.00255
        -0.03221    0.00188    1.05345
    site 48:
         1.03608   -0.06799    0.04238
        -0.06491    1.11739   -0.03835
         0.03496   -0.04106    1.00840
    site 49:
         1.18130   -0.00434   -0.01697
        -0.00810    1.10096    0.10141
        -0.01388    0.07844    1.05599
    site 50:
         0.96596    0.02046   -0.02904
         0.02295    1.04131    0.10014
        -0.02609    0.10558    1.12342
    site 51:
         1.11303   -0.01425    0.00015
        -0.00114    1.14026    0.02512
        -0.00755    0.00972    0.96300
    site 52:
         0.96465   -0.01338   -0.02643
        -0.00833    1.08465   -0.02289
        -0.02663   -0.03791    1.13945
    site 53:
         0.96020   -0.02108   -0.01733
        -0.02012    1.13248    0.03905
        -0.01913    0.04169    1.15547
    site 54:
         3.59169    0.23100    0.14159
         0.14841    3.36555    0.00185
         0.11576    0.07656    3.29762
    site 55:
         3.58958    0.01603    0.21498
         0.09295    3.29314    0.05012
         0.18635   -0.03441    3.37248
    site 56:
         3.47869   -0.16514    0.11255
        -0.12819    3.37183   -0.11259
         0.00305   -0.06210    3.37068
    site 57:
         3.44700    0.26393   -0.05729
         0.22462    3.48254    0.00252
        -0.11637   -0.10322    3.28233
    site 58:
         3.38663    0.19298   -0.20599
         0.25584    3.42354   -0.07105
        -0.12131   -0.00606    3.30343
    site 59:
         3.56424   -0.11134   -0.07962
        -0.18847    3.26287    0.03480
        -0.00433   -0.02702    3.32505
    site 60:
         1.28232    0.04990   -0.00114
         0.04489    1.14588   -0.05152
         0.02041   -0.04700    1.15357
    site 61:
         1.11995   -0.01262    0.04160
        -0.00702    1.18750   -0.03267
         0.04750   -0.02642    1.25302
    site 62:
         1.28035   -0.00366    0.03500
        -0.00106    1.09427   -0.00246
         0.03424   -0.00955    1.19040
  Z* charge neutrality: 2.792e-5 e pre-enforcement
```

Its mean ε∞ is 1.8480, and its Born charges differ from the first run's by at most 0.018 e.

The mean of ε∞ is 1.88 ± 0.01. Worked out again, it changes by 0.004 with ε∞ raised by the program's estimate of its error. With the field's response in HSE06 instead it is 1.85, which the error bar leaves out.

The mean static permittivity is 5.89 ± 0.11. Worked out again, it changes by 0.105 with every frequency raised by 1.22%, as the tests moved the first frozen mode, with its noise added in quadrature; by 0.003 with the Born charges raised by the program's estimate of their error; by 0.004 with ε∞ raised by the program's estimate of its error. In quadrature those give 0.105. With the field's response in HSE06 instead it is 5.89, which the error bar leaves out.

The error bars are numerical, and rounded up. They leave out the functional's own error, which is usually the larger, and all effects of temperature.

### Ordering F1-6 (P1)

#### The electrons' response

A steady field polarises the electrons while the nuclei stay where they are. Density-functional perturbation theory gives that response, local fields included, here in r²SCAN in our DFT code, starting from a mesh of 3×2×2 k-points. The cell is the one that was relaxed for the vibrations, in r²SCAN+rVV10, and the axes are its Cartesian ones. The gap in this run is 6.62 eV.

It returned the following, as our script lays it out, with the sites numbered from 0 in the order Li1, Li2, Li3, Li4, Li5, Li6, Li7, Li8, O1, O2, O3, F1, F2, F3, F4, F5, F6, F7, F8, F9, F10, F11, F12, F13, F14, F15, F16, F17, F18, F19, F20, F21, F22, F23, F24, F25, F26, F27, F28, F29, F30, F31, F32, F33, F34, F35, F36, Na1, Na2, Na3, Na4, Na5, Na6, Na7, Si1, Si2, Si3, Si4, Si5, Si6, K1, K2, K3.

```
  ε∞ (high-frequency dielectric tensor):
        1.877135     0.004474     0.000754
        0.004474     1.874725    -0.003910
        0.000754    -0.003910     1.877368
  Born effective charges Z* (e; rows j = field, columns β = displacement):
    site 0:
          0.929640     0.061448    -0.016239
          0.059771     1.052191    -0.004223
         -0.011455    -0.001400     1.004111
    site 1:
          0.934220     0.037101    -0.040615
          0.047284     1.018555    -0.107519
         -0.050133    -0.096520     1.015344
    site 2:
          0.917601     0.017860     0.014899
          0.037077     1.040927    -0.010691
          0.036755     0.016116     1.069770
    site 3:
          1.057475    -0.039432    -0.049657
         -0.034570     1.066133     0.041520
         -0.051330     0.027529     1.048899
    site 4:
          1.092497    -0.024732     0.061616
          0.004019     0.989869    -0.028337
          0.046079    -0.024283     0.973345
    site 5:
          0.981572    -0.038090    -0.061772
         -0.034969     1.056118     0.016855
         -0.049496     0.016912     1.001106
    site 6:
          1.074390     0.074361    -0.011376
          0.047327     1.020247    -0.019529
          0.016411     0.004971     0.953475
    site 7:
          0.896867     0.015774    -0.024549
          0.003488     1.024844    -0.048441
         -0.035334    -0.049101     1.149306
    site 8:
         -1.846884    -0.467011     0.354457
         -0.498841    -1.445733     0.174779
          0.377025     0.179464    -1.313631
    site 9:
         -1.951534     0.411210    -0.055107
          0.450836    -1.395085     0.113616
         -0.046001     0.105182    -1.244868
    site 10:
         -2.007947    -0.337153    -0.510540
         -0.305062    -1.223020    -0.131806
         -0.509307    -0.149771    -1.409473
    site 11:
         -1.228967    -0.188956    -0.152687
         -0.178782    -0.854141    -0.050914
         -0.108288    -0.035667    -0.778429
    site 12:
         -1.091413    -0.332520     0.110534
         -0.329137    -0.977840     0.075301
          0.089610     0.059202    -0.804415
    site 13:
         -1.093707     0.229098    -0.144495
          0.200237    -0.872839     0.106849
         -0.146485     0.120736    -0.888832
    site 14:
         -0.896226    -0.094545     0.064640
         -0.107655    -1.211960     0.102541
          0.073470     0.126358    -0.763776
    site 15:
         -1.092808    -0.156339     0.234736
         -0.168370    -0.868582     0.097623
          0.223079     0.084972    -0.929343
    site 16:
         -1.081499    -0.116374    -0.247853
         -0.099946    -0.844314    -0.086463
         -0.237486    -0.086318    -0.916481
    site 17:
         -0.776199     0.142751     0.102775
          0.131886    -1.254691    -0.153125
          0.090434    -0.168543    -0.866441
    site 18:
         -0.922318     0.024668    -0.246839
          0.034519    -0.690625    -0.023420
         -0.237493    -0.044167    -1.240736
    site 19:
         -0.826560    -0.027195    -0.167937
         -0.011122    -0.975376    -0.213281
         -0.134077    -0.234562    -1.124131
    site 20:
         -0.847607     0.060396     0.193415
          0.070435    -0.926478    -0.227540
          0.204620    -0.222201    -1.083858
    site 21:
         -1.016222     0.102874     0.200961
          0.086241    -0.878426    -0.201535
          0.154709    -0.192061    -0.995889
    site 22:
         -0.842619    -0.092860     0.029081
         -0.084121    -1.205164     0.154637
          0.025858     0.158552    -0.836838
    site 23:
         -0.951725     0.164461    -0.236963
          0.157504    -0.904761     0.201051
         -0.204042     0.196115    -0.973457
    site 24:
         -1.025808    -0.063780    -0.275875
         -0.074443    -0.832908     0.003513
         -0.274782     0.012210    -0.985424
    site 25:
         -1.051377    -0.111964     0.263498
         -0.109018    -0.871843     0.227372
          0.260337     0.223981    -0.988697
    site 26:
         -1.061565     0.126124     0.211543
          0.114415    -0.844957    -0.110622
          0.191519    -0.100986    -0.995663
    site 27:
         -0.872949     0.096603    -0.035929
          0.089523    -1.017468     0.266577
         -0.029241     0.240233    -1.038036
    site 28:
         -0.868086    -0.194988     0.034008
         -0.165744    -1.220197     0.155443
          0.023536     0.163425    -0.767466
    site 29:
         -0.977589    -0.027672     0.020095
         -0.033112    -0.948472     0.039345
          0.012642     0.030757    -1.044356
    site 30:
         -0.904096    -0.026287     0.005352
         -0.042725    -0.975084    -0.020710
         -0.000290    -0.027460    -1.080204
    site 31:
         -1.033694    -0.019011     0.038761
         -0.023525    -1.036510    -0.022176
          0.032105    -0.031943    -0.903573
    site 32:
         -1.021300     0.067094     0.005264
          0.074946    -1.000661    -0.024856
          0.004023    -0.028900    -1.050349
    site 33:
         -0.925970     0.026000     0.003452
          0.035303    -1.044986    -0.076530
          0.001166    -0.056168    -0.998236
    site 34:
         -1.025688    -0.024484    -0.029090
         -0.032597    -0.983307     0.018685
         -0.022330     0.030645    -0.940451
    site 35:
         -0.965622    -0.137038     0.179436
         -0.160406    -0.944285     0.249144
          0.224372     0.244289    -1.045804
    site 36:
         -0.858641     0.100799    -0.141098
          0.109676    -1.064002     0.240507
         -0.151701     0.241636    -1.041918
    site 37:
         -0.898434    -0.033657    -0.193413
         -0.037083    -0.789618     0.029404
         -0.222808     0.011377    -1.163440
    site 38:
         -1.194658     0.285455     0.097797
          0.268003    -0.865037    -0.054201
          0.097572    -0.054150    -0.781208
    site 39:
         -0.820203    -0.012826    -0.032917
          0.000533    -1.147688     0.265737
         -0.033457     0.258552    -0.885037
    site 40:
         -0.967528     0.118565     0.138209
          0.133800    -0.876234    -0.221342
          0.160435    -0.213073    -1.119462
    site 41:
         -0.792378     0.028246    -0.054069
          0.029310    -0.762250    -0.118021
         -0.096330    -0.105505    -1.325912
    site 42:
         -0.758431    -0.055631    -0.056198
         -0.079065    -1.173464    -0.315286
         -0.070260    -0.333794    -1.001942
    site 43:
         -0.751211     0.025988     0.051451
          0.037272    -1.290958    -0.072496
          0.048179    -0.064419    -0.780667
    site 44:
         -0.760945    -0.017173    -0.011829
         -0.043903    -1.150889     0.298939
          0.008505     0.313193    -1.001722
    site 45:
         -0.883349     0.089713     0.193485
          0.089355    -0.913025    -0.186336
          0.190001    -0.193011    -1.128017
    site 46:
         -0.816835     0.015351     0.076179
          0.028350    -1.039836    -0.298093
          0.097822    -0.255751    -1.031235
    site 47:
          0.942531    -0.019447     0.014898
         -0.023817     0.979565     0.037884
          0.022666     0.048978     1.140294
    site 48:
          1.029345    -0.071573     0.024345
         -0.066531     1.108588    -0.028207
          0.019533    -0.033729     0.999252
    site 49:
          1.194597    -0.011815    -0.017463
         -0.016414     1.087376     0.093380
         -0.027763     0.074883     1.030131
    site 50:
          0.961805     0.024081    -0.029821
          0.023004     1.043920     0.101677
         -0.029220     0.107114     1.128798
    site 51:
          1.079686     0.011909    -0.003239
          0.029083     1.122077     0.032370
         -0.015754     0.019045     0.968326
    site 52:
          0.964346    -0.021871    -0.013737
         -0.014164     1.083661    -0.020089
         -0.025504    -0.027611     1.114049
    site 53:
          0.946584    -0.016713    -0.027813
         -0.021634     1.115178     0.019453
         -0.034202     0.026528     1.115493
    site 54:
          3.624712     0.177649     0.057493
          0.123364     3.301676    -0.008874
          0.104880     0.058093     3.275660
    site 55:
          3.558330     0.028602     0.232591
          0.080069     3.282835     0.055733
          0.151077    -0.028531     3.390555
    site 56:
          3.455928    -0.146919     0.128940
         -0.105722     3.361072    -0.117647
          0.008825    -0.058332     3.392942
    site 57:
          3.455190     0.263054    -0.029290
          0.230598     3.451580    -0.018265
         -0.134940    -0.086701     3.293103
    site 58:
          3.382467     0.201170    -0.232982
          0.235341     3.428602    -0.091283
         -0.133638    -0.030599     3.297085
    site 59:
          3.569438    -0.129902    -0.075883
         -0.192457     3.278260     0.006481
          0.019278    -0.052735     3.302634
    site 60:
          1.290533     0.041653     0.014994
          0.038885     1.136388    -0.065741
          0.035425    -0.063751     1.148560
    site 61:
          1.080666    -0.012529     0.044503
         -0.011115     1.198947    -0.048029
          0.043574    -0.043614     1.267343
    site 62:
          1.290174     0.000431     0.023867
          0.004597     1.074103    -0.000785
          0.027624    -0.005688     1.189836
  Z* charge neutrality: 0.03959724 e pre-enforcement
  ε∞ is read to err by 0.004185, Z* by 0.000561 e
```

This build chooses its own k-points for the field. Its relative estimates, times the values, put the error of ε∞ at 0.00419 and that of the charges at 0.000561 e.

The principal values of the electronic permittivity ε∞ are 1.870, 1.878 and 1.882, with a mean of 1.876. Their square roots, 1.367, 1.370 and 1.372, are the refractive indices well below the gap and above the vibrations.

#### Born charges

A Born charge Z*(αβ) is the dipole along α that appears for each Å that the atom moves along β, which is also the force along β in a field along α. The charges have to sum to zero over the cell. Our DFT code's raw ones missed that by 0.04 e, which it took off itself. The printed tensors come to the following in e, for one atom of each site:

| Site | Atoms | Mean | Principal values of the symmetric part |
| --- | --- | --- | --- |
| Li1 | 1 | 0.995 | 0.90 1.00 1.08 |
| Li2 | 1 | 0.989 | 0.91 0.92 1.14 |
| Li3 | 1 | 1.009 | 0.91 1.04 1.08 |
| Li4 | 1 | 1.058 | 1.00 1.03 1.14 |
| Li5 | 1 | 1.019 | 0.94 1.00 1.12 |
| Li6 | 1 | 1.013 | 0.93 1.02 1.09 |
| Li7 | 1 | 1.016 | 0.95 0.98 1.11 |
| Li8 | 1 | 1.024 | 0.89 1.01 1.17 |
| O1 | 1 | -1.535 | -2.33 -1.19 -1.08 |
| O2 | 1 | -1.530 | -2.20 -1.28 -1.12 |
| O3 | 1 | -1.547 | -2.40 -1.15 -1.08 |
| F1 | 1 | -0.954 | -1.34 -0.78 -0.74 |
| F2 | 1 | -0.958 | -1.39 -0.78 -0.70 |
| F3 | 1 | -0.952 | -1.31 -0.81 -0.74 |
| F4 | 1 | -0.957 | -1.27 -0.87 -0.72 |
| F5 | 1 | -0.964 | -1.33 -0.80 -0.76 |
| F6 | 1 | -0.947 | -1.30 -0.80 -0.74 |
| F7 | 1 | -0.966 | -1.36 -0.83 -0.71 |
| F8 | 1 | -0.951 | -1.37 -0.81 -0.68 |
| F9 | 1 | -0.975 | -1.32 -0.87 -0.73 |
| F10 | 1 | -0.953 | -1.33 -0.82 -0.71 |
| F11 | 1 | -0.964 | -1.29 -0.87 -0.73 |
| F12 | 1 | -0.962 | -1.28 -0.82 -0.78 |
| F13 | 1 | -0.943 | -1.33 -0.77 -0.73 |
| F14 | 1 | -0.948 | -1.29 -0.85 -0.71 |
| F15 | 1 | -0.971 | -1.39 -0.85 -0.67 |
| F16 | 1 | -0.967 | -1.29 -0.82 -0.79 |
| F17 | 1 | -0.976 | -1.30 -0.87 -0.75 |
| F18 | 1 | -0.952 | -1.34 -0.81 -0.71 |
| F19 | 1 | -0.990 | -1.06 -0.98 -0.93 |
| F20 | 1 | -0.986 | -1.09 -0.98 -0.89 |
| F21 | 1 | -0.991 | -1.06 -1.03 -0.89 |
| F22 | 1 | -1.024 | -1.09 -1.04 -0.94 |
| F23 | 1 | -0.990 | -1.10 -0.96 -0.92 |
| F24 | 1 | -0.983 | -1.04 -0.99 -0.92 |
| F25 | 1 | -0.985 | -1.39 -0.82 -0.74 |
| F26 | 1 | -0.988 | -1.36 -0.84 -0.77 |
| F27 | 1 | -0.950 | -1.28 -0.83 -0.75 |
| F28 | 1 | -0.947 | -1.37 -0.76 -0.71 |
| F29 | 1 | -0.951 | -1.31 -0.83 -0.71 |
| F30 | 1 | -0.988 | -1.35 -0.88 -0.74 |
| F31 | 1 | -0.960 | -1.36 -0.81 -0.72 |
| F32 | 1 | -0.978 | -1.44 -0.76 -0.74 |
| F33 | 1 | -0.941 | -1.30 -0.81 -0.71 |
| F34 | 1 | -0.971 | -1.39 -0.78 -0.74 |
| F35 | 1 | -0.975 | -1.34 -0.81 -0.77 |
| F36 | 1 | -0.963 | -1.32 -0.83 -0.73 |
| Na1 | 1 | 1.021 | 0.93 0.98 1.15 |
| Na2 | 1 | 1.046 | 0.99 0.99 1.16 |
| Na3 | 1 | 1.104 | 0.97 1.14 1.21 |
| Na4 | 1 | 1.045 | 0.93 1.00 1.20 |
| Na5 | 1 | 1.057 | 0.96 1.07 1.13 |
| Na6 | 1 | 1.054 | 0.96 1.08 1.13 |
| Na7 | 1 | 1.059 | 0.94 1.09 1.14 |
| Si1 | 1 | 3.401 | 3.24 3.26 3.70 |
| Si2 | 1 | 3.411 | 3.25 3.29 3.69 |
| Si3 | 1 | 3.403 | 3.26 3.35 3.60 |
| Si4 | 1 | 3.400 | 3.20 3.28 3.72 |
| Si5 | 1 | 3.369 | 3.11 3.30 3.70 |
| Si6 | 1 | 3.383 | 3.20 3.31 3.64 |
| K1 | 1 | 1.192 | 1.07 1.21 1.30 |
| K2 | 1 | 1.182 | 1.07 1.18 1.30 |
| K3 | 1 | 1.185 | 1.07 1.18 1.30 |

The mean Born charges are +1.02 on Li (nominally +1), -1.54 on O (nominally -2), -0.97 on F (nominally -1), +1.06 on Na (nominally +1), +3.39 on Si (nominally +4) and +1.19 on K (nominally +1). A Born charge differs from the ion's own charge because electrons shift along the bonds as their lengths change. The nominal charges are only those assumed for the formula, and needn't be the ions' own.

#### The lattice's part

In a slow field the ions move too, along the modes that were calculated for the vibrations at Γ. A mode with the mass-weighted eigenvector e has the dipole p(α) = Σ Z*(αβ) e(β)/√m, summed over the atoms, and adds 4π(e²/4πε₀) p(α) p(β)/(V ω²) to the permittivity, where e²/4πε₀ = 14.400 eV Å.

For the mode that adds most, at 70 cm⁻¹ (A), |p|² is 0.04612 e²/amu, ω² is 0.01802 eV/Å²/amu and V is 739.45 Å³. So it adds 4π × 14.400 × 0.04612/(739.45 × 0.01802) = 0.626 to the trace, or 0.209 to the mean. All the real modes that carry a dipole follow.

| cm⁻¹ | Symmetry | Dipole p (e/√amu) | Δε xx | yy | zz | yz | xz | xy | Mean |
| --- | --- | --- | --- | --- | --- | --- | --- | --- | --- |
| 51.1 | A | -0.0067 0.0635 0.0369 | 0.001 | 0.103 | 0.035 | 0.060 | -0.006 | -0.011 | 0.046 |
| 54.9 | A | -0.0116 0.0322 -0.0491 | 0.003 | 0.023 | 0.053 | -0.035 | 0.013 | -0.008 | 0.026 |
| 58.4 | A | -0.1492 0.0490 0.0313 | 0.435 | 0.047 | 0.019 | 0.030 | -0.091 | -0.143 | 0.167 |
| 60.0 | A | -0.0531 0.0333 0.0043 | 0.052 | 0.020 | 0.000 | 0.003 | -0.004 | -0.033 | 0.024 |
| 65.7 | A | -0.1628 -0.0221 -0.0697 | 0.408 | 0.008 | 0.075 | 0.024 | 0.175 | 0.055 | 0.164 |
| 70.0 | A | 0.0352 0.1873 0.0989 | 0.017 | 0.477 | 0.133 | 0.252 | 0.047 | 0.090 | 0.209 |
| 74.3 | A | 0.0654 -0.0697 -0.0387 | 0.052 | 0.059 | 0.018 | 0.033 | -0.030 | -0.055 | 0.043 |
| 76.4 | A | 0.0314 -0.0647 -0.0125 | 0.011 | 0.048 | 0.002 | 0.009 | -0.004 | -0.023 | 0.020 |
| 82.7 | A | -0.0137 -0.0136 -0.0233 | 0.002 | 0.002 | 0.005 | 0.003 | 0.003 | 0.002 | 0.003 |
| 85.0 | A | -0.0467 0.0825 -0.0306 | 0.020 | 0.063 | 0.009 | -0.023 | 0.013 | -0.035 | 0.030 |
| 87.3 | A | -0.0344 -0.0495 0.0784 | 0.010 | 0.021 | 0.054 | -0.034 | -0.024 | 0.015 | 0.028 |
| 87.6 | A | -0.0466 -0.0397 0.1722 | 0.019 | 0.014 | 0.257 | -0.059 | -0.070 | 0.016 | 0.097 |
| 91.0 | A | -0.0895 0.0214 0.0347 | 0.064 | 0.004 | 0.010 | 0.006 | -0.025 | -0.015 | 0.026 |
| 94.1 | A | 0.0434 -0.0783 0.0197 | 0.014 | 0.046 | 0.003 | -0.012 | 0.006 | -0.026 | 0.021 |
| 96.0 | A | 0.0310 -0.0590 0.0602 | 0.007 | 0.025 | 0.026 | -0.026 | 0.013 | -0.013 | 0.019 |
| 101.2 | A | 0.0070 -0.0840 0.0032 | 0.000 | 0.046 | 0.000 | -0.002 | 0.000 | -0.004 | 0.015 |
| 104.4 | A | -0.0251 -0.0007 0.0976 | 0.004 | 0.000 | 0.058 | 0.000 | -0.015 | 0.000 | 0.021 |
| 105.5 | A | -0.1515 0.0507 0.0802 | 0.137 | 0.015 | 0.038 | 0.024 | -0.073 | -0.046 | 0.064 |
| 107.9 | A | 0.0870 -0.0821 0.0407 | 0.043 | 0.039 | 0.009 | -0.019 | 0.020 | -0.041 | 0.030 |
| 109.3 | A | 0.0579 0.0742 0.1501 | 0.019 | 0.031 | 0.125 | 0.062 | 0.048 | 0.024 | 0.058 |
| 114.5 | A | -0.0253 0.0176 0.0380 | 0.003 | 0.002 | 0.007 | 0.003 | -0.005 | -0.002 | 0.004 |
| 116.1 | A | -0.0542 0.1190 -0.1612 | 0.015 | 0.070 | 0.128 | -0.095 | 0.043 | -0.032 | 0.071 |
| 117.0 | A | 0.0442 -0.0448 0.0291 | 0.010 | 0.010 | 0.004 | -0.006 | 0.006 | -0.010 | 0.008 |
| 119.5 | A | -0.0926 0.0422 -0.1078 | 0.040 | 0.008 | 0.054 | -0.021 | 0.047 | -0.018 | 0.034 |
| 121.2 | A | 0.0101 0.0993 0.0641 | 0.000 | 0.045 | 0.019 | 0.029 | 0.003 | 0.005 | 0.021 |
| 125.4 | A | 0.1148 0.0194 -0.1824 | 0.056 | 0.002 | 0.141 | -0.015 | -0.089 | 0.009 | 0.066 |
| 128.0 | A | 0.0818 0.0336 0.1236 | 0.027 | 0.005 | 0.062 | 0.017 | 0.041 | 0.011 | 0.031 |
| 129.6 | A | 0.0175 0.0092 0.0589 | 0.001 | 0.000 | 0.014 | 0.002 | 0.004 | 0.001 | 0.005 |
| 130.6 | A | 0.0190 -0.0514 -0.0119 | 0.001 | 0.010 | 0.001 | 0.002 | -0.001 | -0.004 | 0.004 |
| 133.5 | A | 0.0338 -0.1521 0.0034 | 0.004 | 0.086 | 0.000 | -0.002 | 0.000 | -0.019 | 0.030 |
| 137.0 | A | 0.0723 0.0494 -0.0315 | 0.019 | 0.009 | 0.004 | -0.006 | -0.008 | 0.013 | 0.010 |
| 140.1 | A | 0.1227 -0.1096 -0.0620 | 0.051 | 0.041 | 0.013 | 0.023 | -0.026 | -0.046 | 0.035 |
| 141.0 | A | 0.0118 -0.0501 -0.1122 | 0.000 | 0.008 | 0.042 | 0.019 | -0.004 | -0.002 | 0.017 |
| 143.9 | A | -0.0973 -0.0272 0.1559 | 0.030 | 0.002 | 0.078 | -0.014 | -0.049 | 0.009 | 0.037 |
| 145.8 | A | 0.0107 0.1057 -0.0930 | 0.000 | 0.035 | 0.027 | -0.031 | -0.003 | 0.004 | 0.021 |
| 151.2 | A | -0.2506 0.0143 0.0108 | 0.183 | 0.001 | 0.000 | 0.000 | -0.008 | -0.010 | 0.061 |
| 152.0 | A | -0.1270 -0.0779 0.1904 | 0.047 | 0.018 | 0.104 | -0.043 | -0.070 | 0.029 | 0.056 |
| 155.9 | A | 0.1052 -0.0431 0.0117 | 0.030 | 0.005 | 0.000 | -0.001 | 0.003 | -0.012 | 0.012 |
| 156.9 | A | 0.1187 -0.1611 -0.0080 | 0.038 | 0.070 | 0.000 | 0.003 | -0.003 | -0.052 | 0.036 |
| 159.7 | A | -0.0227 -0.0127 -0.1108 | 0.001 | 0.000 | 0.032 | 0.004 | 0.007 | 0.001 | 0.011 |
| 164.4 | A | -0.0473 0.2199 0.0435 | 0.006 | 0.119 | 0.005 | 0.024 | -0.005 | -0.026 | 0.043 |
| 165.3 | A | -0.0005 0.0359 -0.1618 | 0.000 | 0.003 | 0.064 | -0.014 | 0.000 | 0.000 | 0.022 |
| 168.1 | A | -0.1733 0.0762 -0.2532 | 0.071 | 0.014 | 0.151 | -0.045 | 0.103 | -0.031 | 0.078 |
| 170.3 | A | -0.0960 -0.0183 -0.0585 | 0.021 | 0.001 | 0.008 | 0.002 | 0.013 | 0.004 | 0.010 |
| 174.9 | A | -0.1778 0.0565 -0.0989 | 0.069 | 0.007 | 0.021 | -0.012 | 0.038 | -0.022 | 0.032 |
| 176.6 | A | -0.1391 -0.1608 -0.0116 | 0.041 | 0.055 | 0.000 | 0.004 | 0.003 | 0.048 | 0.032 |
| 180.0 | A | -0.1926 -0.1101 -0.1102 | 0.076 | 0.025 | 0.025 | 0.025 | 0.044 | 0.044 | 0.042 |
| 184.1 | A | -0.1650 -0.0611 0.1639 | 0.053 | 0.007 | 0.053 | -0.020 | -0.053 | 0.020 | 0.038 |
| 186.7 | A | -0.0622 0.0936 0.0624 | 0.007 | 0.017 | 0.007 | 0.011 | -0.007 | -0.011 | 0.011 |
| 189.0 | A | 0.0198 0.0440 0.0863 | 0.001 | 0.004 | 0.014 | 0.007 | 0.003 | 0.002 | 0.006 |
| 191.3 | A | -0.1131 0.0555 -0.0685 | 0.023 | 0.006 | 0.009 | -0.007 | 0.014 | -0.011 | 0.012 |
| 195.1 | A | -0.2437 0.0030 0.1678 | 0.104 | 0.000 | 0.049 | 0.001 | -0.071 | -0.001 | 0.051 |
| 199.5 | A | 0.0662 -0.0087 0.0569 | 0.007 | 0.000 | 0.005 | -0.001 | 0.006 | -0.001 | 0.004 |
| 203.5 | A | 0.0556 -0.1084 0.0472 | 0.005 | 0.019 | 0.004 | -0.008 | 0.004 | -0.010 | 0.009 |
| 205.3 | A | -0.0177 0.1401 -0.0674 | 0.000 | 0.031 | 0.007 | -0.015 | 0.002 | -0.004 | 0.013 |
| 207.8 | A | 0.0270 -0.1951 0.0800 | 0.001 | 0.059 | 0.010 | -0.024 | 0.003 | -0.008 | 0.023 |
| 211.3 | A | 0.0574 -0.1375 -0.0229 | 0.005 | 0.028 | 0.001 | 0.005 | -0.002 | -0.012 | 0.011 |
| 214.9 | A | 0.0001 -0.0680 0.0991 | 0.000 | 0.007 | 0.014 | -0.010 | 0.000 | 0.000 | 0.007 |
| 217.1 | A | -0.0443 0.1148 -0.0589 | 0.003 | 0.019 | 0.005 | -0.010 | 0.004 | -0.007 | 0.009 |
| 219.6 | A | 0.0997 0.0800 -0.0561 | 0.014 | 0.009 | 0.004 | -0.006 | -0.008 | 0.011 | 0.009 |
| 222.1 | A | 0.0790 -0.1088 0.0507 | 0.008 | 0.016 | 0.003 | -0.007 | 0.005 | -0.012 | 0.009 |
| 225.7 | A | -0.0463 -0.1191 -0.1248 | 0.003 | 0.019 | 0.020 | 0.019 | 0.008 | 0.007 | 0.014 |
| 228.9 | A | 0.0810 0.1858 0.0263 | 0.008 | 0.044 | 0.001 | 0.006 | 0.003 | 0.019 | 0.018 |
| 229.5 | A | 0.1134 -0.1383 -0.1008 | 0.016 | 0.024 | 0.013 | 0.018 | -0.014 | -0.020 | 0.018 |
| 232.3 | A | -0.0096 0.2648 0.1033 | 0.000 | 0.086 | 0.013 | 0.034 | -0.001 | -0.003 | 0.033 |
| 236.9 | A | -0.0516 -0.2783 -0.1337 | 0.003 | 0.092 | 0.021 | 0.044 | 0.008 | 0.017 | 0.039 |
| 237.5 | A | 0.0765 -0.2457 0.0772 | 0.007 | 0.071 | 0.007 | -0.022 | 0.007 | -0.022 | 0.028 |
| 239.9 | A | -0.0457 0.1806 -0.0311 | 0.002 | 0.038 | 0.001 | -0.006 | 0.002 | -0.010 | 0.014 |
| 242.6 | A | -0.0005 0.0083 0.1776 | 0.000 | 0.000 | 0.036 | 0.002 | 0.000 | 0.000 | 0.012 |
| 246.5 | A | -0.1510 -0.1071 -0.1138 | 0.025 | 0.013 | 0.014 | 0.013 | 0.019 | 0.018 | 0.017 |
| 251.5 | A | 0.0174 -0.1589 -0.0497 | 0.000 | 0.027 | 0.003 | 0.008 | -0.001 | -0.003 | 0.010 |
| 252.3 | A | -0.0419 0.1516 0.0358 | 0.002 | 0.024 | 0.001 | 0.006 | -0.002 | -0.007 | 0.009 |
| 255.5 | A | 0.1247 0.0877 0.0358 | 0.016 | 0.008 | 0.001 | 0.003 | 0.005 | 0.011 | 0.008 |
| 260.4 | A | -0.0110 0.0061 -0.0193 | 0.000 | 0.000 | 0.000 | 0.000 | 0.000 | 0.000 | 0.000 |
| 265.5 | A | 0.0798 -0.1490 0.1162 | 0.006 | 0.021 | 0.013 | -0.016 | 0.009 | -0.011 | 0.013 |
| 271.0 | A | -0.0850 -0.0147 0.1309 | 0.007 | 0.000 | 0.016 | -0.002 | -0.010 | 0.001 | 0.007 |
| 274.5 | A | -0.1597 0.1650 -0.0952 | 0.023 | 0.024 | 0.008 | -0.014 | 0.013 | -0.023 | 0.018 |
| 278.8 | A | 0.0704 0.0152 -0.3154 | 0.004 | 0.000 | 0.085 | -0.004 | -0.019 | 0.001 | 0.030 |
| 284.2 | A | 0.0143 -0.0663 -0.0520 | 0.000 | 0.004 | 0.002 | 0.003 | -0.001 | -0.001 | 0.002 |
| 288.5 | A | 0.0666 0.1324 -0.0936 | 0.004 | 0.014 | 0.007 | -0.010 | -0.005 | 0.007 | 0.008 |
| 290.9 | A | -0.0308 -0.0334 0.0478 | 0.001 | 0.001 | 0.002 | -0.001 | -0.001 | 0.001 | 0.001 |
| 292.3 | A | -0.0483 -0.1075 0.0779 | 0.002 | 0.009 | 0.005 | -0.007 | -0.003 | 0.004 | 0.005 |
| 295.9 | A | -0.1386 -0.0695 -0.1851 | 0.015 | 0.004 | 0.026 | 0.010 | 0.020 | 0.007 | 0.015 |
| 298.5 | A | 0.0250 -0.0663 0.0299 | 0.000 | 0.003 | 0.001 | -0.001 | 0.001 | -0.001 | 0.001 |
| 302.3 | A | 0.0931 -0.0010 -0.0234 | 0.006 | 0.000 | 0.000 | 0.000 | -0.002 | 0.000 | 0.002 |
| 303.3 | A | 0.0144 0.1131 -0.0786 | 0.000 | 0.009 | 0.004 | -0.006 | -0.001 | 0.001 | 0.005 |
| 307.2 | A | 0.0571 -0.0400 0.0365 | 0.002 | 0.001 | 0.001 | -0.001 | 0.001 | -0.002 | 0.001 |
| 308.7 | A | 0.1379 -0.0753 0.0092 | 0.013 | 0.004 | 0.000 | 0.000 | 0.001 | -0.007 | 0.006 |
| 315.4 | A | -0.1404 0.0171 -0.1913 | 0.013 | 0.000 | 0.024 | -0.002 | 0.018 | -0.002 | 0.013 |
| 319.9 | A | -0.0826 0.0680 -0.0656 | 0.004 | 0.003 | 0.003 | -0.003 | 0.004 | -0.004 | 0.003 |
| 321.4 | A | 0.1476 -0.1105 0.1493 | 0.014 | 0.008 | 0.014 | -0.011 | 0.014 | -0.011 | 0.012 |
| 323.0 | A | -0.0412 -0.3171 0.0621 | 0.001 | 0.064 | 0.002 | -0.013 | -0.002 | 0.008 | 0.023 |
| 326.6 | A | 0.1260 -0.0887 0.0752 | 0.010 | 0.005 | 0.004 | -0.004 | 0.006 | -0.007 | 0.006 |
| 340.7 | A | -0.0133 -0.2389 0.5367 | 0.000 | 0.033 | 0.165 | -0.074 | -0.004 | 0.002 | 0.066 |
| 342.1 | A | 0.0078 0.0727 0.2158 | 0.000 | 0.003 | 0.026 | 0.009 | 0.001 | 0.000 | 0.010 |
| 348.2 | A | -0.1926 -0.0093 0.0953 | 0.020 | 0.000 | 0.005 | 0.000 | -0.010 | 0.001 | 0.008 |
| 353.3 | A | 0.0562 0.1756 -0.0128 | 0.002 | 0.016 | 0.000 | -0.001 | 0.000 | 0.005 | 0.006 |
| 354.2 | A | 0.0373 0.1555 -0.1516 | 0.001 | 0.013 | 0.012 | -0.013 | -0.003 | 0.003 | 0.009 |
| 356.1 | A | 0.0926 0.1747 -0.0041 | 0.005 | 0.016 | 0.000 | 0.000 | 0.000 | 0.008 | 0.007 |
| 358.8 | A | 0.0557 0.2499 0.2845 | 0.002 | 0.032 | 0.042 | 0.037 | 0.008 | 0.007 | 0.025 |
| 360.0 | A | 0.0497 0.1560 0.1292 | 0.001 | 0.012 | 0.009 | 0.010 | 0.003 | 0.004 | 0.007 |
| 364.1 | A | -0.1580 -0.0444 -0.0509 | 0.013 | 0.001 | 0.001 | 0.001 | 0.004 | 0.004 | 0.005 |
| 368.7 | A | -0.1405 0.1872 0.0073 | 0.010 | 0.017 | 0.000 | 0.001 | -0.001 | -0.013 | 0.009 |
| 371.3 | A | 0.1098 0.1978 0.0855 | 0.006 | 0.019 | 0.004 | 0.008 | 0.005 | 0.010 | 0.009 |
| 375.1 | A | 0.2341 0.2073 -0.1179 | 0.026 | 0.020 | 0.007 | -0.012 | -0.013 | 0.023 | 0.018 |
| 377.7 | A | -0.0611 -0.1267 -0.0845 | 0.002 | 0.007 | 0.003 | 0.005 | 0.002 | 0.004 | 0.004 |
| 380.7 | A | 0.0208 -0.0738 -0.0967 | 0.000 | 0.002 | 0.004 | 0.003 | -0.001 | -0.001 | 0.002 |
| 388.0 | A | 0.1506 0.0728 0.0267 | 0.010 | 0.002 | 0.000 | 0.001 | 0.002 | 0.005 | 0.004 |
| 388.7 | A | -0.0511 0.0892 -0.2066 | 0.001 | 0.004 | 0.019 | -0.008 | 0.005 | -0.002 | 0.008 |
| 391.6 | A | 0.1408 0.3138 0.3753 | 0.009 | 0.043 | 0.061 | 0.051 | 0.023 | 0.019 | 0.037 |
| 397.4 | A | -0.1884 -0.3388 -0.1717 | 0.015 | 0.048 | 0.012 | 0.025 | 0.014 | 0.027 | 0.025 |
| 398.9 | A | 0.1080 0.0258 -0.0779 | 0.005 | 0.000 | 0.003 | -0.001 | -0.004 | 0.001 | 0.003 |
| 402.6 | A | -0.1931 0.0167 -0.0164 | 0.015 | 0.000 | 0.000 | 0.000 | 0.001 | -0.001 | 0.005 |
| 408.8 | A | 0.0517 0.1728 -0.2221 | 0.001 | 0.012 | 0.020 | -0.015 | -0.005 | 0.004 | 0.011 |
| 409.7 | A | -0.3321 0.0013 0.1823 | 0.044 | 0.000 | 0.013 | 0.000 | -0.024 | 0.000 | 0.019 |
| 420.0 | A | 0.5142 -0.1915 0.1195 | 0.100 | 0.014 | 0.005 | -0.009 | 0.023 | -0.037 | 0.040 |
| 428.3 | A | -0.1683 0.5510 0.0483 | 0.010 | 0.110 | 0.001 | 0.010 | -0.003 | -0.034 | 0.040 |
| 432.0 | A | 0.0501 0.2401 -0.3122 | 0.001 | 0.021 | 0.035 | -0.027 | -0.006 | 0.004 | 0.019 |
| 439.8 | A | -0.1412 0.0907 0.0399 | 0.007 | 0.003 | 0.001 | 0.001 | -0.002 | -0.004 | 0.003 |
| 440.8 | A | 0.0374 -0.1396 0.2008 | 0.000 | 0.007 | 0.014 | -0.010 | 0.003 | -0.002 | 0.007 |
| 444.3 | A | -0.0647 -0.1302 -0.0381 | 0.001 | 0.006 | 0.000 | 0.002 | 0.001 | 0.003 | 0.003 |
| 444.7 | A | -0.1030 0.2708 -0.2086 | 0.004 | 0.025 | 0.015 | -0.019 | 0.007 | -0.009 | 0.014 |
| 448.1 | A | 0.0141 -0.1007 -0.0127 | 0.000 | 0.003 | 0.000 | 0.000 | 0.000 | 0.000 | 0.001 |
| 450.2 | A | 0.0100 0.1637 -0.0873 | 0.000 | 0.009 | 0.003 | -0.005 | 0.000 | 0.001 | 0.004 |
| 450.6 | A | 0.0677 0.1149 -0.3971 | 0.002 | 0.004 | 0.052 | -0.015 | -0.009 | 0.003 | 0.019 |
| 453.0 | A | -0.1317 0.0980 0.2372 | 0.006 | 0.003 | 0.018 | 0.008 | -0.010 | -0.004 | 0.009 |
| 456.2 | A | -0.0697 0.0589 -0.1500 | 0.002 | 0.001 | 0.007 | -0.003 | 0.003 | -0.001 | 0.003 |
| 459.8 | A | -0.0530 -0.0742 0.1145 | 0.001 | 0.002 | 0.004 | -0.003 | -0.002 | 0.001 | 0.002 |
| 460.2 | A | 0.2732 0.2145 -0.1818 | 0.023 | 0.014 | 0.010 | -0.012 | -0.016 | 0.018 | 0.016 |
| 462.6 | A | 0.0666 0.1366 -0.0886 | 0.001 | 0.006 | 0.002 | -0.004 | -0.002 | 0.003 | 0.003 |
| 466.4 | A | -0.1696 -0.3427 0.1759 | 0.009 | 0.036 | 0.009 | -0.018 | -0.009 | 0.018 | 0.018 |
| 467.9 | A | 0.2604 -0.0138 0.0129 | 0.021 | 0.000 | 0.000 | 0.000 | 0.001 | -0.001 | 0.007 |
| 470.0 | A | 0.0332 -0.0135 -0.1256 | 0.000 | 0.000 | 0.005 | 0.001 | -0.001 | 0.000 | 0.002 |
| 471.7 | A | -0.2166 -0.0746 0.1180 | 0.014 | 0.002 | 0.004 | -0.003 | -0.008 | 0.005 | 0.007 |
| 475.9 | A | -0.1486 -0.1449 -0.0378 | 0.006 | 0.006 | 0.000 | 0.002 | 0.002 | 0.006 | 0.004 |
| 479.0 | A | -0.2013 0.1374 0.0075 | 0.012 | 0.005 | 0.000 | 0.000 | 0.000 | -0.008 | 0.006 |
| 481.3 | A | 0.3281 0.0075 0.1284 | 0.031 | 0.000 | 0.005 | 0.000 | 0.012 | 0.001 | 0.012 |
| 482.9 | A | -0.1573 0.3586 0.3714 | 0.007 | 0.037 | 0.039 | 0.038 | -0.017 | -0.016 | 0.028 |
| 484.9 | A | -0.0366 0.0552 -0.0423 | 0.000 | 0.001 | 0.001 | -0.001 | 0.000 | -0.001 | 0.001 |
| 485.5 | A | -0.3124 -0.0082 -0.0510 | 0.028 | 0.000 | 0.001 | 0.000 | 0.005 | 0.001 | 0.009 |
| 489.9 | A | 0.3811 0.3991 0.2477 | 0.040 | 0.044 | 0.017 | 0.027 | 0.026 | 0.042 | 0.034 |
| 495.2 | A | -0.3415 -0.0232 -0.3580 | 0.032 | 0.000 | 0.035 | 0.002 | 0.033 | 0.002 | 0.022 |
| 495.6 | A | 0.3582 0.0917 0.0441 | 0.035 | 0.002 | 0.001 | 0.001 | 0.004 | 0.009 | 0.013 |
| 503.1 | A | 0.3904 -0.0210 -0.2139 | 0.040 | 0.000 | 0.012 | 0.001 | -0.022 | -0.002 | 0.017 |
| 505.2 | A | -0.1614 -0.0556 -0.3047 | 0.007 | 0.001 | 0.024 | 0.004 | 0.013 | 0.002 | 0.011 |
| 505.7 | A | 0.1573 0.1813 -0.3176 | 0.006 | 0.009 | 0.026 | -0.015 | -0.013 | 0.007 | 0.014 |
| 512.4 | A | 0.1790 -0.2173 0.0511 | 0.008 | 0.012 | 0.001 | -0.003 | 0.002 | -0.010 | 0.007 |
| 518.2 | A | 0.2868 0.2155 0.0018 | 0.020 | 0.012 | 0.000 | 0.000 | 0.000 | 0.015 | 0.011 |
| 520.2 | A | 0.1299 -0.0317 -0.2043 | 0.004 | 0.000 | 0.010 | 0.002 | -0.007 | -0.001 | 0.005 |
| 526.2 | A | -0.3569 -0.3398 0.2086 | 0.031 | 0.028 | 0.010 | -0.017 | -0.018 | 0.029 | 0.023 |
| 529.3 | A | 0.1227 -0.0712 -0.1169 | 0.004 | 0.001 | 0.003 | 0.002 | -0.003 | -0.002 | 0.003 |
| 530.5 | A | -0.4398 -0.1690 0.0969 | 0.046 | 0.007 | 0.002 | -0.004 | -0.010 | 0.018 | 0.018 |
| 535.9 | A | 0.2323 -0.0120 0.1287 | 0.013 | 0.000 | 0.004 | 0.000 | 0.007 | -0.001 | 0.005 |
| 538.7 | A | 0.0370 -0.2422 -0.1106 | 0.000 | 0.013 | 0.003 | 0.006 | -0.001 | -0.002 | 0.006 |
| 546.4 | A | -0.2499 0.1014 0.2460 | 0.014 | 0.002 | 0.013 | 0.006 | -0.014 | -0.006 | 0.010 |
| 547.3 | A | -0.0323 -0.0801 -0.1374 | 0.000 | 0.001 | 0.004 | 0.002 | 0.001 | 0.001 | 0.002 |
| 552.8 | A | -0.4041 0.1986 0.1204 | 0.036 | 0.009 | 0.003 | 0.005 | -0.011 | -0.017 | 0.016 |
| 563.3 | A | 0.1483 0.1470 -0.3901 | 0.005 | 0.005 | 0.032 | -0.012 | -0.012 | 0.005 | 0.014 |
| 580.0 | A | -0.3334 -0.0035 -0.0999 | 0.022 | 0.000 | 0.002 | 0.000 | 0.007 | 0.000 | 0.008 |
| 587.9 | A | -0.1203 0.0987 -0.1411 | 0.003 | 0.002 | 0.004 | -0.003 | 0.003 | -0.002 | 0.003 |
| 604.7 | A | -0.2984 0.3152 0.0166 | 0.016 | 0.018 | 0.000 | 0.001 | -0.001 | -0.017 | 0.011 |
| 606.9 | A | -0.0235 -0.1362 0.2257 | 0.000 | 0.003 | 0.009 | -0.006 | -0.001 | 0.001 | 0.004 |
| 608.7 | A | -0.2771 0.2439 -0.0256 | 0.014 | 0.011 | 0.000 | -0.001 | 0.001 | -0.012 | 0.008 |
| 613.3 | A | 0.0436 -0.0398 0.0604 | 0.000 | 0.000 | 0.001 | 0.000 | 0.000 | 0.000 | 0.000 |
| 615.4 | A | -0.4028 -0.2444 0.1531 | 0.029 | 0.010 | 0.004 | -0.007 | -0.011 | 0.017 | 0.014 |
| 623.9 | A | -0.5070 0.1820 -0.1194 | 0.044 | 0.006 | 0.002 | -0.004 | 0.010 | -0.016 | 0.017 |
| 633.5 | A | -0.0637 0.1150 -0.2022 | 0.001 | 0.002 | 0.007 | -0.004 | 0.002 | -0.001 | 0.003 |
| 636.4 | A | -0.2658 -0.1984 -0.1996 | 0.012 | 0.006 | 0.007 | 0.007 | 0.009 | 0.009 | 0.008 |
| 667.1 | A | 0.4194 -0.1483 0.5546 | 0.026 | 0.003 | 0.046 | -0.012 | 0.035 | -0.009 | 0.025 |
| 675.4 | A | 0.5658 -1.0136 -0.6576 | 0.047 | 0.150 | 0.063 | 0.097 | -0.054 | -0.084 | 0.087 |
| 680.9 | A | 0.1308 0.7385 -0.6420 | 0.002 | 0.078 | 0.059 | -0.068 | -0.012 | 0.014 | 0.047 |
| 687.3 | A | 0.1237 0.2022 -0.1179 | 0.002 | 0.006 | 0.002 | -0.003 | -0.002 | 0.004 | 0.003 |
| 693.8 | A | 0.0390 0.3646 -0.5349 | 0.000 | 0.018 | 0.040 | -0.027 | -0.003 | 0.002 | 0.019 |
| 702.5 | A | -0.4818 -0.5743 -0.1020 | 0.031 | 0.044 | 0.001 | 0.008 | 0.007 | 0.037 | 0.026 |
| 704.1 | A | -0.2649 -0.0540 -0.4888 | 0.009 | 0.000 | 0.032 | 0.004 | 0.017 | 0.002 | 0.014 |
| 716.4 | A | 0.3572 0.1466 -0.3802 | 0.017 | 0.003 | 0.019 | -0.007 | -0.018 | 0.007 | 0.013 |
| 719.6 | A | -0.0147 0.3830 0.7834 | 0.000 | 0.019 | 0.079 | 0.039 | -0.001 | -0.001 | 0.033 |
| 732.1 | A | -0.1924 -0.0813 -0.3266 | 0.005 | 0.001 | 0.013 | 0.003 | 0.008 | 0.002 | 0.006 |
| 742.2 | A | 0.0771 -0.1679 0.2938 | 0.001 | 0.003 | 0.010 | -0.006 | 0.003 | -0.002 | 0.005 |
| 754.9 | A | -0.1095 -0.2523 -0.0308 | 0.001 | 0.007 | 0.000 | 0.001 | 0.000 | 0.003 | 0.003 |
| 763.7 | A | 0.1329 -0.2534 0.0160 | 0.002 | 0.007 | 0.000 | 0.000 | 0.000 | -0.004 | 0.003 |
| 778.6 | A | 0.0586 -0.2439 0.0814 | 0.000 | 0.007 | 0.001 | -0.002 | 0.001 | -0.002 | 0.003 |
| 805.0 | A | 0.0712 -0.0355 -0.0037 | 0.001 | 0.000 | 0.000 | 0.000 | 0.000 | 0.000 | 0.000 |
| 934.2 | A | 0.6982 -0.3691 0.0856 | 0.037 | 0.010 | 0.001 | -0.002 | 0.005 | -0.020 | 0.016 |
| 965.9 | A | -0.6744 -0.4018 0.2751 | 0.032 | 0.012 | 0.005 | -0.008 | -0.013 | 0.019 | 0.016 |
| 1057.1 | A | 0.7264 0.2556 0.3943 | 0.031 | 0.004 | 0.009 | 0.006 | 0.017 | 0.011 | 0.015 |

With ε∞, the static permittivity is:

```
 5.674  -0.328   0.022
-0.328   5.647   0.076
 0.022   0.076   5.602
```

Its principal values are 5.31, 5.62 and 5.99, with a mean of 5.64, of which the lattice gives 67%. It is the value at fixed cell shape, harmonic and at 0 K.

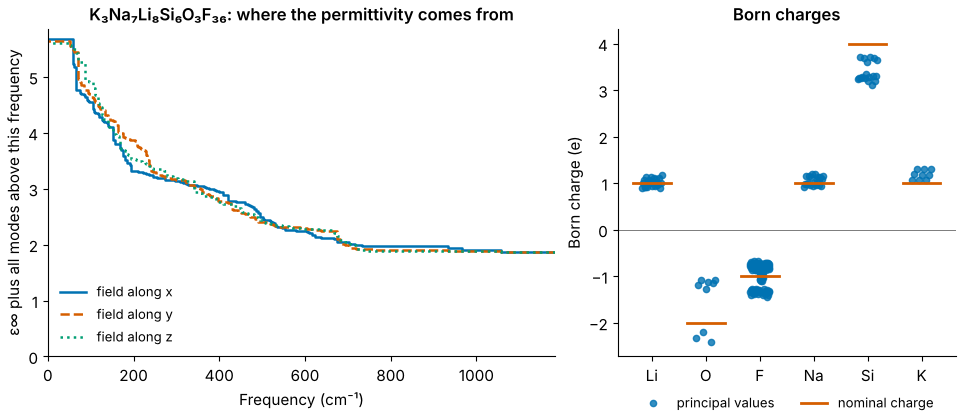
Left: the diagonal entries of the permittivity of ordering F1-6 (P1), as ε∞ plus what each real polar mode adds, summed from the highest mode down, so that they reach the static values at zero frequency. Right: the three principal values of the Born charge of each site, by element.

#### Longitudinal modes

A long longitudinal wave of polarisation carries its own field, which stiffens it. For a wave along the unit vector q, the dynamical matrix gains 4π(e²/4πε₀) (q·p)(q·p)′/(V q·ε∞·q) between any two polar modes. The table has the polar modes' frequencies in cm⁻¹, in order, without that field and for waves along each axis. A row needn't be one mode throughout, since the field mixes them.

| No field | q along x | q along y | q along z |
| --- | --- | --- | --- |
| 51.1 | 51.1 | 51.5 | 51.3 |
| 54.9 | 54.9 | 55.0 | 55.1 |
| 58.4 | 59.5 | 58.6 | 58.5 |
| 60.0 | 60.6 | 60.1 | 60.0 |
| 65.7 | 68.5 | 65.8 | 66.1 |
| 70.0 | 70.3 | 72.4 | 70.8 |
| 74.3 | 74.9 | 74.9 | 74.4 |
| 76.4 | 76.6 | 77.1 | 76.5 |
| 82.7 | 82.7 | 82.7 | 82.7 |
| 85.0 | 85.2 | 85.6 | 85.1 |
| 87.3 | 87.4 | 87.4 | 87.4 |
| 87.6 | 87.8 | 87.8 | 89.6 |
| 91.0 | 91.6 | 91.0 | 91.1 |
| 94.1 | 94.3 | 94.5 | 94.1 |
| 96.0 | 96.0 | 96.3 | 96.2 |
| 101.2 | 101.2 | 101.7 | 101.2 |
| 104.4 | 104.5 | 104.4 | 104.8 |
| 105.5 | 106.6 | 105.7 | 105.9 |
| 107.9 | 108.5 | 108.2 | 107.9 |
| 109.3 | 109.8 | 109.7 | 110.5 |
| 114.5 | 114.5 | 114.5 | 114.5 |
| 116.1 | 116.3 | 116.7 | 116.9 |
| 117.0 | 117.2 | 117.3 | 117.4 |
| 119.5 | 120.0 | 119.6 | 120.1 |
| 121.2 | 121.3 | 121.9 | 121.5 |
| 125.4 | 126.1 | 125.4 | 126.7 |
| 128.0 | 128.5 | 128.1 | 129.2 |
| 129.6 | 129.7 | 129.7 | 130.4 |
| 130.6 | 130.6 | 130.7 | 130.7 |
| 133.5 | 133.5 | 134.5 | 133.5 |
| 137.0 | 137.2 | 137.2 | 137.1 |
| 140.1 | 140.7 | 140.6 | 140.2 |
| 141.0 | 141.0 | 141.3 | 141.5 |
| 143.9 | 144.2 | 143.9 | 144.8 |
| 145.8 | 145.8 | 146.4 | 146.5 |
| 151.2 | 151.8 | 151.3 | 151.2 |
| 152.0 | 154.0 | 152.2 | 153.9 |
| 155.9 | 156.3 | 156.0 | 155.9 |
| 156.9 | 158.6 | 158.0 | 157.0 |
| 159.7 | 159.8 | 159.8 | 160.3 |
| 164.4 | 164.4 | 165.3 | 164.4 |
| 165.3 | 165.3 | 166.4 | 165.9 |
| 168.1 | 169.1 | 168.6 | 170.2 |
| 170.3 | 170.9 | 170.4 | 172.2 |
| 174.9 | 175.6 | 175.0 | 175.8 |
| 176.6 | 177.6 | 177.6 | 176.6 |
| 180.0 | 181.8 | 180.7 | 180.6 |
| 184.1 | 185.9 | 184.3 | 185.6 |
| 186.7 | 187.3 | 187.1 | 187.1 |
| 189.0 | 189.1 | 189.1 | 189.6 |
| 191.3 | 191.9 | 191.5 | 191.6 |
| 195.1 | 198.8 | 195.1 | 197.0 |
| 199.5 | 201.2 | 199.5 | 199.8 |
| 203.5 | 204.0 | 203.7 | 203.6 |
| 205.3 | 205.4 | 205.8 | 205.6 |
| 207.8 | 207.8 | 208.9 | 208.2 |
| 211.3 | 211.5 | 212.0 | 211.3 |
| 214.9 | 214.9 | 215.1 | 215.4 |
| 217.1 | 217.2 | 217.5 | 217.3 |
| 219.6 | 220.2 | 219.8 | 219.8 |
| 222.1 | 222.5 | 222.4 | 222.2 |
| 225.7 | 225.8 | 226.0 | 226.3 |
| 228.9 | 229.0 | 229.2 | 228.9 |
| 229.5 | 230.5 | 230.1 | 229.9 |
| 232.3 | 232.4 | 233.7 | 232.8 |
| 236.9 | 237.0 | 237.2 | 237.2 |
| 237.5 | 237.8 | 239.3 | 238.0 |
| 239.9 | 240.0 | 242.6 | 239.9 |
| 242.6 | 242.6 | 244.7 | 243.9 |
| 246.5 | 247.6 | 247.7 | 247.3 |
| 251.5 | 251.5 | 251.9 | 251.6 |
| 252.3 | 252.4 | 254.6 | 252.3 |
| 255.5 | 256.3 | 257.3 | 255.6 |
| 260.4 | 260.4 | 260.4 | 260.4 |
| 265.5 | 265.8 | 266.8 | 265.9 |
| 271.0 | 271.2 | 271.0 | 271.4 |
| 274.5 | 275.5 | 275.9 | 274.7 |
| 278.8 | 279.0 | 278.8 | 282.0 |
| 284.2 | 284.2 | 284.3 | 284.4 |
| 288.5 | 288.6 | 289.1 | 288.8 |
| 290.9 | 291.0 | 291.0 | 291.0 |
| 292.3 | 292.4 | 292.8 | 292.5 |
| 295.9 | 296.5 | 296.1 | 297.1 |
| 298.5 | 298.5 | 298.7 | 298.6 |
| 302.3 | 302.6 | 302.3 | 302.4 |
| 303.3 | 303.4 | 303.8 | 303.6 |
| 307.2 | 307.3 | 307.3 | 307.3 |
| 308.7 | 309.3 | 308.9 | 308.7 |
| 315.4 | 316.0 | 315.5 | 316.3 |
| 319.9 | 320.1 | 320.0 | 320.0 |
| 321.4 | 322.1 | 321.5 | 321.9 |
| 323.0 | 323.1 | 325.5 | 323.1 |
| 326.6 | 327.2 | 327.3 | 326.7 |
| 340.7 | 340.7 | 341.8 | 341.9 |
| 342.1 | 342.1 | 342.6 | 347.3 |
| 348.2 | 349.1 | 348.2 | 349.4 |
| 353.3 | 353.4 | 353.6 | 353.3 |
| 354.2 | 354.3 | 354.7 | 354.9 |
| 356.1 | 356.3 | 356.7 | 356.1 |
| 358.8 | 358.9 | 359.6 | 359.8 |
| 360.0 | 360.1 | 361.8 | 363.1 |
| 364.1 | 364.7 | 364.2 | 364.5 |
| 368.7 | 369.1 | 369.4 | 368.7 |
| 371.3 | 371.5 | 372.3 | 371.5 |
| 375.1 | 376.3 | 376.3 | 375.5 |
| 377.7 | 377.9 | 378.5 | 378.0 |
| 380.7 | 380.7 | 380.9 | 381.0 |
| 388.0 | 388.4 | 388.1 | 388.1 |
| 388.7 | 388.8 | 388.8 | 389.1 |
| 391.6 | 392.0 | 393.3 | 395.1 |
| 397.4 | 397.9 | 398.9 | 398.5 |
| 398.9 | 399.2 | 401.1 | 399.8 |
| 402.6 | 403.2 | 402.6 | 402.6 |
| 408.8 | 408.8 | 409.6 | 409.3 |
| 409.7 | 411.5 | 409.7 | 412.0 |
| 420.0 | 425.4 | 420.6 | 420.4 |
| 428.3 | 429.8 | 431.1 | 428.3 |
| 432.0 | 432.1 | 436.3 | 433.9 |
| 439.8 | 440.3 | 440.0 | 439.9 |
| 440.8 | 440.9 | 441.4 | 441.5 |
| 444.3 | 444.3 | 444.4 | 444.3 |
| 444.7 | 445.0 | 446.9 | 445.4 |
| 448.1 | 448.1 | 448.5 | 448.1 |
| 450.2 | 450.2 | 450.5 | 450.3 |
| 450.6 | 450.7 | 451.9 | 452.2 |
| 453.0 | 453.3 | 453.7 | 455.1 |
| 456.2 | 456.2 | 456.3 | 457.5 |
| 459.8 | 459.9 | 459.9 | 459.9 |
| 460.2 | 461.2 | 461.2 | 461.7 |
| 462.6 | 462.7 | 463.1 | 463.2 |
| 466.4 | 466.7 | 467.9 | 467.5 |
| 467.9 | 468.9 | 469.9 | 467.9 |
| 470.0 | 470.1 | 470.2 | 470.5 |
| 471.7 | 472.5 | 472.1 | 472.3 |
| 475.9 | 476.2 | 476.4 | 476.0 |
| 479.0 | 479.4 | 479.4 | 479.0 |
| 481.3 | 482.2 | 481.3 | 481.4 |
| 482.9 | 483.3 | 484.8 | 484.8 |
| 484.9 | 484.9 | 485.5 | 485.3 |
| 485.5 | 486.8 | 485.7 | 485.9 |
| 489.9 | 491.7 | 495.0 | 491.1 |
| 495.2 | 495.4 | 495.2 | 495.6 |
| 495.6 | 499.4 | 498.3 | 498.2 |
| 503.1 | 504.8 | 503.1 | 503.5 |
| 505.2 | 505.5 | 505.3 | 505.4 |
| 505.7 | 509.6 | 507.1 | 512.2 |
| 512.4 | 513.6 | 513.9 | 514.3 |
| 518.2 | 519.5 | 519.6 | 518.2 |
| 520.2 | 521.0 | 520.2 | 522.0 |
| 526.2 | 527.7 | 528.7 | 527.8 |
| 529.3 | 529.4 | 529.6 | 529.9 |
| 530.5 | 534.7 | 533.1 | 531.5 |
| 535.9 | 538.6 | 535.9 | 536.6 |
| 538.7 | 541.2 | 541.8 | 539.2 |
| 546.4 | 547.3 | 546.8 | 547.1 |
| 547.3 | 548.3 | 547.8 | 549.3 |
| 552.8 | 560.7 | 554.8 | 553.4 |
| 563.3 | 565.9 | 564.2 | 569.1 |
| 580.0 | 583.8 | 580.0 | 580.4 |
| 587.9 | 588.6 | 588.1 | 588.5 |
| 604.7 | 605.9 | 605.8 | 604.7 |
| 606.9 | 606.9 | 607.2 | 607.9 |
| 608.7 | 610.1 | 610.3 | 608.7 |
| 613.3 | 613.4 | 613.4 | 613.4 |
| 615.4 | 618.3 | 616.9 | 615.9 |
| 623.9 | 631.9 | 624.7 | 624.2 |
| 633.5 | 633.7 | 633.7 | 634.0 |
| 636.4 | 642.0 | 637.1 | 637.2 |
| 667.1 | 669.5 | 667.2 | 669.1 |
| 675.4 | 680.5 | 678.8 | 677.9 |
| 680.9 | 685.7 | 687.0 | 686.7 |
| 687.3 | 689.2 | 691.7 | 688.4 |
| 693.8 | 693.9 | 698.3 | 698.7 |
| 702.5 | 703.7 | 704.1 | 702.5 |
| 704.1 | 711.7 | 715.1 | 708.9 |
| 716.4 | 719.6 | 717.3 | 717.1 |
| 719.6 | 728.0 | 731.8 | 730.6 |
| 732.1 | 738.9 | 740.0 | 740.6 |
| 742.2 | 743.6 | 748.6 | 754.9 |
| 754.9 | 755.9 | 759.7 | 763.7 |
| 763.7 | 765.1 | 772.4 | 777.6 |
| 778.6 | 778.8 | 790.9 | 790.3 |
| 805.0 | 805.2 | 805.1 | 805.0 |
| 934.2 | 942.4 | 937.8 | 934.4 |
| 965.9 | 979.1 | 971.0 | 968.1 |
| 1057.1 | 1070.8 | 1058.7 | 1060.8 |

The Lyddane–Sachs–Teller relation checks the bookkeeping: the product of the squared frequencies with the field, over that without it, has to equal ε(0)/ε∞ along q. Along x the product is 3.023, and 5.674/1.877 = 3.023. Along y the product is 3.012, and 5.647/1.875 = 3.012. Along z the product is 2.984, and 5.602/1.877 = 2.984.

Over all directions the highest polar vibration reaches 1075 cm⁻¹, against 1057 without the field.

#### Error bars

The response was calculated again on the same structure in HSE06, from a mesh of 2×2×2, to see how much rests on the functional. That run printed:

```
  ε∞ (high-frequency dielectric tensor):
        1.847919     0.004695     0.000582
        0.004695     1.845437    -0.003851
        0.000582    -0.003851     1.847707
  Born effective charges Z* (e; rows j = field, columns β = displacement):
    site 0:
         0.93927    0.06243   -0.01680
         0.06134    1.06279   -0.00629
        -0.01391   -0.00269    1.01219
    site 1:
         0.93918    0.04187   -0.04125
         0.05213    1.02611   -0.10756
        -0.05107   -0.09603    1.02525
    site 2:
         0.92442    0.01898    0.01378
         0.03873    1.04879   -0.01061
         0.03583    0.01851    1.07892
    site 3:
         1.06588   -0.03800   -0.05263
        -0.03299    1.07199    0.04382
        -0.05442    0.02907    1.05323
    site 4:
         1.10474   -0.02660    0.06134
         0.00429    0.99854   -0.02966
         0.04495   -0.02497    0.98279
    site 5:
         0.98939   -0.03930   -0.06289
        -0.03675    1.06739    0.01737
        -0.04897    0.01560    1.01132
    site 6:
         1.08445    0.07266   -0.01377
         0.04467    1.02975   -0.02095
         0.01663    0.00363    0.96139
    site 7:
         0.90424    0.01623   -0.02541
         0.00532    1.03277   -0.04757
        -0.03583   -0.04872    1.16201
    site 8:
        -1.85270   -0.46807    0.35753
        -0.49992   -1.45134    0.17451
         0.37978    0.17887   -1.31378
    site 9:
        -1.95567    0.41367   -0.05521
         0.45212   -1.39593    0.11564
        -0.04583    0.10690   -1.25082
    site 10:
        -2.01463   -0.34022   -0.51647
        -0.30779   -1.22697   -0.12952
        -0.51459   -0.14760   -1.41127
    site 11:
        -1.23439   -0.18979   -0.15483
        -0.17913   -0.86106   -0.05165
        -0.10771   -0.03576   -0.78001
    site 12:
        -1.09510   -0.33622    0.11198
        -0.33263   -0.98197    0.07660
         0.09063    0.06116   -0.80625
    site 13:
        -1.09903    0.23086   -0.14282
         0.20128   -0.87461    0.10617
        -0.14463    0.12039   -0.89146
    site 14:
        -0.89707   -0.09446    0.06488
        -0.10821   -1.21229    0.10131
         0.07381    0.12758   -0.76718
    site 15:
        -1.10077   -0.15923    0.23560
        -0.17096   -0.87468    0.09839
         0.22343    0.08352   -0.93159
    site 16:
        -1.08775   -0.11832   -0.25089
        -0.10264   -0.84923   -0.08794
        -0.24025   -0.08747   -0.91520
    site 17:
        -0.77628    0.14209    0.10323
         0.13281   -1.26040   -0.15412
         0.09078   -0.16955   -0.87320
    site 18:
        -0.92544    0.02466   -0.24731
         0.03519   -0.69053   -0.02287
        -0.23662   -0.04596   -1.24633
    site 19:
        -0.82935   -0.02668   -0.16701
        -0.00892   -0.97832   -0.21367
        -0.13423   -0.23721   -1.12672
    site 20:
        -0.85160    0.06010    0.19535
         0.06888   -0.92912   -0.22840
         0.20617   -0.22487   -1.08580
    site 21:
        -1.01766    0.10327    0.20283
         0.08443   -0.88111   -0.20202
         0.15215   -0.19222   -0.99949
    site 22:
        -0.84591   -0.09304    0.02862
        -0.08350   -1.21403    0.15517
         0.02604    0.15848   -0.83935
    site 23:
        -0.95360    0.16751   -0.23738
         0.15839   -0.90956    0.20230
        -0.20294    0.19696   -0.97773
    site 24:
        -1.02746   -0.06534   -0.27661
        -0.07583   -0.83789    0.00337
        -0.27297    0.01137   -0.98489
    site 25:
        -1.05499   -0.11426    0.26530
        -0.10735   -0.87132    0.22635
         0.25975    0.22473   -0.99062
    site 26:
        -1.06358    0.12813    0.21567
         0.11486   -0.84803   -0.11143
         0.19065   -0.09957   -0.99603
    site 27:
        -0.87603    0.09730   -0.03577
         0.08822   -1.02048    0.26800
        -0.02936    0.24163   -1.04422
    site 28:
        -0.87072   -0.19761    0.03265
        -0.16847   -1.22632    0.15530
         0.02320    0.16413   -0.77136
    site 29:
        -0.98787   -0.02630    0.02009
        -0.03353   -0.95357    0.03994
         0.01580    0.03403   -1.05929
    site 30:
        -0.91028   -0.02246    0.00520
        -0.04234   -0.98727   -0.02056
         0.00119   -0.02757   -1.09820
    site 31:
        -1.04307   -0.02159    0.03749
        -0.02383   -1.04849   -0.02205
         0.03058   -0.03261   -0.91371
    site 32:
        -1.03163    0.06914    0.00623
         0.07744   -1.00855   -0.02435
         0.00429   -0.03016   -1.05921
    site 33:
        -0.93491    0.02860    0.00487
         0.03895   -1.05564   -0.07728
         0.00153   -0.05654   -1.00667
    site 34:
        -1.03699   -0.02472   -0.02854
        -0.03490   -0.99163    0.02053
        -0.02248    0.03290   -0.94971
    site 35:
        -0.96923   -0.13694    0.18142
        -0.16143   -0.94530    0.25055
         0.22683    0.24611   -1.04787
    site 36:
        -0.86157    0.10013   -0.14217
         0.11025   -1.07038    0.24013
        -0.15326    0.24038   -1.04722
    site 37:
        -0.90119   -0.03548   -0.19147
        -0.03764   -0.79403    0.02603
        -0.22370    0.00768   -1.16443
    site 38:
        -1.19980    0.28714    0.09758
         0.27256   -0.86932   -0.05669
         0.09674   -0.05503   -0.78671
    site 39:
        -0.82222   -0.01282   -0.03447
         0.00058   -1.15130    0.26710
        -0.03397    0.25960   -0.88907
    site 40:
        -0.97407    0.11973    0.13921
         0.13721   -0.87870   -0.22347
         0.16210   -0.21375   -1.12188
    site 41:
        -0.79538    0.02835   -0.05410
         0.02933   -0.76567   -0.11945
        -0.09832   -0.10681   -1.33528
    site 42:
        -0.75879   -0.05636   -0.05616
        -0.08209   -1.17709   -0.31729
        -0.07098   -0.33486   -1.00207
    site 43:
        -0.75140    0.02425    0.05331
         0.03814   -1.29514   -0.07312
         0.04865   -0.06500   -0.78211
    site 44:
        -0.76121   -0.01779   -0.01062
        -0.04474   -1.15719    0.30211
         0.00869    0.31493   -1.00789
    site 45:
        -0.88623    0.08793    0.19383
         0.08951   -0.91669   -0.18327
         0.19195   -0.19049   -1.13066
    site 46:
        -0.81812    0.01676    0.07650
         0.03033   -1.04152   -0.30087
         0.09921   -0.25632   -1.03591
    site 47:
         0.95003   -0.02234    0.01455
        -0.02651    0.99009    0.03912
         0.02372    0.04981    1.15229
    site 48:
         1.03676   -0.07406    0.02951
        -0.06936    1.11848   -0.03034
         0.02322   -0.03649    1.00659
    site 49:
         1.20301   -0.00982   -0.01748
        -0.01420    1.09487    0.09639
        -0.02764    0.07750    1.03634
    site 50:
         0.96608    0.02474   -0.03468
         0.02324    1.05197    0.10270
        -0.03327    0.10965    1.14380
    site 51:
         1.08701    0.01210   -0.00226
         0.03015    1.13752    0.03552
        -0.01630    0.02302    0.97757
    site 52:
         0.97185   -0.02210   -0.01144
        -0.01452    1.09501   -0.02360
        -0.02349   -0.03145    1.12519
    site 53:
         0.95142   -0.01726   -0.02987
        -0.02226    1.12692    0.02292
        -0.03590    0.03110    1.12762
    site 54:
         3.63211    0.18039    0.05919
         0.12594    3.30659   -0.01316
         0.10539    0.05436    3.27963
    site 55:
         3.56836    0.02576    0.23203
         0.07971    3.29435    0.05501
         0.15053   -0.03430    3.39228
    site 56:
         3.46357   -0.14985    0.12941
        -0.11212    3.36062   -0.11817
         0.01144   -0.05879    3.39888
    site 57:
         3.46387    0.26570   -0.02612
         0.23182    3.45678   -0.01671
        -0.13270   -0.08512    3.29546
    site 58:
         3.38582    0.20253   -0.23928
         0.23448    3.43543   -0.09063
        -0.13697   -0.02775    3.29698
    site 59:
         3.57554   -0.12685   -0.07877
        -0.19127    3.27860    0.01073
         0.01837   -0.05189    3.31363
    site 60:
         1.29433    0.04184    0.01414
         0.03897    1.13849   -0.06738
         0.03500   -0.06464    1.14862
    site 61:
         1.08035   -0.01188    0.04469
        -0.01091    1.20339   -0.05036
         0.04401   -0.04557    1.26849
    site 62:
         1.29202    0.00091    0.02646
         0.00544    1.07541   -0.00008
         0.02925   -0.00584    1.19072
  Z* charge neutrality: 2.103e-5 e pre-enforcement
```

Its mean ε∞ is 1.8470, and its Born charges differ from the first run's by at most 0.018 e.

The mean of ε∞ is 1.88 ± 0.01. Worked out again, it changes by 0.004 with ε∞ raised by the program's estimate of its error. With the field's response in HSE06 instead it is 1.85, which the error bar leaves out.

The mean static permittivity is 5.64 ± 0.05. Worked out again, it changes by 0.041 with every frequency raised by 0.46%, as the tests moved the first frozen mode, with its noise added in quadrature; by 0.001 with the Born charges raised by the program's estimate of their error; by 0.004 with ε∞ raised by the program's estimate of its error. In quadrature those give 0.042. With the field's response in HSE06 instead it is 5.64, which the error bar leaves out.

The error bars are numerical, and rounded up. They leave out the functional's own error, which is usually the larger, and all effects of temperature.

Weighted over these orderings, which stand for 100% of the polymorph, the mean of ε∞ is 1.88 ± 0.01, with a spread among them of 0.00, and that of the static permittivity is 5.9 ± 0.1, with a spread among them of 0.1.

```
Our DFT code, r²SCAN, ε∞ and the Born charges: 63 atoms (P1 at rest), 3×2×2 k-points, 500 eV, 5 s on one NVIDIA H100 GPU
Our DFT code, HSE06, ε∞ and the Born charges: 63 atoms (P1 at rest), 2×2×2 k-points, 500 eV, 104 s on one NVIDIA H100 GPU
Our DFT code, r²SCAN, ε∞ and the Born charges: 63 atoms (P1 at rest), 3×2×2 k-points, 500 eV, 5 s on one NVIDIA H100 GPU
Our DFT code, HSE06, ε∞ and the Born charges: 63 atoms (P1 at rest), 2×2×2 k-points, 500 eV, 109 s on one NVIDIA H100 GPU
```

### Limits

The static value is harmonic, at 0 K and fixed cell shape, and leaves out any conduction by ions or electrons.

## Piezoelectricity, polarisation and second harmonics: polymorph F1 of K3Na7Li8Si6O3F36

Polymorph F1 of K3Na7Li8Si6O3F36 has several orderings, and each that is calculated stands for those nearest to it. At 300 K, ordering F1-1 (P1) stands for 87% and ordering F1-6 (P1) stands for 13% of the polymorph.

### Ordering F1-1 (P1)

#### Strained cells

The point group 1 has no inversion centre, so a strain can polarise the crystal. The relaxed cell was strained in each of the six ways, in both senses, with the atoms held at their fractional places. Each cell gave its polarisation as a Berry phase, its stress and its forces, in r²SCAN+rVV10 in our DFT code, on a mesh of 4×3×3 k-points. Shears are engineering strains, and a positive stress is a tension. The phases are along the cell's three vectors, in cycles, and only their changes mean anything. For each cell our DFT code printed the axis, the mesh, and the electronic, ionic and total phases, and returned the stress in GPa, as xx, yy, zz, yz, xz and xy, and the forces in eV/Å:

```
strain xx +1%
b1 4×3×3 0.98569081 204.62024953 205.60594034
b2 4×3×3 0.43294297 209.25454846 209.68749142
b3 4×3×3 0.65387409 203.28299851 203.93687260
stress 1.8714 0.5399 0.5677 0.0102 -0.0064 0.0084
Li1 0.00952 0.02769 -0.00701
Li2 0.01231 -0.00212 -0.00377
Li3 -0.00868 -0.00199 0.01497
Li4 -0.03319 0.00210 0.02849
Li5 -0.03152 0.00324 0.00138
Li6 -0.00253 0.02048 0.00479
Li7 0.00299 -0.00649 0.01721
Li8 0.03712 0.00742 -0.00647
O1 -0.01528 -0.04020 -0.04254
O2 -0.04577 -0.00635 0.04725
O3 0.07333 -0.02605 0.03144
F1 0.18558 0.02765 0.04173
F2 0.19652 0.04768 -0.01922
F3 -0.20141 0.05553 -0.02917
F4 -0.05794 -0.06655 0.01086
F5 -0.15359 -0.01981 0.04565
F6 -0.21641 -0.01204 -0.04746
F7 -0.07000 0.05127 0.02350
F8 0.07069 0.00308 0.06950
F9 -0.04289 -0.03720 -0.04177
F10 0.14309 -0.05141 -0.06730
F11 0.18064 -0.03028 -0.04656
F12 -0.03801 -0.05801 0.00683
F13 0.10658 -0.01323 0.06049
F14 -0.17938 -0.00756 -0.06684
F15 -0.17775 -0.03911 0.06857
F16 -0.13747 0.04571 0.07579
F17 0.02753 -0.03390 0.04533
F18 0.07821 0.05759 -0.01365
F19 -0.02220 0.00315 -0.02682
F20 0.02745 -0.01059 0.01301
F21 0.01031 -0.02258 -0.01566
F22 -0.01368 0.00123 -0.02569
F23 0.05153 0.00094 -0.02641
F24 0.00533 -0.00761 0.00371
F25 0.08921 0.02327 -0.04495
F26 -0.09071 0.01847 -0.05495
F27 0.14264 -0.01969 0.04773
F28 0.24332 -0.03808 -0.01532
F29 -0.02140 0.03876 -0.03327
F30 0.07260 -0.02677 -0.05112
F31 -0.04829 -0.00268 -0.06593
F32 0.03180 0.02813 0.04994
F33 0.05711 -0.06294 -0.00903
F34 0.03661 0.05237 -0.03492
F35 -0.15248 0.03887 0.05857
F36 -0.10246 0.05611 0.02814
Na1 0.04343 -0.00324 0.02124
Na2 -0.02299 0.00001 0.02334
Na3 0.01344 -0.01558 0.02220
Na4 -0.01696 -0.00142 -0.01072
Na5 -0.04132 -0.00639 -0.01579
Na6 -0.01574 -0.01177 0.01523
Na7 -0.00582 0.00434 -0.00493
Si1 0.04343 0.04794 0.01766
Si2 -0.08270 -0.03067 -0.06615
Si3 -0.03557 0.01972 -0.02725
Si4 0.08612 0.03621 -0.00172
Si5 -0.06852 -0.01287 0.04317
Si6 0.09617 0.00452 -0.01460
K1 -0.00881 0.02166 -0.00222
K2 -0.02053 0.00273 -0.00269
K3 0.00727 -0.02270 0.00415

strain xx -1%
b1 4×3×3 0.98523833 204.62024953 205.60548786
b2 4×3×3 0.43354324 209.25454846 209.68809169
b3 4×3×3 0.65469067 203.28299851 203.93768918
stress -1.9769 -0.5649 -0.5970 -0.0111 0.0094 -0.0070
Li1 -0.01283 -0.02508 0.00670
Li2 -0.01817 0.00146 0.00282
Li3 0.00994 0.00431 -0.01636
Li4 0.03822 -0.00341 -0.02922
Li5 0.03966 -0.00130 -0.00031
Li6 0.00207 -0.02020 -0.00485
Li7 -0.00282 0.00614 -0.01884
Li8 -0.03977 -0.00974 0.00490
O1 0.01601 0.04448 0.04621
O2 0.05593 0.00388 -0.05327
O3 -0.08283 0.02856 -0.03624
F1 -0.19554 -0.03132 -0.04269
F2 -0.20766 -0.05241 0.02191
F3 0.21361 -0.06119 0.03138
F4 0.05835 0.06751 -0.01264
F5 0.15822 0.02253 -0.04855
F6 0.23183 0.01268 0.05304
F7 0.07195 -0.05020 -0.02225
F8 -0.07188 -0.00164 -0.06891
F9 0.04390 0.03740 0.04116
F10 -0.14721 0.05238 0.06925
F11 -0.18926 0.03162 0.05137
F12 0.03668 0.05926 -0.00376
F13 -0.10851 0.01320 -0.06260
F14 0.18748 0.00815 0.07247
F15 0.18724 0.04036 -0.07439
F16 0.14231 -0.04784 -0.07687
F17 -0.02681 0.02947 -0.04619
F18 -0.07950 -0.05809 0.01423
F19 0.02064 -0.00236 0.03050
F20 -0.02614 0.00804 -0.01433
F21 -0.00970 0.02152 0.01603
F22 0.01713 0.00012 0.02503
F23 -0.05334 -0.00003 0.03173
F24 -0.01180 0.00761 -0.00623
F25 -0.09256 -0.02230 0.04735
F26 0.09155 -0.01749 0.05857
F27 -0.14878 0.01912 -0.04771
F28 -0.26173 0.04433 0.01809
F29 0.02184 -0.03934 0.03298
F30 -0.07127 0.02925 0.05434
F31 0.04776 0.00074 0.06671
F32 -0.03325 -0.02868 -0.05171
F33 -0.05787 0.06117 0.00968
F34 -0.03863 -0.05276 0.03789
F35 0.15726 -0.04025 -0.05989
F36 0.10447 -0.05566 -0.02858
Na1 -0.05129 0.00203 -0.02502
Na2 0.02740 -0.00138 -0.02413
Na3 -0.01469 0.01657 -0.02244
Na4 0.01937 0.00060 0.01041
Na5 0.04698 0.00790 0.01560
Na6 0.01756 0.01074 -0.01682
Na7 0.00751 -0.00429 0.00561
Si1 -0.04055 -0.04583 -0.02256
Si2 0.09036 0.03207 0.06748
Si3 0.03990 -0.02424 0.03262
Si4 -0.09045 -0.04213 0.00159
Si5 0.06743 0.01561 -0.05291
Si6 -0.10941 -0.00323 0.01669
K1 0.00860 -0.02160 0.00222
K2 0.02303 -0.00052 -0.00018
K3 -0.00814 0.02362 -0.00611

strain yy +1%
b1 4×3×3 0.98495035 204.62024953 205.60519988
b2 4×3×3 0.43347925 209.25454846 209.68802770
b3 4×3×3 0.65418527 203.28299851 203.93718378
stress 0.5408 1.8005 0.5684 -0.0031 -0.0057 0.0224
Li1 -0.00887 0.02077 -0.01350
Li2 -0.01550 0.00968 -0.00818
Li3 -0.00723 -0.00108 0.02030
Li4 0.02481 0.00301 0.01536
Li5 0.02917 0.02421 -0.00805
Li6 0.01088 -0.00723 0.00145
Li7 -0.01235 0.00397 -0.00035
Li8 -0.00243 0.00760 -0.02746
O1 -0.04267 -0.08801 -0.01282
O2 0.00268 -0.01628 0.01763
O3 -0.02671 -0.06427 -0.01472
F1 0.06285 0.07389 0.04123
F2 0.05481 0.14253 -0.00451
F3 -0.06788 0.13113 -0.02801
F4 -0.00769 -0.26816 0.02137
F5 -0.05614 -0.07028 0.03554
F6 -0.05569 -0.01384 -0.03214
F7 -0.02407 0.22780 0.02184
F8 0.01636 0.02419 0.06117
F9 -0.02538 -0.14250 -0.06370
F10 0.04956 -0.17975 -0.05736
F11 0.05127 -0.09646 -0.03409
F12 -0.03010 -0.21867 0.04310
F13 0.03045 -0.04031 0.05052
F14 -0.04932 0.00461 -0.04533
F15 -0.04998 -0.12468 0.05730
F16 -0.04658 0.08441 0.05338
F17 0.01960 -0.18409 0.05287
F18 0.04677 0.22889 -0.03705
F19 -0.01576 0.01480 0.01367
F20 0.02806 -0.03797 -0.00437
F21 0.00455 -0.03264 0.00417
F22 -0.01115 0.02395 -0.01914
F23 0.01138 0.00829 0.02635
F24 -0.01941 -0.01303 -0.01582
F25 0.03849 0.11693 -0.04296
F26 -0.01661 0.06725 -0.06149
F27 0.02778 -0.02974 0.03419
F28 0.04677 -0.03784 -0.01827
F29 -0.01050 0.20176 -0.06835
F30 0.03068 -0.08302 -0.04710
F31 -0.01033 -0.00716 -0.04368
F32 -0.01445 0.14771 0.07339
F33 0.03133 -0.31639 -0.02179
F34 0.01795 0.20509 -0.04661
F35 -0.04656 0.11456 0.05509
F36 -0.03672 0.18312 0.05002
Na1 -0.00520 0.01733 -0.02345
Na2 0.01567 0.00386 -0.04296
Na3 -0.00055 -0.02810 -0.00083
Na4 0.00413 -0.02439 0.00832
Na5 0.01616 0.02679 0.00956
Na6 -0.01680 0.00590 -0.00380
Na7 0.00527 0.00037 -0.01443
Si1 -0.00541 -0.03537 0.01928
Si2 0.04658 0.01427 0.01686
Si3 -0.00321 0.00101 -0.00917
Si4 0.01895 0.00534 -0.00282
Si5 0.01054 0.05779 0.03429
Si6 -0.01463 -0.04828 0.03383
K1 -0.01211 0.01255 -0.01703
K2 0.00186 -0.00011 0.01752
K3 0.01246 -0.00570 0.00172

strain yy -1%
b1 4×3×3 0.98596122 204.62024953 205.60621075
b2 4×3×3 0.43299469 209.25454846 209.68754315
b3 4×3×3 0.65437400 203.28299851 203.93737251
stress -0.5640 -1.9107 -0.5941 0.0070 0.0086 -0.0237
Li1 0.00793 -0.01715 0.01440
Li2 0.01662 -0.01307 0.00710
Li3 0.00683 0.00462 -0.02345
Li4 -0.02795 -0.00479 -0.01511
Li5 -0.03055 -0.02109 0.00866
Li6 -0.01515 0.01025 -0.00053
Li7 0.01394 -0.00265 0.00114
Li8 0.00484 -0.00792 0.02792
O1 0.04617 0.09100 0.01304
O2 -0.00701 0.01243 -0.01681
O3 0.02984 0.06531 0.01806
F1 -0.06566 -0.07229 -0.04047
F2 -0.05815 -0.14914 0.00468
F3 0.07154 -0.13468 0.02797
F4 0.01236 0.29144 -0.02507
F5 0.05810 0.07377 -0.03467
F6 0.05449 0.01330 0.03116
F7 0.02872 -0.24497 -0.02369
F8 -0.01673 -0.02408 -0.06096
F9 0.02792 0.14633 0.06776
F10 -0.05274 0.18777 0.06043
F11 -0.05186 0.09848 0.03447
F12 0.03243 0.23776 -0.04827
F13 -0.02913 0.03936 -0.05037
F14 0.04998 -0.00493 0.04534
F15 0.05332 0.12790 -0.06104
F16 0.04814 -0.08691 -0.05233
F17 -0.02093 0.19198 -0.05829
F18 -0.05202 -0.24824 0.04105
F19 0.01347 -0.01369 -0.01339
F20 -0.02789 0.03684 0.00440
F21 -0.00388 0.02918 -0.00571
F22 0.01236 -0.02590 0.01910
F23 -0.01012 -0.00455 -0.02656
F24 0.02093 0.01217 0.01601
F25 -0.04257 -0.11972 0.04374
F26 0.01743 -0.06422 0.06342
F27 -0.02840 0.02970 -0.03234
F28 -0.04654 0.03902 0.01721
F29 0.01098 -0.21670 0.07616
F30 -0.03253 0.08749 0.04900
F31 0.01025 0.00602 0.04185
F32 0.01469 -0.15409 -0.08018
F33 -0.03623 0.34312 0.02739
F34 -0.01748 -0.21987 0.05583
F35 0.04862 -0.11807 -0.05384
F36 0.03970 -0.19194 -0.05497
Na1 0.00506 -0.02280 0.02266
Na2 -0.01692 -0.00577 0.04595
Na3 0.00167 0.03142 0.00241
Na4 -0.00553 0.02580 -0.00910
Na5 -0.01744 -0.02958 -0.01169
Na6 0.01819 -0.00840 0.00273
Na7 -0.00521 0.00049 0.01632
Si1 0.00687 0.04546 -0.02432
Si2 -0.04877 -0.02038 -0.02243
Si3 0.00614 -0.00278 0.01385
Si4 -0.02035 -0.00517 0.00351
Si5 -0.01285 -0.06664 -0.04030
Si6 0.01348 0.04737 -0.03381
K1 0.01212 -0.01192 0.01850
K2 -0.00184 0.00349 -0.01955
K3 -0.01283 0.00479 -0.00396

strain zz +1%
b1 4×3×3 0.98605951 204.62024953 205.60630904
b2 4×3×3 0.43359230 209.25454846 209.68814075
b3 4×3×3 0.65437664 203.28299851 203.93737515
stress 0.5699 0.5674 1.7296 0.0288 0.0149 -0.0110
Li1 0.00164 0.00774 0.01543
Li2 -0.01077 -0.01854 -0.02107
Li3 0.00909 0.01151 -0.02784
Li4 -0.00873 -0.02982 -0.03597
Li5 0.02112 0.02501 0.00953
Li6 -0.00981 0.00846 -0.01174
Li7 0.01454 -0.00320 0.00700
Li8 -0.01795 -0.01861 0.01293
O1 0.04051 0.00708 -0.10029
O2 0.00679 -0.01727 0.10163
O3 0.01897 -0.02581 0.00894
F1 0.06544 0.04095 0.11586
F2 0.04751 0.02621 -0.02905
F3 -0.06533 0.03936 -0.07925
F4 -0.02030 -0.06580 0.03937
F5 -0.05502 -0.02213 0.13567
F6 -0.06322 -0.00967 -0.11787
F7 -0.02304 0.07173 0.03353
F8 0.05495 0.00798 0.28165
F9 -0.02004 -0.05674 -0.16794
F10 0.05421 -0.05909 -0.10563
F11 0.06269 -0.03297 -0.14418
F12 -0.02207 -0.05487 0.09482
F13 0.04515 -0.02053 0.17962
F14 -0.07548 0.00034 -0.19166
F15 -0.05682 -0.04822 0.13189
F16 -0.05837 0.04729 0.18680
F17 0.03373 -0.05362 0.10494
F18 0.02262 0.05251 -0.03288
F19 -0.00521 0.00024 0.01737
F20 -0.00791 -0.00387 -0.02156
F21 -0.00843 -0.00411 -0.04177
F22 0.01371 0.01333 0.00243
F23 0.01320 0.03053 0.03211
F24 -0.03010 -0.01929 0.00378
F25 0.03683 0.04315 -0.13960
F26 -0.02517 0.04631 -0.15692
F27 0.04996 -0.00962 0.19818
F28 0.07807 -0.03359 -0.05505
F29 -0.01804 0.06062 -0.13419
F30 0.03436 -0.03903 -0.15258
F31 -0.00674 -0.00836 -0.18852
F32 0.01728 0.06238 0.16636
F33 0.01962 -0.06535 -0.05160
F34 -0.00131 0.05456 -0.05080
F35 -0.06085 0.05195 0.16790
F36 -0.03162 0.05756 0.11980
Na1 -0.03676 -0.01194 -0.00031
Na2 0.01675 -0.00383 0.01317
Na3 0.00512 -0.00180 0.01529
Na4 0.00884 0.02034 0.00888
Na5 0.02328 -0.01220 -0.03997
Na6 -0.00103 0.01055 0.01140
Na7 -0.01188 0.00136 -0.00350
Si1 0.01347 -0.00008 -0.01209
Si2 0.01946 -0.01905 -0.04708
Si3 0.03021 0.00293 0.01543
Si4 -0.03916 -0.01985 -0.02292
Si5 -0.00330 -0.03656 -0.03049
Si6 -0.06299 0.01964 -0.06694
K1 0.00589 -0.00373 0.01062
K2 -0.01817 -0.00138 0.01767
K3 -0.00957 0.00890 0.02122

strain zz -1%
b1 4×3×3 0.98486312 204.62024953 205.60511265
b2 4×3×3 0.43289906 209.25454846 209.68744752
b3 4×3×3 0.65419637 203.28299851 203.93719488
stress -0.5947 -0.5951 -1.8264 -0.0340 -0.0174 0.0129
Li1 -0.00193 -0.00282 -0.01799
Li2 0.01136 0.02077 0.02117
Li3 -0.00979 -0.00950 0.03364
Li4 0.00982 0.03113 0.04269
Li5 -0.02212 -0.02498 -0.01103
Li6 0.00885 -0.00598 0.01526
Li7 -0.01574 0.00262 -0.00506
Li8 0.02188 0.01956 -0.01749
O1 -0.04504 -0.00948 0.10629
O2 -0.00894 0.01489 -0.10203
O3 -0.01919 0.02494 -0.00858
F1 -0.06669 -0.04226 -0.11756
F2 -0.04638 -0.02484 0.03066
F3 0.06613 -0.03935 0.07971
F4 0.02047 0.06759 -0.04249
F5 0.05717 0.02542 -0.14127
F6 0.06585 0.01097 0.12130
F7 0.02323 -0.07116 -0.02950
F8 -0.06126 -0.00975 -0.30606
F9 0.02127 0.06282 0.17737
F10 -0.05524 0.06189 0.10801
F11 -0.06649 0.03349 0.15030
F12 0.02308 0.05739 -0.09517
F13 -0.05102 0.02331 -0.19304
F14 0.08030 -0.00181 0.20367
F15 0.06058 0.05012 -0.13755
F16 0.06231 -0.04970 -0.19266
F17 -0.03560 0.05633 -0.10704
F18 -0.02160 -0.05282 0.03280
F19 0.00104 0.00077 -0.01781
F20 0.01269 -0.00012 0.02057
F21 0.01177 0.00070 0.04444
F22 -0.01464 -0.01482 -0.00568
F23 -0.01214 -0.03128 -0.03232
F24 0.03173 0.02021 -0.00711
F25 -0.04185 -0.04542 0.14553
F26 0.02900 -0.05047 0.16618
F27 -0.05639 0.00944 -0.21076
F28 -0.07933 0.03536 0.05590
F29 0.01813 -0.06450 0.13786
F30 -0.03842 0.04332 0.16021
F31 0.00784 0.01128 0.20791
F32 -0.01912 -0.06824 -0.17531
F33 -0.01987 0.06283 0.05393
F34 0.00134 -0.05774 0.04924
F35 0.06619 -0.05590 -0.17325
F36 0.03121 -0.05816 -0.12477
Na1 0.03945 0.01174 -0.00160
Na2 -0.01881 0.00304 -0.01291
Na3 -0.00541 0.00160 -0.01431
Na4 -0.01015 -0.02336 -0.01151
Na5 -0.02571 0.01368 0.04377
Na6 0.00096 -0.01221 -0.01235
Na7 0.01242 -0.00165 0.00278
Si1 -0.01279 0.00478 0.01457
Si2 -0.02130 0.01893 0.04098
Si3 -0.02889 -0.00656 -0.01436
Si4 0.04231 0.01811 0.02559
Si5 0.00306 0.03851 0.03010
Si6 0.06502 -0.02120 0.07316
K1 -0.00572 0.00514 -0.01243
K2 0.02028 0.00386 -0.02099
K3 0.01066 -0.01050 -0.02359

strain yz +2%
b1 4×3×3 0.98579735 204.62024953 205.60604688
b2 4×3×3 0.43341032 209.25454846 209.68795878
b3 4×3×3 0.65472078 203.28299851 203.93771929
stress 0.0103 -0.0442 0.0289 1.2927 -0.0054 -0.0164
Li1 0.04682 -0.01631 0.01958
Li2 -0.00681 -0.01235 -0.04497
Li3 0.03424 0.07277 0.00414
Li4 -0.00908 0.03596 -0.05908
Li5 -0.01634 -0.01244 0.04989
Li6 -0.04726 -0.00149 0.00415
Li7 -0.06369 -0.00376 -0.00579
Li8 -0.00045 -0.07402 -0.02219
O1 -0.02776 -0.05798 -0.02219
O2 -0.06323 0.07836 -0.03507
O3 -0.03397 -0.03395 -0.07234
F1 -0.01110 0.08605 0.07762
F2 0.00227 -0.01202 0.06489
F3 0.02045 -0.06158 0.08484
F4 0.01212 0.03827 -0.14732
F5 -0.00138 0.09455 -0.05963
F6 0.01256 -0.08110 -0.00484
F7 -0.01519 0.06361 0.16787
F8 0.01004 0.14683 0.03343
F9 -0.01517 -0.12784 -0.12111
F10 0.03600 -0.11089 -0.14030
F11 0.05171 -0.09336 -0.07406
F12 0.00862 0.11187 -0.13701
F13 -0.00448 0.12032 -0.04437
F14 0.00949 -0.11295 0.00417
F15 0.04961 0.13898 -0.11570
F16 -0.03968 0.13187 0.10011
F17 0.00368 0.11473 -0.15387
F18 -0.03146 -0.07474 0.12988
F19 0.05694 0.04095 0.00600
F20 -0.05302 -0.02714 -0.00322
F21 0.04617 0.00481 -0.01216
F22 0.03694 -0.04792 0.03082
F23 0.01623 0.05797 0.05431
F24 0.01143 -0.03536 -0.03540
F25 -0.00988 -0.09779 0.09447
F26 -0.00658 -0.13587 0.10133
F27 -0.00645 0.09488 -0.03332
F28 0.00026 -0.04618 -0.05613
F29 0.00600 -0.16879 0.15951
F30 0.00661 -0.09928 -0.05846
F31 -0.00792 -0.10728 -0.03346
F32 0.00207 0.15988 0.11767
F33 0.01551 -0.05512 -0.13286
F34 0.00572 -0.14864 0.16313
F35 -0.04560 0.12084 0.10655
F36 -0.01468 0.10985 0.13341
Na1 -0.02317 -0.04708 -0.03708
Na2 0.00779 -0.07313 -0.00336
Na3 -0.01496 -0.01717 -0.01620
Na4 -0.02455 0.00657 0.05340
Na5 0.01438 0.01362 -0.01857
Na6 0.00589 0.00108 0.02593
Na7 0.01653 -0.03689 0.00991
Si1 0.07394 0.10214 0.03838
Si2 0.01586 0.01441 -0.10017
Si3 -0.02457 -0.05841 0.05930
Si4 -0.04054 -0.03017 0.01382
Si5 0.04974 0.07870 -0.10362
Si6 -0.00692 0.06082 -0.01122
K1 -0.01816 -0.02288 -0.01764
K2 -0.01459 0.03513 0.00660
K3 0.01287 0.00604 0.01758

strain yz -2%
b1 4×3×3 0.98513811 204.62024953 205.60538764
b2 4×3×3 0.43310525 209.25454846 209.68765371
b3 4×3×3 0.65389461 203.28299851 203.93689312
stress -0.0322 -0.0237 -0.0967 -1.2909 0.0086 0.0161
Li1 -0.04748 0.01893 -0.01714
Li2 0.00899 0.01559 0.04427
Li3 -0.03555 -0.06878 -0.00583
Li4 0.00840 -0.03260 0.06202
Li5 0.01306 0.01006 -0.04848
Li6 0.04517 0.00311 -0.00134
Li7 0.06318 0.00491 0.00847
Li8 0.00439 0.07659 0.02446
O1 0.02437 0.05980 0.02012
O2 0.05686 -0.07358 0.03177
O3 0.03819 0.03823 0.07782
F1 0.00870 -0.09163 -0.08483
F2 -0.00252 0.01000 -0.06000
F3 -0.01765 0.05481 -0.08195
F4 -0.00859 -0.03326 0.14341
F5 0.00622 -0.09152 0.06029
F6 -0.01227 0.07598 0.00994
F7 0.01757 -0.07065 -0.17055
F8 -0.01028 -0.14535 -0.04020
F9 0.01770 0.14267 0.13641
F10 -0.04351 0.12125 0.14654
F11 -0.05542 0.09721 0.08147
F12 -0.00858 -0.10161 0.12640
F13 0.00460 -0.11585 0.03757
F14 -0.00796 0.11605 0.00004
F15 -0.04393 -0.12897 0.10493
F16 0.04448 -0.13303 -0.10555
F17 -0.00738 -0.10203 0.14114
F18 0.02873 0.06892 -0.12753
F19 -0.05716 -0.04056 -0.00873
F20 0.05359 0.02533 0.00464
F21 -0.04477 -0.00587 0.01158
F22 -0.03676 0.04374 -0.03270
F23 -0.01507 -0.06226 -0.05875
F24 -0.00730 0.03839 0.03340
F25 0.00460 0.08785 -0.08658
F26 0.00817 0.12732 -0.09085
F27 0.00415 -0.09687 0.03239
F28 0.00042 0.04299 0.05671
F29 -0.00460 0.15265 -0.14378
F30 -0.01111 0.10470 0.06890
F31 0.00570 0.10838 0.03824
F32 -0.00619 -0.17726 -0.13412
F33 -0.01632 0.05940 0.13800
F34 -0.00519 0.13188 -0.14604
F35 0.04968 -0.12919 -0.11609
F36 0.02001 -0.11873 -0.14002
Na1 0.02495 0.04797 0.04140
Na2 -0.00862 0.07195 0.00770
Na3 0.01438 0.01633 0.01605
Na4 0.02355 -0.01084 -0.05635
Na5 -0.01696 -0.01442 0.01734
Na6 -0.00241 -0.00195 -0.02553
Na7 -0.01530 0.03941 -0.00837
Si1 -0.07434 -0.09479 -0.04008
Si2 -0.01897 -0.01264 0.09039
Si3 0.02733 0.06034 -0.05614
Si4 0.04154 0.03405 -0.01853
Si5 -0.05203 -0.07536 0.09807
Si6 0.00529 -0.05976 0.00959
K1 0.01752 0.02277 0.01885
K2 0.01604 -0.03355 -0.01239
K3 -0.01347 -0.00669 -0.02187

strain xz +2%
b1 4×3×3 0.98463884 204.62024953 205.60488837
b2 4×3×3 0.43373315 209.25454846 209.68828161
b3 4×3×3 0.65510726 203.28299851 203.93810577
stress -0.0536 -0.0279 -0.0039 -0.0087 1.3392 0.0257
Li1 0.01488 0.04715 -0.00206
Li2 -0.01387 -0.01230 -0.03160
Li3 0.02083 0.03547 0.00673
Li4 0.05418 -0.02337 -0.03249
Li5 0.00230 -0.00519 0.04686
Li6 0.00622 -0.04095 -0.00586
Li7 0.03262 -0.07086 0.03001
Li8 -0.03199 0.00150 -0.04948
O1 -0.15229 -0.03569 0.08599
O2 0.16987 -0.05609 -0.00085
O3 0.06232 -0.01924 0.04158
F1 0.07773 -0.01058 0.13656
F2 -0.03606 0.01212 0.11381
F3 -0.06664 0.01275 -0.14635
F4 0.02765 0.02291 -0.05207
F5 0.09806 -0.00246 -0.13098
F6 -0.09062 0.01151 -0.14420
F7 0.05403 -0.02616 -0.04891
F8 0.16595 0.00067 0.10445
F9 -0.12418 -0.02657 -0.06192
F10 -0.13752 0.03395 0.11513
F11 -0.14542 0.05488 0.14563
F12 0.04009 0.01631 -0.05540
F13 0.15067 -0.00527 0.12493
F14 -0.15900 0.01413 -0.14824
F15 0.17398 0.04788 -0.12192
F16 0.19815 -0.05884 -0.14686
F17 0.10901 0.00620 0.06585
F18 -0.03862 -0.04122 0.06292
F19 -0.05461 0.05418 -0.00104
F20 0.00760 -0.05027 -0.01718
F21 -0.02886 0.03540 -0.02272
F22 -0.05182 0.04575 0.01729
F23 -0.04421 0.01788 0.04746
F24 0.00426 0.00938 -0.05820
F25 -0.12065 -0.01479 0.08627
F26 -0.12560 0.00931 -0.07830
F27 0.11635 0.00085 0.11427
F28 -0.05903 -0.00468 0.16068
F29 -0.09684 -0.00566 -0.04098
F30 -0.12211 0.00911 0.08540
F31 -0.16403 -0.00098 -0.00501
F32 0.11940 0.01469 0.04362
F33 -0.03714 0.03091 0.05677
F34 -0.06505 0.00038 0.00790
F35 0.15656 -0.04929 -0.16525
F36 0.07459 0.00615 -0.06324
Na1 0.04967 -0.02733 -0.07675
Na2 0.04207 0.01849 0.04339
Na3 0.03092 -0.01229 0.01284
Na4 -0.02246 -0.03600 0.02847
Na5 -0.01787 0.01273 0.04496
Na6 0.03256 0.00118 -0.00109
Na7 -0.02387 0.02357 -0.00841
Si1 0.09286 0.06134 0.10414
Si2 -0.20836 0.02143 0.02025
Si3 -0.07005 -0.00985 0.02677
Si4 -0.02675 -0.06660 -0.04415
Si5 0.15830 0.04451 -0.08944
Si6 -0.03555 -0.01077 -0.06215
K1 0.00199 -0.02051 -0.00244
K2 0.01035 -0.01784 -0.03320
K3 0.01487 0.02694 -0.03221

strain xz -2%
b1 4×3×3 0.98626032 204.62024953 205.60650985
b2 4×3×3 0.43272889 209.25454846 209.68727735
b3 4×3×3 0.65343968 203.28299851 203.93643819
stress -0.0227 0.0006 -0.0685 0.0056 -1.3483 -0.0220
Li1 -0.01585 -0.04509 0.00070
Li2 0.01336 0.01446 0.03085
Li3 -0.01990 -0.03330 -0.00900
Li4 -0.05131 0.02396 0.03161
Li5 -0.00316 0.00476 -0.04726
Li6 -0.00575 0.04068 0.00639
Li7 -0.03518 0.07137 -0.03147
Li8 0.03412 -0.00378 0.04735
O1 0.13584 0.02955 -0.06865
O2 -0.17308 0.05508 -0.00721
O3 -0.07151 0.02223 -0.04544
F1 -0.08761 0.00813 -0.14464
F2 0.02851 -0.01153 -0.11458
F3 0.07512 -0.01404 0.15409
F4 -0.02724 -0.02194 0.05267
F5 -0.08308 0.00640 0.11920
F6 0.10545 -0.01185 0.15728
F7 -0.04910 0.02525 0.04934
F8 -0.16962 -0.00272 -0.11351
F9 0.12716 0.02917 0.06654
F10 0.12988 -0.02839 -0.11281
F11 0.13418 -0.04991 -0.13460
F12 -0.04079 -0.01365 0.05760
F13 -0.16335 0.00809 -0.13697
F14 0.17776 -0.01515 0.16812
F15 -0.16415 -0.04069 0.11213
F16 -0.18659 0.05161 0.13227
F17 -0.11343 -0.00598 -0.07105
F18 0.03772 0.04192 -0.06381
F19 0.05188 -0.05376 0.01017
F20 -0.00572 0.04713 0.01674
F21 0.03302 -0.03687 0.02819
F22 0.04791 -0.04587 -0.01909
F23 0.04415 -0.01801 -0.04322
F24 -0.00220 -0.00808 0.05460
F25 0.11329 0.00928 -0.07910
F26 0.13505 -0.01278 0.08762
F27 -0.12825 0.00193 -0.12960
F28 0.04852 0.00959 -0.16174
F29 0.09878 0.00555 0.04568
F30 0.11515 -0.00464 -0.07640
F31 0.16792 0.00294 0.01019
F32 -0.12565 -0.01713 -0.04986
F33 0.03297 -0.03124 -0.05485
F34 0.06670 -0.00126 -0.00174
F35 -0.14727 0.04166 0.15253
F36 -0.06965 -0.00653 0.06300
Na1 -0.04613 0.02762 0.07178
Na2 -0.04380 -0.01895 -0.04873
Na3 -0.03231 0.01238 -0.01385
Na4 0.02240 0.03140 -0.02451
Na5 0.01733 -0.01278 -0.04426
Na6 -0.03209 -0.00498 -0.00401
Na7 0.02678 -0.02436 0.01092
Si1 -0.09030 -0.05982 -0.10667
Si2 0.20784 -0.01974 -0.01347
Si3 0.06979 0.00348 -0.02264
Si4 0.03205 0.06338 0.04515
Si5 -0.15644 -0.03869 0.07903
Si6 0.03523 0.00931 0.06869
K1 -0.00570 0.02154 0.00048
K2 -0.00948 0.02185 0.03404
K3 -0.01026 -0.02818 0.02974

strain xy +2%
b1 4×3×3 0.98469593 204.62024953 205.60494546
b2 4×3×3 0.43295587 209.25454846 209.68750433
b3 4×3×3 0.65483001 203.28299851 203.93782852
stress -0.0125 0.0098 -0.0371 -0.0142 0.0261 1.3109
Li1 0.05804 -0.00675 0.05534
Li2 0.00058 -0.03435 -0.01192
Li3 0.00507 0.00321 0.02155
Li4 0.00183 0.05132 -0.01244
Li5 0.01066 0.07866 -0.01710
Li6 0.04894 0.03437 -0.04335
Li7 -0.00070 -0.01827 -0.07835
Li8 0.03259 0.01126 -0.01069
O1 -0.11469 -0.06640 -0.01556
O2 -0.03314 0.00439 -0.04462
O3 -0.09243 -0.03163 -0.03207
F1 0.06541 0.14247 -0.01099
F2 0.09940 0.11053 0.01164
F3 0.13891 -0.15586 0.01687
F4 -0.16278 -0.04236 0.01671
F5 -0.03236 -0.13147 -0.01133
F6 -0.01629 -0.14011 0.00957
F7 0.16061 -0.08107 -0.03232
F8 0.02463 0.04608 0.01591
F9 -0.09991 -0.05390 -0.02599
F10 -0.14229 0.12063 0.04295
F11 -0.08074 0.11416 0.04431
F12 -0.14847 -0.05758 -0.00153
F13 -0.04083 0.07147 -0.01381
F14 -0.00189 -0.11983 0.01207
F15 -0.09881 -0.10682 0.04219
F16 0.12467 -0.12329 -0.05526
F17 -0.10019 0.04536 0.00403
F18 0.15090 0.12135 -0.03834
F19 0.00997 -0.02875 0.05922
F20 -0.02169 0.04885 -0.05390
F21 -0.06379 0.01306 0.05077
F22 0.00173 -0.02547 0.04008
F23 0.00027 0.02711 0.01792
F24 -0.02057 -0.06497 0.01251
F25 0.06528 0.07992 -0.00764
F26 0.04471 -0.05015 0.00429
F27 -0.04508 0.07769 -0.01359
F28 -0.09486 0.12201 -0.00689
F29 0.11409 -0.02234 -0.00052
F30 -0.07041 0.08518 0.02086
F31 0.00120 -0.01943 -0.01321
F32 0.08168 -0.02035 0.01195
F33 -0.16908 0.10103 0.01377
F34 0.13260 0.02031 0.02209
F35 0.10181 -0.12034 -0.04282
F36 0.13327 -0.09105 -0.02107
Na1 -0.00534 -0.01551 -0.02417
Na2 0.00684 0.03125 0.01105
Na3 -0.02924 -0.01080 -0.01792
Na4 -0.00812 0.02282 -0.02372
Na5 -0.03002 0.03080 0.01194
Na6 0.00051 -0.05074 0.00061
Na7 0.02346 -0.00352 0.00335
Si1 0.11645 0.04463 0.07589
Si2 -0.09668 0.04723 0.01885
Si3 0.06740 -0.07678 -0.00639
Si4 0.12665 0.09241 -0.03911
Si5 -0.07551 -0.03694 0.06489
Si6 -0.04940 -0.00848 -0.00960
K1 0.02980 -0.01799 -0.01543
K2 0.01042 -0.00195 -0.01015
K3 -0.04525 0.03571 0.02862

strain xy -2%
b1 4×3×3 0.98624935 204.62024953 205.60649888
b2 4×3×3 0.43350082 209.25454846 209.68804927
b3 4×3×3 0.65372325 203.28299851 203.93672176
stress -0.0433 -0.0824 0.0109 0.0184 -0.0212 -1.3124
Li1 -0.06161 0.00750 -0.05461
Li2 -0.00093 0.03424 0.01087
Li3 -0.00429 -0.00036 -0.02539
Li4 -0.00470 -0.05398 0.01243
Li5 -0.01390 -0.07512 0.01808
Li6 -0.05256 -0.03461 0.04332
Li7 0.00296 0.01720 0.07744
Li8 -0.03386 -0.01370 0.00868
O1 0.13109 0.08509 0.01664
O2 0.02518 0.00033 0.03652
O3 0.10193 0.03875 0.04007
F1 -0.07326 -0.14933 0.00769
F2 -0.11455 -0.12377 -0.00688
F3 -0.12449 0.14279 -0.01211
F4 0.16775 0.05749 -0.01771
F5 0.03653 0.13353 0.00833
F6 0.02205 0.14401 -0.00858
F7 -0.15222 0.07225 0.03321
F8 -0.02512 -0.04746 -0.01453
F9 0.10213 0.06019 0.02640
F10 0.13053 -0.11016 -0.03894
F11 0.07568 -0.10688 -0.04138
F12 0.15206 0.06523 0.00051
F13 0.03781 -0.06826 0.01252
F14 0.00347 0.11660 -0.00968
F15 0.10716 0.11560 -0.04969
F16 -0.12266 0.12120 0.05208
F17 0.09941 -0.04176 -0.00629
F18 -0.15490 -0.13392 0.04040
F19 -0.00987 0.02942 -0.05737
F20 0.01997 -0.04917 0.05218
F21 0.06241 -0.01183 -0.05069
F22 -0.00107 0.02409 -0.03907
F23 0.00177 -0.02613 -0.01565
F24 0.02465 0.06425 -0.01206
F25 -0.06961 -0.08704 0.01133
F26 -0.04039 0.04703 -0.00194
F27 0.04390 -0.07269 0.01584
F28 0.08375 -0.11823 0.01211
F29 -0.11419 0.01663 0.00040
F30 0.06732 -0.08415 -0.01832
F31 -0.00360 0.01763 0.01018
F32 -0.08202 0.01628 -0.01450
F33 0.16498 -0.09405 -0.01377
F34 -0.13658 -0.02530 -0.01867
F35 -0.09752 0.11144 0.04025
F36 -0.12850 0.08135 0.02002
Na1 0.00518 0.01561 0.02435
Na2 -0.00503 -0.03380 -0.00937
Na3 0.02808 0.01432 0.01665
Na4 0.01151 -0.02036 0.02270
Na5 0.03044 -0.03026 -0.01367
Na6 0.00562 0.05095 -0.00055
Na7 -0.02066 0.00401 -0.00171
Si1 -0.11751 -0.04937 -0.08217
Si2 0.09112 -0.04817 -0.01990
Si3 -0.06273 0.07232 0.01283
Si4 -0.13436 -0.10238 0.03814
Si5 0.07718 0.04159 -0.07253
Si6 0.04600 0.00716 0.00863
K1 -0.02841 0.01441 0.01894
K2 -0.00953 0.00491 0.00888
K3 0.04085 -0.03320 -0.03091
```

A change of one cycle is a polarisation of one electron's charge times that vector over the volume. For the strain yy the phases change by -0.00101, 0.00048, -0.00019 over 2%. Multiplying by the unstrained vectors, dividing by 738.40 Å³ and by the strain, and taking 1 e/Å² as 16.022 C/m² gives -0.009, 0.006, -0.002 C/m² along x, y and z. Here and below a 3×6 matrix has the polarisation along x, y and z as rows and the strains xx, yy, zz, yz, xz and xy as columns. With the atoms held, and averaged over the symmetry, the piezoelectric tensor e in C/m² is:

```
 0.005  -0.009   0.009   0.002  -0.008  -0.006
-0.002   0.006   0.007  -0.001   0.001  -0.006
-0.008  -0.002   0.002   0.004   0.008   0.006
```

Real atoms don't stay put. The strain's forces on them, Λ, shift them by Φ⁻¹Λ, where Φ is the force constants, and the Born charges turn those shifts into a polarisation. The shifts, in Å for a strain of 1, are the following for one atom of each site, along x, y and z:

| Site | xx | yy | zz | yz | xz | xy |
| --- | --- | --- | --- | --- | --- | --- |
| Li1 | 1.37 1.27 1.05 | 0.98 0.51 -0.50 | 0.04 -0.36 0.43 | 0.42 0.57 0.85 | 0.11 0.64 0.40 | 0.23 0.74 0.09 |
| Li2 | 0.88 -0.70 -1.54 | -0.22 1.14 -0.86 | 0.66 -1.16 -1.11 | -0.26 0.09 -0.31 | -0.51 -0.43 -0.55 | 0.09 0.44 -0.30 |
| Li3 | 2.47 -2.62 0.89 | -2.54 0.97 0.33 | -1.09 0.42 -0.45 | 1.05 0.01 -0.33 | -0.06 -0.09 -0.49 | 0.27 -0.53 0.54 |
| Li4 | 0.15 0.67 -0.48 | 0.13 -0.20 -0.48 | -0.54 -1.04 -0.97 | 0.09 0.50 -0.33 | 0.43 0.68 0.40 | -0.33 -0.17 0.25 |
| Li5 | -0.69 -0.07 0.75 | 1.17 0.85 -1.24 | 0.19 -0.25 -0.70 | -0.52 0.23 0.59 | -0.23 -0.69 1.06 | 0.17 1.73 -0.24 |
| Li6 | 1.28 -0.19 -0.55 | 0.06 -0.69 0.11 | 0.10 0.43 -1.51 | -0.84 -0.27 -0.19 | -0.89 -0.50 -0.39 | 0.48 -0.26 -0.07 |
| Li7 | 0.49 -0.25 -1.87 | -0.40 0.08 -1.44 | 0.17 -0.01 -0.99 | -0.91 -0.87 -0.60 | -0.49 -1.27 0.69 | -0.34 0.04 -1.65 |
| Li8 | 1.01 -0.21 0.73 | 0.08 1.48 -0.27 | 0.68 -0.22 1.72 | -0.20 -0.13 0.51 | -0.80 -0.73 0.40 | -0.10 1.02 -0.09 |
| O1 | 0.17 -0.14 0.08 | 0.41 -0.46 -0.13 | 1.07 -0.20 -0.65 | 0.43 -0.29 -0.06 | 0.52 0.52 0.35 | -0.53 -0.14 -0.14 |
| O2 | -1.06 -0.69 0.77 | 0.13 0.61 0.59 | 0.63 0.64 1.24 | -0.64 0.94 0.66 | -0.26 -0.10 0.34 | 0.55 -0.37 -0.50 |
| O3 | 0.18 -0.40 0.20 | -0.92 0.32 0.48 | -0.69 -0.34 0.99 | 0.79 -0.40 -0.47 | 0.39 -0.16 0.22 | 0.02 -0.39 0.56 |
| F1 | 0.72 1.17 0.88 | 0.28 -0.43 0.77 | -0.24 0.66 0.82 | -0.52 0.87 1.70 | 0.77 0.10 1.39 | 0.69 1.49 -0.45 |
| F2 | 2.11 -0.08 -0.74 | -0.07 1.57 -0.64 | 0.61 0.14 -0.22 | 0.44 -0.61 0.12 | 0.35 0.30 1.27 | -0.40 1.66 -0.31 |
| F3 | -1.67 1.19 -0.99 | -1.53 -0.69 0.23 | -0.30 -0.78 0.21 | -0.42 0.11 -0.18 | -0.24 -0.15 -2.35 | 0.30 -2.48 1.06 |
| F4 | 0.44 -0.47 -2.12 | -0.02 -1.61 -0.25 | -0.43 -0.12 -0.24 | -0.77 0.84 -1.74 | -0.58 -0.26 1.96 | 0.02 0.40 0.32 |
| F5 | -1.10 0.36 1.16 | 1.41 -1.12 1.39 | -0.47 0.06 -0.95 | 0.13 0.60 -0.87 | -0.03 -0.07 -2.90 | -0.15 -0.96 0.70 |
| F6 | -1.66 0.55 -1.02 | -0.24 0.57 -0.75 | -0.54 0.49 -0.77 | 0.58 -1.12 -0.29 | -0.53 0.32 -1.08 | 0.12 -0.64 0.15 |
| F7 | -1.19 0.29 0.26 | 1.37 0.35 1.08 | -0.25 -0.09 -1.50 | -0.09 0.31 -0.14 | 0.43 0.15 -1.01 | 0.30 -0.68 -0.03 |
| F8 | 1.17 -1.71 -0.56 | 0.27 -0.62 0.10 | 0.60 -1.66 1.80 | -0.28 0.97 -0.36 | 0.12 0.16 1.52 | 0.95 1.92 -0.85 |
| F9 | -2.64 -0.63 1.14 | 1.24 -0.60 -0.52 | 1.77 0.72 -1.46 | -0.37 -0.42 0.24 | -1.56 -1.48 0.26 | -0.02 -1.26 -0.27 |
| F10 | 2.14 -0.41 0.17 | 0.66 -0.73 0.28 | 0.94 0.31 -1.30 | 0.35 -0.94 -0.28 | -0.14 0.24 1.57 | -0.88 1.59 -0.63 |
| F11 | 2.03 0.43 1.48 | -0.54 -1.15 0.60 | -0.79 0.40 -0.63 | 0.92 -0.13 1.00 | 0.19 0.14 1.22 | 0.01 0.64 0.14 |
| F12 | -0.93 -0.22 -1.44 | -1.07 -1.40 -0.42 | -1.01 -0.17 0.39 | 0.80 -0.34 -1.14 | -0.13 0.39 -0.31 | -0.95 -0.79 0.19 |
| F13 | 1.85 1.06 -0.01 | 0.28 1.19 -0.07 | 0.61 0.22 0.86 | 0.67 0.30 0.01 | 0.89 0.73 1.47 | -0.16 1.03 -0.42 |
| F14 | -2.04 -0.30 1.00 | -0.05 -0.56 1.44 | 1.16 -0.35 -3.27 | 0.50 -0.90 -0.70 | 0.82 0.80 -2.63 | -0.90 -1.34 0.62 |
| F15 | -3.58 2.99 0.98 | -0.05 -3.40 -0.82 | 0.37 -1.75 0.33 | -0.91 1.61 0.13 | 0.01 1.46 -0.21 | 0.93 -3.30 -0.02 |
| F16 | -1.63 -0.41 -0.19 | -1.09 0.03 -0.08 | -0.75 -0.46 1.63 | 0.87 0.07 -0.12 | 0.74 0.63 -1.06 | 0.41 -1.08 0.43 |
| F17 | 0.68 0.58 0.88 | -1.22 -1.35 0.46 | 0.44 0.32 1.36 | 0.07 0.53 0.13 | 1.04 0.11 1.10 | 0.03 1.00 0.31 |
| F18 | 0.69 0.14 0.82 | -0.35 1.38 0.58 | 1.00 -0.25 1.27 | -0.56 0.54 0.56 | -0.48 -0.74 1.03 | 0.52 0.95 -1.36 |
| F19 | -1.56 -0.64 -0.49 | 0.02 1.71 -1.00 | -0.13 0.21 -0.54 | -0.54 0.90 0.51 | -0.49 -0.82 0.00 | -0.26 1.11 -0.33 |
| F20 | 1.45 0.15 -0.09 | 1.78 0.07 -0.98 | 0.39 -0.77 -1.14 | -0.55 -0.23 0.15 | -0.31 -0.24 0.48 | 0.03 1.34 -0.38 |
| F21 | 1.45 -0.52 -0.62 | -0.17 -1.14 -0.37 | 0.25 0.25 -1.90 | -0.30 -0.39 -0.76 | -0.51 -0.09 -0.11 | -0.50 -0.42 0.15 |
| F22 | 0.28 -0.54 -2.21 | 0.00 0.57 -0.61 | 0.65 -0.04 -0.41 | 0.01 -0.13 0.31 | -0.71 0.32 -0.06 | 0.02 -0.54 0.23 |
| F23 | 1.86 -0.10 0.07 | 0.35 0.94 0.78 | 0.81 -0.28 2.00 | 0.38 0.66 0.60 | -0.52 -0.52 0.43 | -0.15 0.78 0.35 |
| F24 | -0.03 -0.66 0.73 | 0.03 -0.84 -0.12 | -0.30 0.03 -1.08 | -0.25 -0.02 -0.27 | -0.17 -0.16 -0.90 | 0.02 -1.00 0.32 |
| F25 | 0.14 -1.46 -0.41 | -1.05 2.76 1.68 | 0.12 1.59 1.17 | -0.14 -0.32 0.68 | -0.62 -1.63 -1.70 | 0.03 -0.18 0.18 |
| F26 | 0.26 -0.60 -0.32 | 0.37 0.37 -0.81 | 0.47 0.79 -1.00 | 0.28 -1.08 0.65 | -0.13 0.49 0.43 | -0.76 0.52 0.11 |
| F27 | 1.01 0.84 0.18 | 1.79 -1.30 0.04 | -0.82 0.06 1.10 | 0.05 1.03 -0.40 | 0.02 -0.14 -0.02 | -0.11 0.20 0.06 |
| F28 | 1.69 0.35 -2.03 | -0.12 0.14 -0.71 | 0.17 -0.62 -0.78 | -0.74 0.30 -0.98 | -0.88 -0.91 2.48 | -0.08 1.33 -0.92 |
| F29 | -0.02 -0.10 -0.19 | 0.88 1.35 0.44 | -1.19 0.01 -0.20 | 0.33 -0.51 1.02 | -0.14 -0.13 0.64 | 0.76 0.08 -0.52 |
| F30 | 0.67 1.39 -0.85 | -0.38 -0.98 0.26 | -0.67 -0.06 -0.92 | 0.73 -0.95 -0.87 | -0.73 -0.38 0.20 | -0.17 -0.08 0.32 |
| F31 | -0.48 1.38 -0.60 | -0.34 0.26 0.18 | 0.22 0.82 -0.89 | -0.86 0.80 -0.30 | -1.35 -1.09 1.26 | -0.14 -0.06 -0.41 |
| F32 | -0.10 0.79 -0.58 | -3.22 0.51 1.46 | -1.33 -0.54 2.77 | -1.02 1.65 0.35 | 0.87 0.78 -1.96 | 0.70 -1.74 0.59 |
| F33 | -0.10 0.06 0.97 | 0.41 -2.13 0.43 | 0.45 -0.18 -0.72 | 0.47 -0.01 -0.86 | 0.45 0.38 -1.06 | -1.03 -0.38 0.35 |
| F34 | -0.31 0.68 0.35 | 0.12 1.14 0.03 | -0.35 0.06 0.25 | 0.54 -1.05 -0.03 | -0.07 -0.07 -0.55 | 1.20 -0.32 0.66 |
| F35 | -1.29 0.28 -0.07 | 0.29 1.44 0.57 | -0.13 0.18 2.17 | -0.69 0.17 0.60 | 0.86 -0.06 0.24 | 0.79 0.42 -0.07 |
| F36 | 0.17 0.34 -0.79 | -0.30 1.73 -0.96 | 0.37 -0.05 0.91 | 0.86 0.00 0.90 | 0.75 0.52 0.35 | 0.09 0.21 0.29 |
| Na1 | 1.98 -1.24 3.10 | -0.49 2.36 -2.41 | -1.08 0.58 -1.15 | 0.21 -2.06 1.93 | -0.01 1.45 -1.18 | 0.10 0.08 -0.01 |
| Na2 | -1.06 -0.74 0.80 | 0.90 -0.80 -1.33 | 1.01 0.77 -1.05 | -0.05 -1.88 -1.43 | 1.07 1.34 0.02 | -1.09 -0.32 0.53 |
| Na3 | 1.72 -1.36 1.53 | -0.82 -1.21 0.66 | -0.10 -0.62 3.63 | -0.27 -0.79 0.22 | 1.49 -0.86 -0.58 | -1.25 -0.36 0.24 |
| Na4 | -1.51 0.08 0.10 | 2.17 -2.05 0.98 | 0.31 0.92 -0.79 | -0.58 0.33 -0.07 | -1.04 -1.08 -1.05 | -0.26 -0.50 0.00 |
| Na5 | -2.06 0.12 -0.90 | 2.26 1.28 -0.82 | 0.45 0.46 -2.26 | 0.41 0.68 -0.16 | -0.99 -0.16 0.97 | -0.31 1.16 -0.47 |
| Na6 | -0.82 0.63 -0.35 | -1.53 -0.33 0.01 | -0.53 1.00 0.40 | -0.13 0.16 -0.24 | 1.21 -0.28 -0.34 | -0.28 -0.43 -0.09 |
| Na7 | -0.34 0.37 -0.82 | 0.64 -0.14 0.05 | -0.45 0.15 -0.60 | 0.50 -1.01 0.77 | -0.34 0.51 -0.20 | 0.54 0.23 0.12 |
| Si1 | 0.35 0.35 0.61 | -0.25 0.00 0.55 | -0.48 0.27 0.76 | 0.19 0.14 0.75 | 0.56 -0.02 0.77 | 0.46 0.47 0.03 |
| Si2 | -0.82 0.21 -0.43 | -0.57 -0.09 0.06 | -0.72 -0.10 0.28 | 0.69 -0.65 -0.52 | -0.01 0.15 -0.46 | 0.04 -0.60 0.36 |
| Si3 | -1.54 0.13 0.21 | -0.68 -0.03 0.30 | 0.17 0.10 0.71 | -0.60 0.58 0.43 | -0.31 -0.23 -0.91 | 0.39 -1.48 0.11 |
| Si4 | 1.16 -0.09 -0.29 | 0.20 0.77 -0.39 | 0.62 0.35 -0.34 | 0.47 -0.49 0.27 | 0.48 0.42 0.83 | -0.42 0.85 -0.16 |
| Si5 | -0.55 0.04 0.79 | 1.02 -0.84 0.68 | 0.23 -0.15 -0.97 | 0.30 0.20 -0.50 | 0.35 0.33 -1.19 | -0.41 -0.50 0.28 |
| Si6 | 0.40 0.01 -0.60 | -0.16 -0.17 0.10 | 0.33 -0.21 0.44 | -0.70 0.80 -0.38 | -0.56 -0.52 1.30 | 0.28 0.63 -0.59 |
| K1 | -0.41 1.21 0.54 | -0.53 -0.01 0.10 | 0.22 -0.62 1.02 | -0.01 -1.27 -0.71 | 0.03 0.16 0.10 | 1.04 -0.91 -0.32 |
| K2 | -3.08 -0.77 0.25 | -0.56 -1.10 1.03 | -1.94 0.36 1.20 | -0.68 1.08 -0.12 | 0.75 0.20 -1.20 | 0.31 -0.51 -0.07 |
| K3 | -0.16 -1.78 0.68 | -0.24 -0.32 0.12 | -0.94 -0.32 1.60 | 0.85 0.70 0.12 | 1.16 1.65 -0.71 | -0.88 0.64 1.03 |

They add this to e, in C/m²:

```
-0.048   0.008  -0.132  -0.008   0.087  -0.038
-0.163   0.029   0.052  -0.116   0.034   0.049
 0.192  -0.133   0.013   0.021  -0.109  -0.015
```

So the whole tensor is:

```
-0.043  -0.002  -0.123  -0.005   0.079  -0.044
-0.165   0.036   0.059  -0.117   0.035   0.043
 0.183  -0.134   0.015   0.025  -0.101  -0.009
```

Its largest entry has a size of 0.18 ± 0.01 C/m². Worked out again, it changes by 0.005 with every frequency raised by 1.22%, as the tests moved the first frozen mode, with its noise added in quadrature. With the field's response in HSE06 instead it is 0.18 C/m², which the error bar leaves out.

The same shifts lower the elastic constants by ΛᵀΦ⁻¹Λ/V, from a mean of 185.3 GPa for C₁₁, C₂₂ and C₃₃ with the atoms held to 65.8. At zero field, in GPa, they are:

```
56.1  28.1  24.4  -1.4   2.3   3.7
28.1  68.5  26.7   3.1   2.6   0.9
24.4  26.7  72.7  -3.2   0.1   0.0
-1.4   3.1  -3.2  19.4   0.5   2.0
 2.3   2.6   0.1   0.5  12.8   1.6
 3.7   0.9   0.0   2.0   1.6  16.1
```

The response to a stress is d = e C⁻¹, in pC/N:

```
-0.37   0.66  -1.84  -0.53   6.54  -3.28
-5.29   2.28   1.42  -7.06   2.91   4.37
 5.85  -4.11  -0.12   2.69  -8.01  -1.21
```

Over all directions, the largest longitudinal coefficient, the charge on two faces for a force across them, is 8.1 ± 1.0 pC/N, along (-0.75, -0.07, 0.66). Worked out again, it changes by 0.93 with every frequency raised by 1.22%, as the tests moved the first frozen mode, with its noise added in quadrature. With the field's response in HSE06 instead it is 8.1 pC/N, which the error bar leaves out. The strained cells' mesh, cutoff and step weren't tested, and aren't in these error bars. In Kelvin's form, which doubles the shear constants, the lowest eigenvalue of the elastic constants is 23.8 GPa.

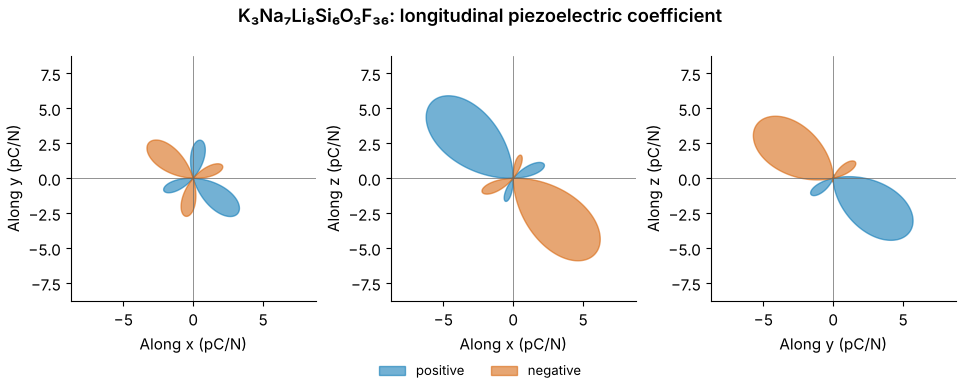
The longitudinal piezoelectric coefficient of ordering F1-1 (P1) in the three Cartesian planes. The distance from the centre is its size along that direction, and the colour its sign. A plane that looks empty has almost none.

#### Polarisation

The point group 1 is polar. A polarisation has a meaning only against a non-polar reference, and the nearest centrosymmetric arrangement that was found in this cell needs an atom to move by 2.77 Å, so none is given.

#### Second harmonics

Third-order perturbation theory in r²SCAN gives the electrons' static second-order susceptibility, half of which is the second-harmonic tensor. In pm/V, with the harmonic's polarisation as rows and the pump's pairs xx, yy, zz, yz, xz and xy as columns, it returned the susceptibility:

```
 0.0877   0.0031  -0.0455   0.0305  -0.0490   0.0067
 0.0067   0.0211   0.0114   0.0076   0.0305   0.0031
-0.0490   0.0076  -0.0110   0.0114  -0.0455   0.0305
```

Halved and averaged over the symmetry, that is:

```
 0.044   0.002  -0.023   0.015  -0.025   0.003
 0.003   0.011   0.006   0.004   0.015   0.002
-0.025   0.004  -0.005   0.006  -0.023   0.015
```

The largest static second-harmonic coefficient is d₁₁ = 0.0439 ± 0.0001 pm/V, and the root mean square for a powder is 0.0305. That error bar is the program's own estimate, and leaves out the cutoff and the relaxation's tolerance, which can matter more. These are the limits at long wavelength. The indices' dispersion, which decides whether the phases can be matched, isn't included.

### Ordering F1-6 (P1)

#### Strained cells

The point group 1 has no inversion centre, so a strain can polarise the crystal. The relaxed cell was strained in each of the six ways, in both senses, with the atoms held at their fractional places. Each cell gave its polarisation as a Berry phase, its stress and its forces, in r²SCAN+rVV10 in our DFT code, on a mesh of 4×3×3 k-points. Shears are engineering strains, and a positive stress is a tension. The phases are along the cell's three vectors, in cycles, and only their changes mean anything. For each cell our DFT code printed the axis, the mesh, and the electronic, ionic and total phases, and returned the stress in GPa, as xx, yy, zz, yz, xz and xy, and the forces in eV/Å:

```
strain xx +1%
b1 4×3×3 -0.69974140 204.25750853 203.55776714
b2 4×3×3 -0.59504341 203.29019882 202.69515541
b3 4×3×3 -0.72867919 207.69692192 206.96824273
stress 1.8643 0.5495 0.5624 0.0120 -0.0002 0.0222
Li1 0.01399 -0.00333 0.00348
Li2 -0.01457 -0.00175 0.01488
Li3 -0.01782 0.00593 0.02866
Li4 0.01156 0.00151 0.02147
Li5 -0.03485 0.00397 0.00322
Li6 -0.00460 0.01934 0.00136
Li7 -0.00917 -0.00546 0.01715
Li8 0.03546 0.00539 -0.00709
O1 -0.03710 -0.03647 -0.04196
O2 -0.03401 -0.00043 0.05384
O3 -0.02551 -0.03856 0.04252
F1 0.21614 0.02731 0.04086
F2 0.19675 0.05000 -0.01243
F3 -0.19720 0.05092 -0.03422
F4 -0.05659 -0.06724 0.01025
F5 -0.16139 -0.02083 0.03917
F6 -0.19111 -0.01653 -0.05251
F7 -0.07017 0.05171 0.02325
F8 0.07959 0.00277 0.06818
F9 -0.04658 -0.04128 -0.03892
F10 0.09433 -0.03590 -0.07359
F11 0.13927 -0.03593 -0.05869
F12 -0.02653 -0.06106 0.00239
F13 0.13594 -0.04580 0.05324
F14 -0.18062 -0.00843 -0.07344
F15 -0.18030 -0.03555 0.06688
F16 -0.16679 0.04381 0.06025
F17 0.02235 -0.03310 0.05686
F18 0.08144 0.05770 -0.01543
F19 -0.00983 0.00514 -0.03083
F20 0.01692 -0.00225 -0.00242
F21 0.00835 -0.01619 -0.01689
F22 -0.02562 -0.00198 -0.02199
F23 0.04750 -0.00274 -0.02772
F24 0.00224 -0.00943 0.00563
F25 0.09490 0.02145 -0.04780
F26 -0.10066 0.02870 -0.04553
F27 0.14881 -0.02318 0.05122
F28 0.22114 -0.03611 -0.01604
F29 -0.02726 0.04434 -0.03148
F30 0.10289 -0.01589 -0.03708
F31 -0.05750 0.00350 -0.05205
F32 0.01587 0.02883 0.04707
F33 0.05885 -0.06252 -0.00826
F34 0.03706 0.05151 -0.02780
F35 -0.10609 0.03875 0.05578
F36 -0.06470 0.04161 0.04768
Na1 0.03995 0.02044 -0.00957
Na2 -0.02451 -0.00556 0.02439
Na3 0.01533 -0.01203 0.01952
Na4 -0.01219 -0.00023 -0.00816
Na5 -0.03966 -0.00511 -0.00857
Na6 -0.01130 -0.01201 0.01052
Na7 -0.00488 0.00774 -0.00379
Si1 0.09162 0.06665 0.03358
Si2 -0.05999 -0.02494 -0.07915
Si3 -0.03612 0.02085 -0.03036
Si4 0.08030 0.03780 -0.01264
Si5 -0.06567 -0.00903 0.04215
Si6 0.09914 -0.00235 -0.02374
K1 -0.00099 0.01527 -0.00539
K2 -0.02265 0.00283 -0.00080
K3 0.01691 -0.02660 0.01104

strain xx -1%
b1 4×3×3 -0.69944284 204.25750853 203.55806569
b2 4×3×3 -0.59395533 203.29019882 202.69624349
b3 4×3×3 -0.72751852 207.69692192 206.96940340
stress -1.9761 -0.5687 -0.5920 -0.0094 0.0024 -0.0227
Li1 -0.01714 0.00775 -0.00107
Li2 0.02057 0.00158 -0.01817
Li3 0.01989 -0.00412 -0.02364
Li4 -0.01943 -0.00026 -0.02122
Li5 0.03955 -0.00384 -0.00120
Li6 0.00546 -0.02088 -0.00082
Li7 0.00800 0.00468 -0.01814
Li8 -0.03653 -0.00889 0.00392
O1 0.04381 0.04280 0.04487
O2 0.04184 0.00012 -0.06361
O3 0.03641 0.04657 -0.04700
F1 -0.23134 -0.03043 -0.04441
F2 -0.20985 -0.05500 0.01456
F3 0.20943 -0.05725 0.03679
F4 0.05510 0.06609 -0.00922
F5 0.16398 0.02163 -0.03981
F6 0.20216 0.01618 0.05757
F7 0.07031 -0.05094 -0.02343
F8 -0.08260 0.00065 -0.06808
F9 0.04857 0.04033 0.04034
F10 -0.09843 0.03377 0.07468
F11 -0.14209 0.03590 0.06311
F12 0.02483 0.06022 -0.00344
F13 -0.14055 0.04549 -0.05549
F14 0.19060 0.00973 0.07837
F15 0.19177 0.03697 -0.07432
F16 0.17345 -0.04766 -0.06393
F17 -0.02277 0.02967 -0.05825
F18 -0.08391 -0.05693 0.01479
F19 0.01147 -0.00400 0.03183
F20 -0.01642 0.00290 -0.00138
F21 -0.00923 0.01487 0.01772
F22 0.03104 0.00010 0.02212
F23 -0.04780 0.00373 0.03135
F24 -0.00718 0.00853 -0.00930
F25 -0.09861 -0.02018 0.04719
F26 0.10176 -0.03053 0.04696
F27 -0.15373 0.02412 -0.05331
F28 -0.23895 0.04214 0.01937
F29 0.02824 -0.04316 0.03249
F30 -0.10567 0.01498 0.03937
F31 0.05970 -0.00646 0.05219
F32 -0.01713 -0.02990 -0.04758
F33 -0.05932 0.06078 0.00710
F34 -0.03864 -0.05170 0.03045
F35 0.10972 -0.03841 -0.05626
F36 0.06423 -0.04084 -0.04858
Na1 -0.04358 -0.02111 0.00986
Na2 0.02990 0.00393 -0.02603
Na3 -0.01435 0.01308 -0.01958
Na4 0.01296 0.00139 0.00724
Na5 0.04634 0.00497 0.00797
Na6 0.01464 0.01267 -0.01252
Na7 0.00753 -0.00734 0.00480
Si1 -0.09869 -0.07183 -0.03760
Si2 0.06161 0.03394 0.08523
Si3 0.04158 -0.02304 0.03806
Si4 -0.08515 -0.03880 0.00992
Si5 0.06206 0.01283 -0.04480
Si6 -0.11631 0.00285 0.03009
K1 0.00150 -0.01542 0.00433
K2 0.02411 -0.00460 -0.00140
K3 -0.01868 0.02555 -0.01092

strain yy +1%
b1 4×3×3 -0.69985994 204.25750853 203.55764859
b2 4×3×3 -0.59412449 203.29019882 202.69607433
b3 4×3×3 -0.72828304 207.69692192 206.96863888
stress 0.5448 1.7743 0.5667 -0.0177 0.0032 0.0266
Li1 -0.01830 0.01946 -0.00653
Li2 -0.00569 0.00155 0.02067
Li3 0.02242 0.00549 0.01860
Li4 -0.00352 0.00532 -0.00621
Li5 0.02089 0.02761 0.00058
Li6 0.01271 -0.00293 -0.00021
Li7 -0.01349 -0.00312 -0.00204
Li8 -0.00068 0.00708 -0.02625
O1 -0.03381 -0.05912 -0.02115
O2 -0.00068 0.00115 0.02185
O3 -0.02561 -0.04367 -0.00294
F1 0.07791 0.05488 0.02253
F2 0.06123 0.13720 -0.00190
F3 -0.06508 0.12583 -0.03045
F4 -0.01244 -0.26934 0.02525
F5 -0.05350 -0.07266 0.03732
F6 -0.05567 -0.01133 -0.03738
F7 -0.02706 0.21750 0.02069
F8 0.01897 0.02290 0.05707
F9 -0.01979 -0.15671 -0.05873
F10 0.02757 -0.13595 -0.06956
F11 0.03519 -0.10542 -0.04944
F12 -0.03589 -0.22055 0.03707
F13 0.04736 -0.10959 0.04422
F14 -0.05043 -0.00198 -0.04392
F15 -0.04808 -0.11536 0.05334
F16 -0.04175 0.08205 0.04507
F17 0.01655 -0.18533 0.06070
F18 0.04841 0.21733 -0.03955
F19 -0.00986 0.01932 0.00388
F20 0.02890 -0.02789 -0.00351
F21 0.00203 -0.02994 0.00224
F22 -0.00640 0.01552 -0.01412
F23 0.01326 -0.00028 0.02251
F24 -0.01714 -0.01528 -0.01780
F25 0.03996 0.10368 -0.04512
F26 -0.01941 0.12439 -0.04661
F27 0.02697 -0.02933 0.04084
F28 0.05109 -0.05622 -0.01572
F29 -0.00733 0.21284 -0.07108
F30 0.02571 -0.08029 -0.04473
F31 -0.02190 -0.01197 -0.04402
F32 -0.01489 0.16246 0.07270
F33 0.03302 -0.30686 -0.02319
F34 0.02022 0.21188 -0.05052
F35 -0.03429 0.13595 0.05878
F36 -0.02539 0.14632 0.05671
Na1 0.00473 0.02387 -0.01392
Na2 0.01710 0.01096 -0.04244
Na3 0.00411 -0.02657 0.00044
Na4 -0.00112 -0.02081 0.00687
Na5 0.01749 0.02170 0.01693
Na6 -0.01423 -0.00036 0.00028
Na7 0.00481 -0.00745 -0.01588
Si1 -0.01057 -0.05292 0.01265
Si2 0.03938 0.00928 0.02930
Si3 0.00016 0.00165 -0.01192
Si4 -0.00157 0.02294 -0.00485
Si5 0.00299 0.05696 0.03320
Si6 -0.01499 -0.04101 0.03543
K1 -0.01800 0.00429 -0.01233
K2 -0.00059 0.00212 0.01206
K3 0.00805 -0.01124 0.00436

strain yy -1%
b1 4×3×3 -0.69934526 204.25750853 203.55816328
b2 4×3×3 -0.59489144 203.29019882 202.69530738
b3 4×3×3 -0.72791913 207.69692192 206.96900279
stress -0.5736 -1.8721 -0.5944 0.0263 -0.0011 -0.0267
Li1 0.02252 -0.01868 0.00921
Li2 0.00908 -0.00011 -0.02553
Li3 -0.02634 -0.00367 -0.01259
Li4 0.00039 -0.00696 0.00861
Li5 -0.02510 -0.02661 0.00078
Li6 -0.01587 0.00421 0.00163
Li7 0.01327 0.00439 0.00364
Li8 0.00449 -0.00877 0.02490
O1 0.03920 0.06097 0.01974
O2 -0.00339 -0.00319 -0.02392
O3 0.03313 0.04448 0.00365
F1 -0.08060 -0.05102 -0.02119
F2 -0.06601 -0.14172 0.00343
F3 0.06874 -0.13054 0.03020
F4 0.01614 0.28973 -0.02648
F5 0.05247 0.07502 -0.03530
F6 0.05317 0.00937 0.03632
F7 0.02981 -0.23408 -0.02409
F8 -0.02082 -0.02068 -0.05730
F9 0.02211 0.16106 0.06521
F10 -0.03175 0.13694 0.07256
F11 -0.03399 0.10788 0.05183
F12 0.03892 0.23798 -0.04637
F13 -0.04869 0.10945 -0.04435
F14 0.05294 0.00306 0.04272
F15 0.05269 0.11834 -0.05823
F16 0.04201 -0.08577 -0.04606
F17 -0.02019 0.19360 -0.06589
F18 -0.05478 -0.23362 0.04221
F19 0.01116 -0.01797 -0.00644
F20 -0.03029 0.03105 -0.00061
F21 -0.00248 0.02615 -0.00346
F22 0.00896 -0.02048 0.01471
F23 -0.01185 0.00432 -0.02412
F24 0.02008 0.01370 0.01674
F25 -0.04370 -0.10530 0.04220
F26 0.02038 -0.12660 0.04738
F27 -0.02590 0.03007 -0.04090
F28 -0.05219 0.05864 0.01559
F29 0.00760 -0.22659 0.08024
F30 -0.02888 0.08144 0.04609
F31 0.02427 0.01121 0.04251
F32 0.01440 -0.17246 -0.07913
F33 -0.03778 0.33261 0.02703
F34 -0.01984 -0.22719 0.05984
F35 0.03823 -0.13960 -0.05843
F36 0.02641 -0.15050 -0.06067
Na1 -0.00497 -0.02525 0.01541
Na2 -0.01785 -0.01468 0.04493
Na3 -0.00064 0.03018 0.00096
Na4 -0.00089 0.02406 -0.00807
Na5 -0.01648 -0.02686 -0.02023
Na6 0.01650 0.00065 -0.00263
Na7 -0.00372 0.01005 0.01823
Si1 0.00787 0.05970 -0.01601
Si2 -0.04158 -0.00782 -0.03007
Si3 0.00347 -0.00042 0.01908
Si4 0.00250 -0.01930 0.00068
Si5 -0.00707 -0.06441 -0.03283
Si6 0.00885 0.03774 -0.03189
K1 0.01998 -0.00361 0.01224
K2 -0.00090 -0.00331 -0.01339
K3 -0.00709 0.00975 -0.00420

strain zz +1%
b1 4×3×3 -0.69869775 204.25750853 203.55881079
b2 4×3×3 -0.59402429 203.29019882 202.69617453
b3 4×3×3 -0.72779302 207.69692192 206.96912890
stress 0.5624 0.5695 1.7593 0.0189 0.0072 -0.0103
Li1 -0.00982 -0.01040 -0.01388
Li2 0.00830 0.01565 -0.03137
Li3 -0.01216 -0.01758 -0.00142
Li4 -0.02897 -0.00203 0.00409
Li5 0.01730 0.01977 0.02220
Li6 -0.00708 0.00683 -0.00591
Li7 0.00824 0.00032 -0.00115
Li8 -0.01221 -0.01862 0.00411
O1 0.03534 0.00670 -0.09649
O2 0.00500 -0.01499 0.11754
O3 0.04031 -0.00097 0.07263
F1 0.06960 0.03158 0.08508
F2 0.05343 0.03042 -0.01685
F3 -0.06668 0.03761 -0.09258
F4 -0.01969 -0.06430 0.04118
F5 -0.05320 -0.02266 0.13007
F6 -0.07443 -0.01757 -0.13680
F7 -0.02359 0.07344 0.03742
F8 0.05853 0.01582 0.28021
F9 -0.01313 -0.05816 -0.15694
F10 0.04608 -0.06770 -0.18377
F11 0.04281 -0.04512 -0.14831
F12 -0.01974 -0.05825 0.08437
F13 0.05955 -0.04810 0.12705
F14 -0.07859 0.00192 -0.19642
F15 -0.05742 -0.04535 0.13919
F16 -0.06086 0.04528 0.17755
F17 0.03252 -0.05522 0.11073
F18 0.02447 0.05119 -0.03988
F19 0.00027 0.00586 0.01621
F20 -0.00177 0.00095 -0.01841
F21 -0.00776 -0.00231 -0.04573
F22 0.00978 0.00483 -0.00263
F23 0.01550 0.03059 0.02150
F24 -0.02274 -0.01537 -0.00305
F25 0.03822 0.03594 -0.14199
F26 -0.02961 0.04654 -0.10400
F27 0.05674 -0.00700 0.20622
F28 0.07847 -0.02352 -0.03838
F29 -0.01648 0.06658 -0.13510
F30 0.03861 -0.04009 -0.14592
F31 -0.01480 -0.01578 -0.20454
F32 0.01643 0.06763 0.15246
F33 0.01645 -0.06447 -0.05648
F34 0.00150 0.05242 -0.05582
F35 -0.04151 0.04869 0.16819
F36 -0.02930 0.05759 0.15150
Na1 -0.00649 -0.00682 0.01315
Na2 0.01835 -0.00822 0.00922
Na3 0.01058 0.00050 0.01180
Na4 0.00800 0.01399 0.00268
Na5 0.02531 -0.02219 -0.03183
Na6 -0.00476 0.01153 -0.00354
Na7 -0.01137 0.00554 0.00908
Si1 -0.00917 -0.00313 -0.00131
Si2 -0.00184 -0.01220 -0.03879
Si3 0.03266 0.00242 0.01955
Si4 -0.05744 0.00111 -0.03151
Si5 0.00043 -0.03043 -0.02728
Si6 -0.06304 0.01876 -0.04083
K1 0.01234 -0.00202 0.00136
K2 -0.01286 -0.00719 0.01487
K3 -0.01249 -0.00027 0.01782

strain zz -1%
b1 4×3×3 -0.70048284 204.25750853 203.55702569
b2 4×3×3 -0.59496672 203.29019882 202.69523210
b3 4×3×3 -0.72839922 207.69692192 206.96852269
stress -0.5920 -0.5914 -1.8589 -0.0236 -0.0085 0.0143
Li1 0.01317 0.01743 0.01776
Li2 -0.00483 -0.01653 0.03584
Li3 0.01181 0.02148 0.01162
Li4 0.02837 0.00405 -0.00206
Li5 -0.02147 -0.02158 -0.02291
Li6 0.00712 -0.00611 0.00937
Li7 -0.01084 -0.00185 0.00423
Li8 0.01706 0.01835 -0.00944
O1 -0.03682 -0.00814 0.10096
O2 -0.00711 0.01574 -0.12037
O3 -0.03814 0.00063 -0.07842
F1 -0.06996 -0.03051 -0.08741
F2 -0.05382 -0.02812 0.01783
F3 0.06794 -0.03925 0.09304
F4 0.01846 0.06382 -0.04148
F5 0.05241 0.02441 -0.13407
F6 0.07677 0.01872 0.14095
F7 0.02177 -0.07337 -0.03498
F8 -0.06686 -0.01610 -0.30433
F9 0.01403 0.06287 0.16697
F10 -0.05107 0.07179 0.19388
F11 -0.04436 0.04617 0.15687
F12 0.02033 0.05834 -0.08836
F13 -0.06431 0.04967 -0.13124
F14 0.08551 -0.00295 0.20754
F15 0.06303 0.04726 -0.14721
F16 0.06340 -0.04876 -0.18494
F17 -0.03576 0.05877 -0.11365
F18 -0.02455 -0.05026 0.03865
F19 -0.00024 -0.00468 -0.02083
F20 0.00418 -0.00118 0.01423
F21 0.00949 -0.00143 0.04857
F22 -0.00861 -0.00954 0.00042
F23 -0.01422 -0.03168 -0.02301
F24 0.02546 0.01502 -0.00129
F25 -0.04329 -0.03766 0.14474
F26 0.03124 -0.05067 0.10584
F27 -0.06212 0.00815 -0.22091
F28 -0.08113 0.02418 0.03771
F29 0.01593 -0.06805 0.14092
F30 -0.04419 0.04093 0.15256
F31 0.01955 0.01895 0.22450
F32 -0.01854 -0.07417 -0.15898
F33 -0.01589 0.06178 0.05742
F34 -0.00126 -0.05483 0.05369
F35 0.04742 -0.05215 -0.17573
F36 0.03032 -0.06282 -0.16100
Na1 0.00822 0.00908 -0.01520
Na2 -0.01958 0.00677 -0.00970
Na3 -0.00835 -0.00046 -0.01123
Na4 -0.01058 -0.01474 -0.00549
Na5 -0.02570 0.02275 0.03521
Na6 0.00582 -0.01186 0.00368
Na7 0.01231 -0.00542 -0.01077
Si1 0.00723 0.00250 0.00494
Si2 0.00211 0.01973 0.03855
Si3 -0.03027 -0.00350 -0.01645
Si4 0.06132 0.00124 0.02831
Si5 -0.00315 0.03317 0.03361
Si6 0.05944 -0.02165 0.04822
K1 -0.01114 0.00277 -0.00278
K2 0.01235 0.00628 -0.01754
K3 0.01469 -0.00274 -0.01675

strain yz +2%
b1 4×3×3 -0.69939393 204.25750853 203.55811460
b2 4×3×3 -0.59454766 203.29019882 202.69565116
b3 4×3×3 -0.72763485 207.69692192 206.96928706
stress 0.0080 -0.0774 0.0062 1.3046 -0.0103 0.0033
Li1 0.00403 -0.00717 -0.03099
Li2 0.03411 0.06590 0.02107
Li3 -0.00070 0.05568 -0.03365
Li4 -0.01329 -0.02615 -0.01552
Li5 -0.01018 0.00047 0.04106
Li6 -0.04008 -0.00400 0.00773
Li7 -0.06368 -0.00969 0.00679
Li8 0.00653 -0.07004 -0.02830
O1 -0.03129 -0.06879 -0.00857
O2 -0.07199 0.10175 -0.03163
O3 -0.01107 0.00720 -0.01617
F1 -0.00992 0.04123 0.05976
F2 0.00487 -0.00588 0.06576
F3 0.01812 -0.06855 0.08651
F4 0.01250 0.04140 -0.15154
F5 -0.00703 0.09225 -0.05491
F6 0.00823 -0.09661 -0.02300
F7 -0.01774 0.06173 0.16586
F8 0.01439 0.14345 0.04323
F9 -0.01262 -0.12058 -0.12255
F10 0.02339 -0.14565 -0.15431
F11 0.02933 -0.12352 -0.09629
F12 -0.00205 0.09650 -0.13978
F13 -0.01429 0.10696 -0.10991
F14 0.01674 -0.10715 0.00892
F15 0.04886 0.13441 -0.11285
F16 -0.05033 0.11594 0.09767
F17 -0.00636 0.13224 -0.15199
F18 -0.03345 -0.07954 0.12578
F19 0.03775 0.02615 0.01484
F20 -0.06766 -0.01419 0.00614
F21 0.05015 -0.00207 -0.00727
F22 0.02737 -0.04524 0.01440
F23 0.01201 0.04646 0.05868
F24 0.00416 -0.03385 -0.02923
F25 -0.01358 -0.10006 0.08481
F26 -0.00748 -0.10237 0.10191
F27 -0.00982 0.11186 -0.02455
F28 0.00221 -0.03588 -0.04192
F29 0.01217 -0.18372 0.17433
F30 0.00504 -0.09254 -0.06625
F31 -0.02294 -0.11310 -0.05495
F32 0.00142 0.15814 0.13568
F33 0.01068 -0.05193 -0.13150
F34 -0.00155 -0.15162 0.15146
F35 -0.01707 0.12891 0.10591
F36 -0.00522 0.13515 0.13043
Na1 0.05193 -0.04181 -0.00824
Na2 0.00599 -0.07335 -0.01002
Na3 -0.00631 -0.01499 -0.01428
Na4 -0.02167 0.00311 0.03854
Na5 0.00745 0.03943 -0.05109
Na6 0.00787 0.01477 0.02084
Na7 0.02244 -0.03892 0.02188
Si1 0.05036 0.08950 0.02214
Si2 0.01180 0.03880 -0.08742
Si3 -0.01613 -0.07783 0.04605
Si4 0.00191 -0.03832 0.05190
Si5 0.03726 0.07276 -0.09304
Si6 -0.00362 0.05877 0.00202
K1 -0.00767 -0.00945 -0.01080
K2 -0.00502 0.02330 -0.00549
K3 0.02084 0.01032 0.00600

strain yz -2%
b1 4×3×3 -0.69978889 204.25750853 203.55771965
b2 4×3×3 -0.59441688 203.29019882 202.69578195
b3 4×3×3 -0.72852200 207.69692192 206.96839992
stress -0.0346 0.0107 -0.0789 -1.2999 0.0121 -0.0007
Li1 0.00040 0.01486 0.03440
Li2 -0.03158 -0.06472 -0.02445
Li3 -0.00137 -0.04862 0.04165
Li4 0.01142 0.02835 0.01988
Li5 0.00390 -0.00477 -0.04078
Li6 0.03920 0.00368 -0.00506
Li7 0.06119 0.00866 -0.00302
Li8 -0.00114 0.07119 0.02842
O1 0.03032 0.07310 0.00893
O2 0.06604 -0.09458 0.02388
O3 0.01949 -0.00452 0.01757
F1 0.00737 -0.04416 -0.06578
F2 -0.00590 0.00119 -0.06442
F3 -0.01472 0.06088 -0.08243
F4 -0.01039 -0.03835 0.14980
F5 0.00875 -0.09090 0.05643
F6 -0.00893 0.09064 0.02977
F7 0.01817 -0.06930 -0.17039
F8 -0.01582 -0.14030 -0.05083
F9 0.01542 0.13458 0.13951
F10 -0.03077 0.15697 0.16796
F11 -0.03154 0.12922 0.10742
F12 0.00272 -0.08963 0.12504
F13 0.00998 -0.10127 0.10351
F14 -0.01348 0.11101 -0.00576
F15 -0.04244 -0.12617 0.10089
F16 0.05318 -0.11812 -0.10500
F17 0.00071 -0.11700 0.13860
F18 0.02903 0.07510 -0.12379
F19 -0.03506 -0.02627 -0.02005
F20 0.06640 0.01738 -0.00962
F21 -0.05003 0.00084 0.00774
F22 -0.02533 0.03821 -0.01558
F23 -0.01035 -0.05050 -0.06304
F24 0.00086 0.03604 0.02661
F25 0.00839 0.09257 -0.07915
F26 0.01081 0.08902 -0.09608
F27 0.00884 -0.11330 0.02094
F28 -0.00315 0.03304 0.04221
F29 -0.01071 0.16725 -0.15825
F30 -0.01151 0.09374 0.07420
F31 0.02425 0.11273 0.05924
F32 -0.00636 -0.17747 -0.15166
F33 -0.01086 0.05585 0.13535
F34 0.00136 0.13571 -0.13367
F35 0.02211 -0.13974 -0.11811
F36 0.00867 -0.15164 -0.14305
Na1 -0.05175 0.04203 0.01086
Na2 -0.00638 0.07115 0.01284
Na3 0.00811 0.01442 0.01389
Na4 0.01996 -0.00458 -0.04214
Na5 -0.00931 -0.03813 0.05076
Na6 -0.00421 -0.01279 -0.02003
Na7 -0.02046 0.04225 -0.01955
Si1 -0.05162 -0.08330 -0.01939
Si2 -0.01423 -0.02756 0.08153
Si3 0.01965 0.08281 -0.04099
Si4 0.00334 0.04747 -0.05530
Si5 -0.04171 -0.06788 0.09445
Si6 -0.00306 -0.05784 -0.00046
K1 0.00991 0.00911 0.01040
K2 0.00375 -0.02538 0.00061
K3 -0.01954 -0.01224 -0.00728

strain xz +2%
b1 4×3×3 -0.70038168 204.25750853 203.55712686
b2 4×3×3 -0.59388592 203.29019882 202.69631290
b3 4×3×3 -0.72696873 207.69692192 206.96995319
stress -0.0431 -0.0056 -0.0192 -0.0099 1.3213 0.0217
Li1 0.00024 0.00213 -0.02848
Li2 0.02523 0.02952 -0.00157
Li3 0.05708 -0.01125 -0.02010
Li4 0.04192 -0.00743 -0.06418
Li5 0.00321 -0.00064 0.04299
Li6 0.00933 -0.03799 -0.00659
Li7 0.02895 -0.07368 0.01334
Li8 -0.02562 0.00451 -0.03465
O1 -0.14932 -0.03778 0.06963
O2 0.19389 -0.06367 -0.01438
O3 0.11336 -0.00188 0.04687
F1 0.07595 -0.01298 0.15179
F2 -0.02410 0.00960 0.12741
F3 -0.07710 0.00762 -0.14700
F4 0.02261 0.02541 -0.04873
F5 0.08270 -0.00814 -0.12396
F6 -0.10953 0.01389 -0.15331
F7 0.05671 -0.03048 -0.05286
F8 0.16008 0.00721 0.11833
F9 -0.11564 -0.02680 -0.04930
F10 -0.16059 0.02165 0.10021
F11 -0.16412 0.02942 0.10405
F12 0.03389 0.00724 -0.04747
F13 0.13842 -0.01885 0.15090
F14 -0.17673 0.01567 -0.15421
F15 0.17001 0.04134 -0.12434
F16 0.16883 -0.05906 -0.13978
F17 0.12278 -0.00057 0.06408
F18 -0.04325 -0.04124 0.06919
F19 -0.05402 0.03284 0.00345
F20 -0.01641 -0.06106 -0.00179
F21 -0.03596 0.04461 -0.01383
F22 -0.04566 0.03209 0.00554
F23 -0.04624 0.01343 0.04172
F24 0.00785 0.00450 -0.04458
F25 -0.12059 -0.01386 0.07903
F26 -0.09933 0.00195 -0.07884
F27 0.12963 -0.00484 0.12616
F28 -0.05764 0.00149 0.16845
F29 -0.09655 0.00080 -0.03701
F30 -0.10179 0.01298 0.10417
F31 -0.13997 -0.02028 -0.03244
F32 0.10406 0.00945 0.03776
F33 -0.03384 0.02206 0.04536
F34 -0.05838 -0.00131 0.01498
F35 0.13625 -0.02726 -0.12906
F36 0.12303 0.01223 -0.04852
Na1 -0.00451 0.05491 -0.02400
Na2 0.04629 0.01390 0.03982
Na3 0.02552 -0.00706 0.01781
Na4 -0.02057 -0.03220 0.02979
Na5 -0.00195 0.00351 0.05124
Na6 0.02157 0.00714 0.00012
Na7 -0.02012 0.02786 -0.00599
Si1 0.11857 0.04707 0.06830
Si2 -0.21633 0.00704 -0.03577
Si3 -0.07834 0.00270 0.03491
Si4 -0.05469 -0.01342 -0.09270
Si5 0.15071 0.04382 -0.06441
Si6 -0.04815 -0.00593 -0.05329
K1 0.00189 -0.01115 0.00385
K2 0.00157 -0.00545 -0.01498
K3 0.02506 0.02468 -0.04307

strain xz -2%
b1 4×3×3 -0.69884884 204.25750853 203.55865970
b2 4×3×3 -0.59512693 203.29019882 202.69507189
b3 4×3×3 -0.72923982 207.69692192 206.96768210
stress -0.0383 -0.0142 -0.0504 0.0125 -1.3287 -0.0163
Li1 0.00277 0.00500 0.02976
Li2 -0.02061 -0.02951 -0.00195
Li3 -0.05449 0.01557 0.02398
Li4 -0.03847 0.00865 0.06030
Li5 -0.00741 -0.00123 -0.04152
Li6 -0.00754 0.03631 0.00784
Li7 -0.03097 0.07309 -0.01403
Li8 0.02946 -0.00784 0.03153
O1 0.13690 0.03303 -0.05810
O2 -0.19785 0.06604 0.00148
O3 -0.12089 0.00188 -0.06229
F1 -0.08664 0.01381 -0.15832
F2 0.01548 -0.00837 -0.12372
F3 0.08689 -0.01070 0.15584
F4 -0.02333 -0.02638 0.05248
F5 -0.07066 0.01054 0.11418
F6 0.12356 -0.01429 0.16847
F7 -0.05407 0.02877 0.05143
F8 -0.16617 -0.00782 -0.12914
F9 0.11842 0.02831 0.05623
F10 0.15110 -0.02011 -0.09296
F11 0.15804 -0.02475 -0.09419
F12 -0.03334 -0.00611 0.04521
F13 -0.15060 0.02504 -0.15665
F14 0.19739 -0.01623 0.17393
F15 -0.15806 -0.03423 0.11119
F16 -0.15698 0.05157 0.12270
F17 -0.13046 0.00191 -0.06724
F18 0.04072 0.04281 -0.07117
F19 0.05329 -0.03176 0.00069
F20 0.01629 0.06140 -0.00137
F21 0.03804 -0.04670 0.02030
F22 0.04484 -0.03531 -0.00594
F23 0.04565 -0.01363 -0.03812
F24 -0.00403 -0.00455 0.03904
F25 0.11270 0.00915 -0.07347
F26 0.10603 -0.00699 0.08183
F27 -0.14075 0.00848 -0.14407
F28 0.04779 0.00285 -0.16830
F29 0.10003 0.00054 0.04119
F30 0.08970 -0.01160 -0.09363
F31 0.14746 0.02154 0.03813
F32 -0.11025 -0.01279 -0.04330
F33 0.03067 -0.02212 -0.04584
F34 0.05922 0.00059 -0.00859
F35 -0.13036 0.02305 0.12204
F36 -0.11688 -0.01343 0.04267
Na1 0.00344 -0.05526 0.02422
Na2 -0.04790 -0.01491 -0.04582
Na3 -0.02505 0.00708 -0.01836
Na4 0.01889 0.03001 -0.02632
Na5 0.00306 -0.00518 -0.05140
Na6 -0.02127 -0.00778 -0.00348
Na7 0.02407 -0.02858 0.00897
Si1 -0.12066 -0.05091 -0.07224
Si2 0.21959 0.00205 0.05159
Si3 0.08002 -0.00750 -0.02879
Si4 0.06206 0.01193 0.08899
Si5 -0.15308 -0.03745 0.05972
Si6 0.04259 0.00389 0.06318
K1 -0.00464 0.01205 -0.00606
K2 -0.00282 0.00459 0.01516
K3 -0.01992 -0.02756 0.04219

strain xy +2%
b1 4×3×3 -0.70052177 204.25750853 203.55698676
b2 4×3×3 -0.59471125 203.29019882 202.69548757
b3 4×3×3 -0.72764324 207.69692192 206.96927868
stress 0.0128 0.0212 -0.0375 0.0059 0.0200 1.3195
Li1 -0.00157 -0.04043 0.00165
Li2 0.00983 -0.00158 0.01813
Li3 0.00685 0.05354 0.00254
Li4 -0.00095 -0.01085 -0.01284
Li5 0.00793 0.06226 -0.01303
Li6 0.05368 0.03348 -0.03780
Li7 -0.00914 -0.02110 -0.07959
Li8 0.02733 0.01320 -0.00720
O1 -0.10318 -0.06028 -0.02503
O2 -0.01632 0.00274 -0.05742
O3 -0.10890 -0.04932 -0.01759
F1 0.06220 0.17735 -0.01390
F2 0.10780 0.13112 0.00731
F3 0.12686 -0.15058 0.01321
F4 -0.16297 -0.04371 0.01865
F5 -0.03217 -0.12209 -0.01521
F6 -0.02195 -0.13076 0.01301
F7 0.16132 -0.07663 -0.03604
F8 0.02097 0.05653 0.01943
F9 -0.10639 -0.03830 -0.02460
F10 -0.09935 0.07572 0.03385
F11 -0.09007 0.07362 0.02056
F12 -0.15955 -0.06042 -0.00920
F13 -0.11949 0.11290 -0.02208
F14 -0.00311 -0.12263 0.01249
F15 -0.09237 -0.10149 0.03661
F16 0.12234 -0.11144 -0.05529
F17 -0.10312 0.04054 -0.00636
F18 0.14649 0.12496 -0.04060
F19 0.02332 -0.01789 0.03365
F20 -0.00795 0.05632 -0.06501
F21 -0.05425 0.00609 0.05846
F22 -0.00348 -0.02326 0.02588
F23 -0.00795 0.03103 0.01414
F24 -0.01994 -0.06075 0.01032
F25 0.06033 0.08555 -0.01409
F26 0.07601 -0.06060 -0.00338
F27 -0.05426 0.07619 -0.02034
F28 -0.09095 0.13318 0.00307
F29 0.12061 -0.01916 0.00664
F30 -0.05190 0.08264 0.02891
F31 0.00922 -0.04631 -0.03538
F32 0.08117 -0.02081 0.01021
F33 -0.16966 0.09979 0.00753
F34 0.13442 0.02169 0.01946
F35 0.09811 -0.09625 -0.01813
F36 0.10345 -0.06468 -0.00976
Na1 0.03522 0.01175 0.05444
Na2 0.00156 0.03617 0.00446
Na3 -0.02119 -0.00051 -0.01475
Na4 -0.01223 0.01078 -0.02212
Na5 -0.02511 0.02983 0.00555
Na6 -0.00391 -0.04911 0.00588
Na7 0.02911 -0.00357 0.01025
Si1 0.15807 0.04533 0.05669
Si2 -0.09068 0.03113 0.00050
Si3 0.07209 -0.08147 0.00721
Si4 0.12870 0.03800 0.01548
Si5 -0.06418 -0.04573 0.06405
Si6 -0.05753 -0.00779 0.00850
K1 0.02054 -0.03233 -0.00885
K2 0.00865 -0.00201 0.00432
K3 -0.04838 0.02043 0.03269

strain xy -2%
b1 4×3×3 -0.69865039 204.25750853 203.55885814
b2 4×3×3 -0.59430810 203.29019882 202.69589072
b3 4×3×3 -0.72855660 207.69692192 206.96836532
stress -0.0771 -0.0857 0.0117 0.0022 -0.0180 -1.3254
Li1 0.00474 0.04535 -0.00019
Li2 -0.00459 0.00220 -0.02369
Li3 -0.01274 -0.05413 0.00268
Li4 -0.00234 0.01277 0.01486
Li5 -0.01417 -0.06093 0.01494
Li6 -0.05620 -0.03584 0.03852
Li7 0.00974 0.02217 0.07981
Li8 -0.02686 -0.01700 0.00371
O1 0.12022 0.07733 0.02681
O2 0.01125 0.00227 0.04521
O3 0.12929 0.05794 0.02155
F1 -0.07187 -0.18197 0.01120
F2 -0.12423 -0.14618 -0.00312
F3 -0.11382 0.13801 -0.00822
F4 0.16663 0.05645 -0.01678
F5 0.03349 0.12242 0.01341
F6 0.02473 0.13314 -0.01196
F7 -0.15575 0.06760 0.03606
F8 -0.02332 -0.05641 -0.01877
F9 0.10868 0.04447 0.02673
F10 0.09154 -0.07192 -0.03084
F11 0.09068 -0.06874 -0.01570
F12 0.16286 0.06718 0.00529
F13 0.11267 -0.10614 0.01957
F14 0.00660 0.11989 -0.01141
F15 0.10123 0.10925 -0.04530
F16 -0.12123 0.10703 0.04986
F17 0.10256 -0.03604 0.00369
F18 -0.15216 -0.13684 0.04168
F19 -0.01943 0.01817 -0.03458
F20 0.00589 -0.05385 0.06085
F21 0.05322 -0.00574 -0.05806
F22 0.00645 0.01885 -0.02414
F23 0.01035 -0.02985 -0.01351
F24 0.02529 0.05934 -0.01113
F25 -0.06386 -0.09125 0.01411
F26 -0.07195 0.05331 0.00390
F27 0.05603 -0.06886 0.02121
F28 0.07862 -0.12807 0.00249
F29 -0.12319 0.01606 -0.00525
F30 0.04739 -0.08395 -0.02516
F31 -0.00681 0.04350 0.03176
F32 -0.08045 0.01651 -0.01083
F33 0.16558 -0.09307 -0.00930
F34 -0.13785 -0.02770 -0.01723
F35 -0.09466 0.09219 0.01612
F36 -0.10251 0.05891 0.00830
Na1 -0.04331 -0.01466 -0.05252
Na2 0.00141 -0.04008 -0.00396
Na3 0.02203 0.00358 0.01298
Na4 0.01456 -0.00641 0.02070
Na5 0.02843 -0.03350 -0.00664
Na6 0.01187 0.05052 -0.00667
Na7 -0.02588 0.00455 -0.00855
Si1 -0.16759 -0.05484 -0.06142
Si2 0.08406 -0.02478 0.00241
Si3 -0.06692 0.07933 0.00115
Si4 -0.13356 -0.03802 -0.01767
Si5 0.06312 0.05078 -0.06507
Si6 0.04905 0.00624 -0.00575
K1 -0.01720 0.02914 0.01062
K2 -0.00989 0.00021 -0.00512
K3 0.04425 -0.01986 -0.03356
```

A change of one cycle is a polarisation of one electron's charge times that vector over the volume. For the strain zz the phases change by 0.00179, 0.00094, 0.00061 over 2%. Multiplying by the unstrained vectors, dividing by 739.45 Å³ and by the strain, and taking 1 e/Å² as 16.022 C/m² gives 0.013, 0.007, 0.006 C/m² along x, y and z. Here and below a 3×6 matrix has the polarisation along x, y and z as rows and the strains xx, yy, zz, yz, xz and xy as columns. With the atoms held, and averaged over the symmetry, the piezoelectric tensor e in C/m² is:

```
-0.001  -0.006   0.013   0.002  -0.007  -0.007
-0.006   0.011   0.007  -0.003   0.001  -0.005
-0.012  -0.004   0.006   0.005   0.012   0.005
```

Real atoms don't stay put. The strain's forces on them, Λ, shift them by Φ⁻¹Λ, where Φ is the force constants, and the Born charges turn those shifts into a polarisation. The shifts, in Å for a strain of 1, are the following for one atom of each site, along x, y and z:

| Site | xx | yy | zz | yz | xz | xy |
| --- | --- | --- | --- | --- | --- | --- |
| Li1 | -0.04 -0.03 -0.97 | -0.37 1.76 -0.64 | 0.43 -0.28 -0.86 | -0.30 -0.08 -0.44 | -0.85 -0.39 -0.41 | 0.41 0.22 -0.52 |
| Li2 | 0.92 -1.49 0.46 | -1.00 -0.06 0.36 | -0.51 0.82 -0.52 | 0.36 0.16 -0.05 | -0.31 -0.04 -0.56 | 0.26 -0.34 0.54 |
| Li3 | -0.77 1.15 -1.01 | 0.63 0.34 -0.25 | 0.42 -0.35 -0.21 | -0.10 0.66 -0.39 | 0.14 0.22 0.27 | -0.28 -0.06 0.18 |
| Li4 | 1.59 -0.36 3.40 | -0.39 1.11 -1.23 | -1.25 0.91 -1.10 | 0.25 -1.59 1.10 | -0.25 0.63 -0.77 | 0.22 -0.01 -0.67 |
| Li5 | -1.26 0.51 0.60 | 0.75 1.38 -0.58 | 0.34 0.38 0.26 | -0.63 0.03 0.34 | -0.15 -0.90 1.14 | 0.40 1.50 -0.53 |
| Li6 | 0.48 0.10 -0.65 | 0.03 -0.54 -0.16 | -0.05 0.45 -1.45 | -0.66 -0.19 -0.22 | -0.82 -0.55 -0.51 | 0.77 -0.24 0.24 |
| Li7 | 0.11 -0.28 -1.76 | -0.45 0.04 -1.57 | -0.29 -0.22 -1.30 | -0.58 -0.90 -0.64 | -0.37 -0.96 0.42 | -0.23 -0.50 -1.87 |
| Li8 | 0.53 0.23 0.54 | 0.23 1.43 -0.15 | 0.30 0.27 0.99 | -0.11 -0.13 0.67 | -0.55 -0.60 0.33 | 0.17 1.04 -0.12 |
| O1 | 0.15 -0.38 -0.08 | 0.36 -0.27 -0.06 | 0.38 -0.16 -0.66 | 0.18 -0.04 -0.01 | 0.47 0.34 0.39 | -0.37 -0.14 -0.33 |
| O2 | -1.26 -0.54 0.38 | -0.25 0.23 0.38 | 0.58 0.75 1.10 | -0.71 0.54 0.39 | -0.22 -0.33 -0.24 | 0.76 -0.18 -0.31 |
| O3 | 1.39 -1.24 -0.91 | -0.70 0.12 0.32 | 0.00 -0.73 0.28 | 0.46 -0.28 -0.07 | 0.24 0.16 0.21 | -0.71 0.19 1.41 |
| F1 | 1.37 1.40 2.39 | 0.30 -1.05 0.51 | -0.19 -0.07 1.26 | 0.19 0.30 1.22 | 0.99 -0.08 1.19 | 0.54 1.74 -1.05 |
| F2 | 1.94 0.26 -0.85 | 0.18 1.35 -0.45 | 0.55 -0.52 -0.54 | 0.31 -0.50 -0.24 | 0.16 0.38 1.00 | -0.36 1.97 0.03 |
| F3 | -2.17 0.67 -1.27 | -0.82 0.60 0.29 | -0.04 -0.41 -0.26 | -0.30 0.22 0.47 | -0.47 -0.15 -1.65 | 0.30 -2.66 0.86 |
| F4 | 0.36 -0.24 -1.77 | -0.13 -1.85 0.05 | 0.32 0.47 1.38 | -0.71 0.57 -1.64 | -0.35 -0.29 1.44 | 0.39 0.57 1.76 |
| F5 | -1.00 0.12 1.24 | 0.96 -1.22 0.95 | -0.80 0.12 -0.69 | -0.06 0.89 -0.65 | 0.47 0.07 -1.93 | -0.44 -1.00 -0.03 |
| F6 | -1.20 0.34 -0.70 | -0.31 0.45 -0.45 | -0.93 0.08 -0.33 | 0.60 -1.04 -0.57 | -0.44 0.45 -1.48 | 0.32 -1.22 0.11 |
| F7 | -1.12 -0.04 0.35 | 0.81 0.33 0.73 | -0.46 0.00 -1.13 | -0.24 0.59 0.05 | 0.76 0.21 -0.71 | 0.41 -0.73 -0.29 |
| F8 | 0.52 -1.14 -0.01 | -0.11 -0.46 0.07 | 0.59 0.41 2.15 | -0.74 0.69 0.18 | -0.04 0.36 1.29 | 1.30 3.00 -0.65 |
| F9 | -2.89 -0.94 1.06 | 0.33 -0.39 -0.27 | 1.25 0.36 -1.01 | -0.60 -0.17 0.18 | -1.57 -0.91 -0.23 | 0.31 -1.34 -0.31 |
| F10 | 2.21 -0.66 0.26 | 0.50 -0.80 -0.03 | -0.14 0.07 -2.08 | -0.10 -1.05 -0.44 | -0.32 0.17 1.15 | -0.37 1.50 -0.08 |
| F11 | 3.82 0.54 1.94 | -0.68 -1.38 0.28 | -0.12 0.29 -0.72 | 0.72 -0.92 0.78 | -0.22 0.10 0.82 | -1.10 0.84 -0.40 |
| F12 | 0.04 -0.63 -1.58 | -0.86 -1.40 -0.40 | -0.69 -0.46 0.41 | 0.63 -0.29 -1.22 | -0.10 0.43 -0.69 | -1.21 -0.54 1.10 |
| F13 | 2.25 1.21 0.21 | 0.56 0.15 -0.17 | 0.37 -0.59 -0.13 | 0.53 0.14 -0.63 | 0.92 0.82 1.45 | -0.50 1.71 -0.01 |
| F14 | -1.95 -0.73 0.99 | 0.18 -0.79 0.88 | 0.46 -0.16 -2.91 | 0.21 -0.65 -0.47 | 0.44 0.73 -1.69 | -0.77 -1.02 -0.04 |
| F15 | -3.65 2.86 0.80 | -0.44 -1.79 -0.41 | 0.56 -0.64 0.88 | -0.80 1.51 0.31 | 0.14 0.69 -0.57 | 1.12 -3.49 0.00 |
| F16 | -0.55 -0.83 -0.13 | -0.57 0.27 -0.12 | -0.07 -0.65 1.86 | 0.43 0.08 -0.29 | 0.37 0.53 -1.37 | -0.42 -0.80 0.01 |
| F17 | 1.19 0.39 1.20 | -1.13 -1.41 0.48 | 0.26 -0.32 1.11 | 0.12 0.49 0.33 | 1.03 0.09 0.88 | 0.16 1.14 0.04 |
| F18 | 0.38 0.45 0.97 | -0.61 1.10 0.25 | 0.69 0.21 0.56 | -0.65 0.38 0.93 | -0.49 -0.71 0.77 | 0.55 0.76 -1.95 |
| F19 | -1.48 -0.22 -0.25 | -0.12 1.99 -0.63 | -0.32 0.65 -0.28 | -0.27 0.33 0.34 | -0.74 -0.77 0.07 | 0.31 0.76 -0.64 |
| F20 | 0.32 0.67 0.09 | 1.40 0.68 -0.45 | 0.79 0.00 -0.48 | -1.09 0.01 -0.09 | -0.61 -0.43 0.59 | 0.05 1.49 -0.70 |
| F21 | 0.98 -0.43 -0.76 | -0.09 -0.88 -0.50 | -0.06 0.39 -2.25 | 0.11 -0.46 -0.63 | -0.58 -0.08 0.07 | 0.09 -0.71 0.26 |
| F22 | -0.75 -0.38 -2.69 | 0.08 0.68 -0.63 | 0.56 0.05 -0.35 | -0.06 -0.28 -0.12 | -0.91 0.01 -0.22 | 0.25 -0.36 0.16 |
| F23 | 1.13 0.32 0.06 | 0.67 1.25 0.66 | 1.10 0.64 0.97 | 0.43 0.56 0.90 | -0.75 -0.51 0.53 | 0.10 0.71 0.43 |
| F24 | -0.48 -0.27 0.52 | -0.11 -0.69 -0.10 | -0.02 0.51 -0.67 | -0.42 -0.03 -0.27 | -0.07 -0.29 -1.01 | 0.36 -1.04 0.36 |
| F25 | -0.40 -1.47 -0.81 | -0.56 2.08 1.19 | 0.19 0.92 0.05 | -0.21 -0.20 0.89 | -0.77 -1.10 -1.19 | 0.15 -0.11 0.16 |
| F26 | 0.01 -0.77 -0.75 | 0.56 0.84 -0.82 | 0.25 0.55 -0.71 | 0.13 -0.64 0.57 | -0.21 0.15 0.13 | -0.23 0.35 -0.11 |
| F27 | 1.29 0.54 0.05 | 1.22 -1.00 0.17 | -1.14 -0.18 1.16 | -0.12 1.27 -0.35 | 0.62 0.01 0.14 | -0.42 -0.26 -0.31 |
| F28 | 1.93 0.94 -0.70 | -0.26 -0.03 -0.34 | 0.61 0.25 0.54 | -0.44 0.43 0.04 | -0.66 -0.83 2.43 | 0.00 1.27 -0.35 |
| F29 | 0.85 -0.13 0.42 | 0.90 1.12 0.37 | -0.56 -0.17 0.11 | 0.59 -0.81 0.89 | 0.07 0.11 0.67 | 0.10 0.42 -0.38 |
| F30 | 0.84 0.80 -1.32 | -0.44 -0.90 0.10 | -1.05 -0.58 -1.24 | 0.70 -0.73 -0.78 | -0.51 0.01 0.08 | 0.12 -0.61 1.30 |
| F31 | 0.04 1.14 -0.43 | -0.59 -0.33 0.26 | 0.45 0.09 -0.25 | -0.24 0.49 -0.33 | -0.91 -1.11 0.72 | -0.34 -1.06 0.11 |
| F32 | -0.63 0.86 -1.07 | -1.92 1.01 1.22 | -0.68 0.27 1.74 | -0.57 1.28 0.84 | 0.78 0.11 -1.39 | 0.49 -1.68 0.51 |
| F33 | 0.06 -0.26 1.01 | 0.57 -2.03 0.54 | -0.19 -0.15 -0.72 | 0.22 0.21 -0.66 | 0.40 0.35 -0.63 | -1.28 -0.39 -0.42 |
| F34 | 0.18 0.34 0.19 | 0.24 0.99 -0.12 | -0.53 -0.32 0.05 | 0.57 -0.92 0.15 | -0.15 0.24 -0.53 | 1.16 -0.68 0.54 |
| F35 | -1.62 -0.33 -0.10 | 0.39 1.24 0.28 | -0.40 -0.39 1.72 | -0.07 0.54 0.79 | 1.18 0.05 0.34 | 1.18 0.80 0.32 |
| F36 | 0.11 0.55 -1.00 | 0.03 1.50 -0.57 | 0.43 -0.45 0.85 | 0.85 0.34 0.49 | 0.79 0.66 0.27 | -0.36 0.52 0.02 |
| Na1 | 1.78 1.67 -0.24 | 0.58 1.00 -0.83 | -0.49 -0.88 0.29 | 0.62 0.45 -0.17 | 0.57 1.05 0.68 | -0.34 0.56 -0.02 |
| Na2 | -1.42 -1.31 0.60 | 1.23 -0.76 -1.75 | 0.73 0.45 -1.57 | 0.26 -1.74 -1.52 | 0.88 1.00 0.18 | -0.83 0.39 1.03 |
| Na3 | 1.54 -1.16 0.97 | -0.23 -1.17 0.44 | 0.46 -0.50 1.81 | -0.03 -0.68 0.35 | 0.71 -0.77 0.25 | -0.86 -0.56 0.53 |
| Na4 | -0.45 -0.29 0.43 | 0.96 -1.79 0.56 | 0.00 0.91 -0.71 | -0.23 0.67 0.22 | -0.42 -0.70 -0.67 | -0.94 -0.90 -0.51 |
| Na5 | -2.47 0.18 0.03 | 1.43 0.31 0.25 | 0.35 -0.42 -0.94 | 0.35 0.75 -0.53 | 0.05 0.00 1.12 | -0.68 1.35 -0.94 |
| Na6 | -0.21 0.28 -0.33 | -1.70 -0.42 0.40 | -0.27 0.26 0.26 | 0.17 0.03 -0.32 | 0.99 0.00 -0.28 | -0.32 -0.34 0.60 |
| Na7 | 0.05 0.10 -0.27 | 0.43 -0.40 0.16 | -0.34 -0.06 0.46 | 0.54 -0.95 1.10 | -0.37 0.46 -0.20 | 0.48 0.32 0.00 |
| Si1 | 1.21 0.11 0.93 | -0.21 -0.31 0.34 | -0.20 -0.26 0.60 | 0.34 -0.11 0.77 | 0.57 0.08 0.64 | 0.14 0.71 -0.01 |
| Si2 | -0.04 -0.27 -0.74 | -0.44 -0.14 0.00 | -0.63 -0.47 0.16 | 0.56 -0.58 -0.45 | -0.03 0.31 -0.67 | -0.18 -0.63 0.70 |
| Si3 | -1.80 0.05 -0.11 | -0.57 0.32 0.32 | 0.34 0.35 0.48 | -0.53 0.49 0.58 | -0.40 -0.29 -0.88 | 0.50 -1.47 0.14 |
| Si4 | 1.12 -0.10 -0.45 | 0.41 0.53 -0.29 | 0.31 -0.08 -0.60 | 0.29 -0.32 -0.07 | 0.37 0.33 0.68 | -0.35 1.01 -0.06 |
| Si5 | -0.45 -0.22 0.76 | 0.77 -0.76 0.47 | -0.34 -0.10 -0.86 | 0.05 0.47 -0.35 | 0.58 0.31 -0.65 | -0.50 -0.57 -0.28 |
| Si6 | 0.37 0.18 -0.28 | -0.40 -0.36 0.13 | 0.53 0.36 0.92 | -0.60 0.54 -0.09 | -0.43 -0.53 0.97 | 0.42 0.61 -0.21 |
| K1 | 0.34 1.02 0.55 | -0.66 -0.34 -0.08 | 0.31 -0.86 0.70 | -0.12 -1.15 -0.50 | -0.07 0.58 0.22 | 0.56 -1.57 -0.38 |
| K2 | -4.24 -0.98 0.42 | -0.34 -0.32 0.67 | -1.56 0.15 1.19 | -0.25 0.80 -0.39 | 0.53 -0.10 -1.06 | 0.46 -0.47 -0.34 |
| K3 | 0.94 -1.87 0.17 | -0.19 -0.15 -0.05 | -0.63 -0.94 1.20 | 0.77 0.57 -0.27 | 0.91 1.25 -1.35 | -0.91 0.20 1.38 |

They add this to e, in C/m²:

```
-0.075   0.008  -0.102   0.031   0.087  -0.064
-0.101  -0.025  -0.014  -0.099   0.028   0.002
 0.152  -0.101   0.008  -0.046  -0.059  -0.037
```

So the whole tensor is:

```
-0.076   0.002  -0.089   0.033   0.079  -0.071
-0.107  -0.014  -0.006  -0.102   0.029  -0.003
 0.140  -0.104   0.015  -0.042  -0.047  -0.032
```

Its largest entry has a size of 0.14 ± 0.01 C/m². Worked out again, it changes by 0.002 with every frequency raised by 0.46%, as the tests moved the first frozen mode, with its noise added in quadrature. With the field's response in HSE06 instead it is 0.14 C/m², which the error bar leaves out.

The same shifts lower the elastic constants by ΛᵀΦ⁻¹Λ/V, from a mean of 185.1 GPa for C₁₁, C₂₂ and C₃₃ with the atoms held to 69.6. At zero field, in GPa, they are:

```
55.3  28.0  25.7  -2.3  -0.9   5.3
28.0  71.8  27.8   0.8   1.0   0.9
25.7  27.8  81.8  -4.0  -2.7   0.0
-2.3   0.8  -4.0  21.1   0.4   2.3
-0.9   1.0  -2.7   0.4  13.4   1.7
 5.3   0.9   0.0   2.3   1.7  15.0
```

The response to a stress is d = e C⁻¹, in pC/N:

```
-0.54   0.51  -0.79   1.80   6.33  -5.61
-2.79   0.76   0.35  -5.29   1.96   1.33
 4.39  -2.94  -0.35  -1.09  -2.65  -3.04
```

Over all directions, the largest longitudinal coefficient, the charge on two faces for a force across them, is 5.9 ± 0.3 pC/N, along (-0.81, -0.21, 0.54). Worked out again, it changes by 0.25 with every frequency raised by 0.46%, as the tests moved the first frozen mode, with its noise added in quadrature. With the field's response in HSE06 instead it is 5.9 pC/N, which the error bar leaves out. The strained cells' mesh, cutoff and step weren't tested, and aren't in these error bars. In Kelvin's form, which doubles the shear constants, the lowest eigenvalue of the elastic constants is 21.9 GPa.

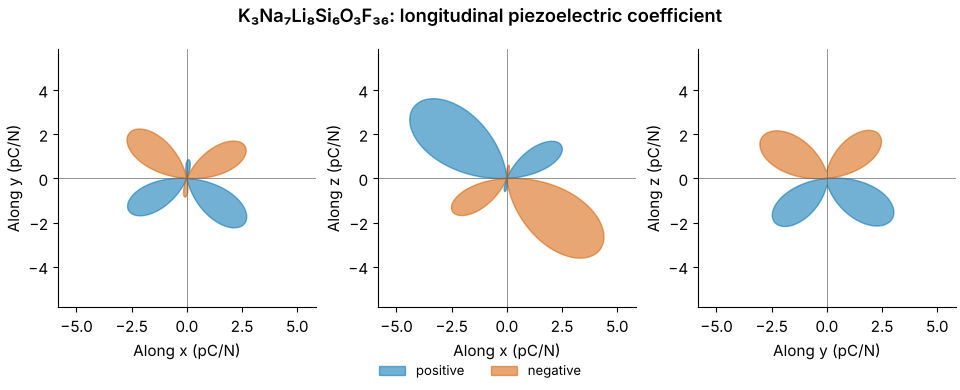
The longitudinal piezoelectric coefficient of ordering F1-6 (P1) in the three Cartesian planes. The distance from the centre is its size along that direction, and the colour its sign. A plane that looks empty has almost none.

#### Polarisation

The point group 1 is polar. A polarisation has a meaning only against a non-polar reference, and no centrosymmetric arrangement was found in this cell, so none is given.

#### Second harmonics

Third-order perturbation theory in r²SCAN gives the electrons' static second-order susceptibility, half of which is the second-harmonic tensor. In pm/V, with the harmonic's polarisation as rows and the pump's pairs xx, yy, zz, yz, xz and xy as columns, it returned the susceptibility:

```
 0.0876  -0.0021  -0.0717   0.0318  -0.0505   0.0123
 0.0123   0.0093   0.0228  -0.0062   0.0318  -0.0021
-0.0505  -0.0062  -0.0433   0.0228  -0.0717   0.0318
```

Halved and averaged over the symmetry, that is:

```
 0.044  -0.001  -0.036   0.016  -0.025   0.006
 0.006   0.005   0.011  -0.003   0.016  -0.001
-0.025  -0.003  -0.022   0.011  -0.036   0.016
```

The largest static second-harmonic coefficient is d₁₁ = 0.0438 ± 0.0002 pm/V, and the root mean square for a powder is 0.0375. That error bar is the program's own estimate, and leaves out the cutoff and the relaxation's tolerance, which can matter more. These are the limits at long wavelength. The indices' dispersion, which decides whether the phases can be matched, isn't included.

These values belong to single orderings and aren't averaged. A disordered crystal that holds each ordering and its inverse equally has no net piezoelectricity, polarisation or second harmonic.

The error bars are numerical, and rounded up. They leave out the functional's own error, which is usually the larger, and all effects of temperature.

These are this log's own runs. The modes and the unstrained crystal's tensors are from those of the earlier logs, whose wall times name their builds.

```
Our DFT code, r²SCAN+rVV10, the stress and forces of a strained cell: 63 atoms (P1 at rest), 4×3×3 k-points, 500 eV, 22 s (median of 12 runs) on one NVIDIA H100 GPU
Our DFT code, r²SCAN+rVV10, the stress and forces of a strained cell: 63 atoms (P1 at rest), 4×3×3 k-points, 500 eV, 23 s (median of 12 runs) on one NVIDIA H100 GPU
```

### Limits

All values are at 0 K, for a single domain.

## Infrared spectrum and reflectivity: polymorph F1 of K3Na7Li8Si6O3F36

Polymorph F1 of K3Na7Li8Si6O3F36 has several orderings, and each that is calculated stands for those nearest to it. At 300 K, ordering F1-1 (P1) stands for 87% and ordering F1-6 (P1) stands for 13% of the polymorph.

### Ordering F1-1 (P1)

#### The lines

A vibration absorbs infrared light if it moves charge. Its dipole p is the sum over the atoms of the Born charge times the mass-weighted eigenvector over the root of the mass. The modes are from r²SCAN+rVV10 and the Born charges from r²SCAN, both in our DFT code. A line's strength, averaged over directions, is 974.88 |p|² in km/mol of cells, with p in e/√amu. For the strongest, at 675 cm⁻¹ (A), that is 974.88 × 0.88949 = 867.1 km/mol, and the cell holds one formula unit.

| cm⁻¹ | µm | Symmetry | Strength (km/mol per formula unit) | Share of all (%) | Share along x, y, z (%) | Kinetic energy and motion |
| --- | --- | --- | --- | --- | --- | --- |
| 48.6 | 206.0 | A | 14.2 | 0.1 | 77 22 1 | F 69% |
| 51.2 | 195.4 | A | 16.3 | 0.1 | 38 6 56 | F 76% |
| 54.5 | 183.5 | A | 8.51 | 0.0 | 5 68 27 | F 61%, Na 18% |
| 57.4 | 174.4 | A | 1.57 | 0.0 | 25 70 5 | F 64%, Na 16% |
| 60.9 | 164.1 | A | 16.3 | 0.1 | 37 56 7 | F 66%, Na 16% |
| 65.1 | 153.7 | A | 22.9 | 0.1 | 39 51 10 | F 67%, Na 20% |
| 72.6 | 137.7 | A | 16.5 | 0.1 | 93 2 5 | F 58%, K 18% |
| 74.3 | 134.6 | A | 6.84 | 0.0 | 0 36 63 | F 55%, Na 17% |
| 76.5 | 130.7 | A | 32.9 | 0.2 | 4 5 91 | F 52%, K 25% |
| 78.5 | 127.3 | A | 4.37 | 0.0 | 2 85 13 | F 44%, K 40% |
| 82.3 | 121.5 | A | 21.6 | 0.1 | 72 11 17 | F 57%, Na 17% |
| 83.8 | 119.4 | A | 25.0 | 0.1 | 5 89 6 | F 61% |
| 86.7 | 115.3 | A | 4.26 | 0.0 | 60 2 38 | F 57%, Na 21% |
| 92.3 | 108.4 | A | 9.99 | 0.1 | 49 47 4 | F 66% |
| 93.6 | 106.9 | A | 2.67 | 0.0 | 11 75 14 | F 60%, K 16% |
| 97.9 | 102.1 | A | 16.5 | 0.1 | 83 16 1 | K 41%, F 37% |
| 100.8 | 99.2 | A | 46.0 | 0.2 | 24 55 21 | F 59% |
| 102.1 | 98.0 | A | 30.4 | 0.2 | 11 7 82 | F 54%, K 19%, Na 16% |
| 103.4 | 96.8 | A | 32.2 | 0.2 | 7 12 81 | F 48%, Na 34% |
| 105.1 | 95.2 | A | 8.67 | 0.0 | 37 61 2 | F 49%, K 32% |
| 106.9 | 93.5 | A | 9.68 | 0.1 | 70 27 3 | F 43%, K 37% |
| 111.8 | 89.4 | A | 5.34 | 0.0 | 49 0 51 | F 61%, Na 16% |
| 112.8 | 88.7 | A | 30.8 | 0.2 | 13 2 85 | F 51%, K 23%, Na 17% |
| 116.3 | 86.0 | A | 1.74 | 0.0 | 57 42 1 | F 63%, K 16% |
| 120.5 | 83.0 | A | 77.1 | 0.4 | 16 22 61 | F 61%, K 19% |
| 121.1 | 82.6 | A | 13.3 | 0.1 | 17 5 78 | F 40%, K 33%, Na 21% |
| 125.1 | 80.0 | A | 45.4 | 0.2 | 25 59 15 | F 45%, K 28%, Na 16% |
| 127.1 | 78.7 | A | 5.62 | 0.0 | 26 41 33 | F 54%, Na 26% |
| 127.8 | 78.2 | A | 7.23 | 0.0 | 9 76 15 | F 51%, K 20%, Na 16% |
| 131.5 | 76.1 | A | 20.7 | 0.1 | 8 12 79 | F 43%, K 23%, Na 21% |
| 133.0 | 75.2 | A | 14.2 | 0.1 | 21 3 76 | F 57%, K 16% |
| 135.0 | 74.1 | A | 29.0 | 0.2 | 37 62 1 | K 45%, F 34%, Na 15% |
| 140.1 | 71.4 | A | 14.8 | 0.1 | 18 9 72 | F 49%, Na 24% |
| 143.8 | 69.5 | A | 9.80 | 0.1 | 0 88 12 | F 41%, Na 27%, K 23% |
| 145.1 | 68.9 | A | 55.6 | 0.3 | 86 14 0 | F 38%, K 36%, Na 18% |
| 147.8 | 67.6 | A | 27.9 | 0.1 | 20 23 57 | Na 40%, F 39% |
| 149.4 | 66.9 | A | 20.5 | 0.1 | 98 0 2 | F 45%, Na 30%, K 15% |
| 152.6 | 65.6 | A | 27.1 | 0.1 | 38 60 2 | F 41%, Na 25%, K 24% |
| 154.3 | 64.8 | A | 21.5 | 0.1 | 88 0 12 | F 48%, Na 29% |
| 158.9 | 62.9 | A | 55.4 | 0.3 | 1 31 67 | F 49%, Na 25% |
| 160.3 | 62.4 | A | 35.5 | 0.2 | 0 1 99 | F 43%, Na 37% |
| 163.0 | 61.3 | A | 33.7 | 0.2 | 7 1 92 | F 49%, Na 39% |
| 166.0 | 60.2 | A | 119 | 0.6 | 65 21 14 | F 41%, Na 34%, K 17% |
| 167.3 | 59.8 | A | 16.6 | 0.1 | 94 1 5 | Na 40%, F 38% |
| 171.4 | 58.3 | A | 28.7 | 0.2 | 21 60 18 | F 48%, Na 30% |
| 174.8 | 57.2 | A | 29.4 | 0.2 | 93 6 1 | F 62%, Na 19% |
| 177.5 | 56.3 | A | 34.8 | 0.2 | 27 1 72 | Na 46%, F 35% |
| 181.9 | 55.0 | A | 14.4 | 0.1 | 36 60 3 | F 52%, Na 34% |
| 183.4 | 54.5 | A | 68.6 | 0.4 | 68 29 3 | F 45%, Na 35% |
| 187.6 | 53.3 | A | 27.4 | 0.1 | 45 4 50 | F 40%, Na 36%, Li 16% |
| 190.5 | 52.5 | A | 57.1 | 0.3 | 37 51 13 | F 53%, Na 37% |
| 194.2 | 51.5 | A | 89.6 | 0.5 | 0 34 65 | F 50%, Na 27% |
| 197.9 | 50.5 | A | 59.3 | 0.3 | 0 92 8 | F 50%, Na 34% |
| 201.0 | 49.7 | A | 7.49 | 0.0 | 20 12 68 | F 48%, Na 38% |
| 202.0 | 49.5 | A | 43.9 | 0.2 | 11 74 15 | F 62%, Na 28% |
| 203.3 | 49.2 | A | 8.33 | 0.0 | 6 54 41 | Na 47%, F 45% |
| 207.5 | 48.2 | A | 29.7 | 0.2 | 18 10 71 | Na 46%, F 42% |
| 211.1 | 47.4 | A | 5.56 | 0.0 | 16 1 84 | F 63%, Na 23% |
| 213.0 | 46.9 | A | 4.59 | 0.0 | 34 2 64 | F 57%, Na 33% |
| 214.0 | 46.7 | A | 47.4 | 0.2 | 1 73 26 | F 67%, Na 22% |
| 217.4 | 46.0 | A | 61.7 | 0.3 | 49 50 1 | F 56%, Na 33% |
| 218.7 | 45.7 | A | 18.0 | 0.1 | 64 36 0 | F 66%, Na 24% |
| 223.7 | 44.7 | A | 27.5 | 0.1 | 24 72 3 | F 65%, Na 18% |
| 224.3 | 44.6 | A | 37.9 | 0.2 | 0 98 2 | F 65%, Na 23% |
| 228.1 | 43.8 | A | 47.8 | 0.3 | 35 60 5 | F 55%, Na 32% |
| 233.4 | 42.8 | A | 13.4 | 0.1 | 0 26 74 | F 59%, Na 25% |
| 235.1 | 42.5 | A | 30.8 | 0.2 | 4 16 80 | F 59%, Na 28% |
| 237.5 | 42.1 | A | 67.9 | 0.4 | 0 99 1 | F 57%, Na 28% |
| 238.8 | 41.9 | A | 10.2 | 0.1 | 84 2 14 | F 73% |
| 245.3 | 40.8 | A | 2.73 | 0.0 | 37 34 29 | F 80% |
| 249.0 | 40.2 | A | 21.8 | 0.1 | 1 82 18 | F 64%, Na 20% |
| 251.1 | 39.8 | A | 35.5 | 0.2 | 28 47 25 | F 59%, Na 23% |
| 255.5 | 39.1 | A | 17.8 | 0.1 | 1 1 98 | F 64%, Li 22% |
| 261.6 | 38.2 | A | 4.70 | 0.0 | 5 38 57 | F 70% |
| 263.1 | 38.0 | A | 55.5 | 0.3 | 31 69 0 | F 68%, Na 15% |
| 270.5 | 37.0 | A | 6.02 | 0.0 | 10 88 2 | F 74% |
| 272.7 | 36.7 | A | 23.7 | 0.1 | 21 20 59 | F 65%, Na 21% |
| 276.0 | 36.2 | A | 110 | 0.6 | 8 0 92 | F 69%, Na 20%; bends Si₂OF₁₀ groups |
| 279.2 | 35.8 | A | 30.5 | 0.2 | 5 14 81 | F 74%; bends Si₂OF₁₀ groups |
| 285.4 | 35.0 | A | 10.8 | 0.1 | 5 3 91 | F 85%; bends Si₂OF₁₀ groups |
| 287.2 | 34.8 | A | 14.8 | 0.1 | 96 3 1 | F 76%; bends Si₂OF₁₀ groups |
| 291.3 | 34.3 | A | 23.3 | 0.1 | 11 0 89 | F 78%; bends Si₂OF₁₀ groups |
| 295.7 | 33.8 | A | 46.5 | 0.2 | 31 1 69 | F 80%; bends Si₂OF₁₀ groups |
| 297.6 | 33.6 | A | 36.3 | 0.2 | 2 60 37 | F 76%; bends Si₂OF₁₀ groups |
| 299.1 | 33.4 | A | 8.18 | 0.0 | 2 5 94 | F 94%; bends Si₂OF₁₀ groups |
| 301.8 | 33.1 | A | 26.8 | 0.1 | 14 84 2 | F 63%, Li 17%, Na 17% |
| 303.7 | 32.9 | A | 65.9 | 0.3 | 17 46 37 | F 79%; bends Si₂OF₁₀ groups |
| 308.0 | 32.5 | A | 116 | 0.6 | 52 22 26 | F 54%, Na 39% |
| 313.1 | 31.9 | A | 20.4 | 0.1 | 26 64 10 | F 76%, Na 17%; bends Si₂OF₁₀ groups |
| 317.8 | 31.5 | A | 32.9 | 0.2 | 0 55 44 | F 67%, Na 19% |
| 320.4 | 31.2 | A | 71.8 | 0.4 | 49 3 48 | F 72%, Na 16%; bends Si₂OF₁₀ groups |
| 328.2 | 30.5 | A | 94.9 | 0.5 | 0 24 76 | F 52%, Li 29%, Na 15% |
| 332.6 | 30.1 | A | 85.8 | 0.5 | 23 11 66 | F 68%, Li 17% |
| 337.0 | 29.7 | A | 37.9 | 0.2 | 33 22 44 | F 70%, Li 24% |
| 344.4 | 29.0 | A | 213 | 1.1 | 26 63 11 | F 57%, Li 25% |
| 347.6 | 28.8 | A | 29.2 | 0.2 | 100 0 0 | F 73%; bends Si₂OF₁₀ groups |
| 351.4 | 28.5 | A | 28.2 | 0.1 | 4 0 96 | F 78%; bends Si₂OF₁₀ groups |
| 353.9 | 28.3 | A | 94.2 | 0.5 | 5 5 89 | F 70%, Li 23%; bends Si₂OF₁₀ groups |
| 357.9 | 27.9 | A | 9.19 | 0.0 | 1 89 10 | F 59%, Li 36% |
| 361.3 | 27.7 | A | 16.3 | 0.1 | 33 6 61 | F 65%, Li 25%; bends Si₂OF₁₀ groups |
| 362.6 | 27.6 | A | 81.5 | 0.4 | 8 73 19 | F 73%; bends Si₂OF₁₀ groups |
| 366.9 | 27.3 | A | 97.1 | 0.5 | 30 0 70 | F 64%, Li 28%; bends Si₂OF₁₀ groups |
| 369.5 | 27.1 | A | 53.9 | 0.3 | 65 33 3 | F 57%, Li 39% |
| 372.0 | 26.9 | A | 71.4 | 0.4 | 3 91 5 | F 70%, Li 24% |
| 374.5 | 26.7 | A | 55.2 | 0.3 | 14 14 72 | F 76%, Li 18%; bends Si₂OF₁₀ groups |
| 377.5 | 26.5 | A | 36.7 | 0.2 | 52 5 43 | F 70%, Li 25% |
| 383.4 | 26.1 | A | 35.2 | 0.2 | 45 19 36 | F 77%, Li 17%; bends Si₂OF₁₀ groups |
| 387.1 | 25.8 | A | 32.0 | 0.2 | 14 49 36 | F 85%; bends Si₂OF₁₀ groups |
| 388.4 | 25.7 | A | 93.8 | 0.5 | 25 7 68 | F 70%, Li 25%; bends Si₂OF₁₀ groups |
| 395.6 | 25.3 | A | 106 | 0.6 | 53 22 25 | F 73%, Li 23%; bends Si₂OF₁₀ groups |
| 396.9 | 25.2 | A | 87.9 | 0.5 | 81 11 8 | F 73%, Li 22%; bends Si₂OF₁₀ groups |
| 404.5 | 24.7 | A | 38.9 | 0.2 | 30 29 41 | F 77%, Li 18%; bends Si₂OF₁₀ groups |
| 409.0 | 24.5 | A | 104 | 0.5 | 2 97 0 | F 67%, Li 28%; bends Si₂OF₁₀ groups |
| 416.0 | 24.0 | A | 156 | 0.8 | 22 67 11 | F 53%, Li 40% |
| 422.5 | 23.7 | A | 102 | 0.5 | 47 29 25 | F 78%; bends Si₂OF₁₀ groups |
| 428.4 | 23.3 | A | 319 | 1.7 | 1 25 74 | Li 48%, F 42% |
| 435.3 | 23.0 | A | 44.6 | 0.2 | 3 3 94 | F 82%; bends Si₂OF₁₀ groups |
| 438.9 | 22.8 | A | 113 | 0.6 | 8 79 13 | F 69%, Li 21% |
| 440.4 | 22.7 | A | 105 | 0.6 | 76 11 13 | F 81% |
| 443.6 | 22.5 | A | 100 | 0.5 | 19 6 75 | F 76%; bends Si₂OF₁₀ groups |
| 448.4 | 22.3 | A | 47.7 | 0.3 | 29 71 0 | F 85% |
| 449.1 | 22.3 | A | 79.0 | 0.4 | 8 62 29 | F 77%; bends Si₂OF₁₀ groups |
| 450.4 | 22.2 | A | 37.3 | 0.2 | 50 38 12 | F 82% |
| 451.9 | 22.1 | A | 43.4 | 0.2 | 1 7 91 | F 83%; bends Si₂OF₁₀ groups |
| 454.9 | 22.0 | A | 150 | 0.8 | 0 19 81 | F 82%; bends Si₂OF₁₀ groups |
| 456.6 | 21.9 | A | 18.9 | 0.1 | 31 30 38 | F 69%, Li 16%; bends Si₂OF₁₀ groups |
| 458.1 | 21.8 | A | 10.7 | 0.1 | 28 6 66 | F 81% |
| 461.3 | 21.7 | A | 89.4 | 0.5 | 41 58 1 | F 74%, Li 16% |
| 462.3 | 21.6 | A | 42.9 | 0.2 | 11 66 23 | F 81%; bends Si₂OF₁₀ groups |
| 465.8 | 21.5 | A | 39.6 | 0.2 | 1 1 98 | F 79% |
| 468.5 | 21.3 | A | 33.6 | 0.2 | 5 7 87 | F 73%, Li 20% |
| 472.1 | 21.2 | A | 12.6 | 0.1 | 5 49 46 | F 79% |
| 474.4 | 21.1 | A | 37.9 | 0.2 | 35 13 52 | F 79% |
| 479.1 | 20.9 | A | 100 | 0.5 | 75 5 20 | F 81% |
| 482.5 | 20.7 | A | 160 | 0.8 | 2 1 97 | F 61%, Li 30% |
| 483.2 | 20.7 | A | 228 | 1.2 | 58 37 5 | F 71%, Li 15% |
| 484.5 | 20.6 | A | 28.7 | 0.2 | 0 99 0 | F 65%, Li 24% |
| 487.2 | 20.5 | A | 121 | 0.6 | 17 80 3 | F 80%; bends Si₂OF₁₀ groups |
| 489.2 | 20.4 | A | 128 | 0.7 | 11 7 81 | F 73%, Li 18% |
| 493.0 | 20.3 | A | 421 | 2.2 | 12 87 1 | F 46%, Li 45% |
| 493.5 | 20.3 | A | 217 | 1.1 | 88 1 11 | F 60%, Li 22% |
| 498.0 | 20.1 | A | 219 | 1.2 | 96 2 2 | F 64%, Li 30% |
| 500.6 | 20.0 | A | 467 | 2.5 | 89 4 6 | F 52%, Li 40% |
| 502.9 | 19.9 | A | 21.2 | 0.1 | 1 15 84 | F 65%, Li 19% |
| 504.6 | 19.8 | A | 90.5 | 0.5 | 10 80 10 | F 66%, Li 19% |
| 508.2 | 19.7 | A | 201 | 1.1 | 97 0 3 | F 49%, Li 26%, O 16% |
| 515.2 | 19.4 | A | 106 | 0.6 | 38 61 1 | F 44%, O 23%, Li 18% |
| 520.9 | 19.2 | A | 161 | 0.8 | 36 10 54 | F 50%, O 27%; bends Si₂OF₁₀ groups |
| 523.4 | 19.1 | A | 107 | 0.6 | 34 65 2 | F 46%, Li 29% |
| 528.9 | 18.9 | A | 139 | 0.7 | 15 27 58 | F 40%, Li 28%, Si 21% |
| 532.8 | 18.8 | A | 9.20 | 0.0 | 77 1 22 | F 45%, O 34%; bends Si₂OF₁₀ groups |
| 534.7 | 18.7 | A | 170 | 0.9 | 3 93 5 | F 45%, O 27%, Li 19%; bends Si₂OF₁₀ groups |
| 542.2 | 18.4 | A | 32.4 | 0.2 | 8 33 59 | F 45%, Li 32%, O 17% |
| 547.5 | 18.3 | A | 91.1 | 0.5 | 84 14 2 | F 38%, Li 38% |
| 549.5 | 18.2 | A | 184 | 1.0 | 59 40 1 | F 44%, Li 36% |
| 560.6 | 17.8 | A | 187 | 1.0 | 15 2 83 | Li 53%, F 39% |
| 563.7 | 17.7 | A | 66.3 | 0.3 | 1 1 99 | F 37%, Li 30%, O 27% |
| 569.4 | 17.6 | A | 288 | 1.5 | 36 25 39 | Li 68%, F 24% |
| 591.9 | 16.9 | A | 74.3 | 0.4 | 20 16 63 | Li 66%, F 27% |
| 602.2 | 16.6 | A | 3.16 | 0.0 | 9 84 7 | Li 55%, F 33% |
| 605.4 | 16.5 | A | 51.8 | 0.3 | 14 27 60 | F 70%; stretches Si–F |
| 612.8 | 16.3 | A | 37.1 | 0.2 | 1 2 98 | F 63%, Li 18%; stretches Si–F |
| 616.4 | 16.2 | A | 126 | 0.7 | 99 0 1 | F 74%; stretches Si–F |
| 620.0 | 16.1 | A | 295 | 1.6 | 95 1 3 | F 78%; stretches Si–F |
| 623.0 | 16.1 | A | 264 | 1.4 | 54 21 25 | F 44%, Li 42% |
| 626.8 | 16.0 | A | 136 | 0.7 | 14 34 52 | F 54%, Li 33%; stretches Si–F |
| 635.8 | 15.7 | A | 290 | 1.5 | 51 20 30 | F 48%, Li 29%, Si 21%; stretches Si–F |
| 641.5 | 15.6 | A | 214 | 1.1 | 0 12 87 | Li 38%, F 37%, Si 24% |
| 661.3 | 15.1 | A | 420 | 2.2 | 17 0 83 | Si 53%, F 29%, Li 17%; stretches Si–F out of phase |
| 675.1 | 14.8 | A | 867 | 4.6 | 13 18 69 | Si 63%, F 35%; stretches Si–F out of phase |
| 683.7 | 14.6 | A | 650 | 3.4 | 10 90 0 | Si 49%, F 31%, Li 19%; stretches Si–F out of phase |
| 684.2 | 14.6 | A | 432 | 2.3 | 3 96 1 | Si 60%, F 35%; stretches Si–F out of phase |
| 696.7 | 14.4 | A | 831 | 4.4 | 49 48 4 | Si 60%, F 35%; stretches Si–F out of phase |
| 704.7 | 14.2 | A | 770 | 4.0 | 2 52 46 | Si 58%, F 38%; stretches Si–F out of phase |
| 711.6 | 14.1 | A | 486 | 2.6 | 22 39 39 | Si 62%, F 34%; stretches Si–F out of phase |
| 712.8 | 14.0 | A | 786 | 4.1 | 12 1 86 | Si 62%, F 33%; stretches Si–F out of phase |
| 730.3 | 13.7 | A | 138 | 0.7 | 74 24 2 | Si 64%, F 32%; stretches Si–F out of phase |
| 736.2 | 13.6 | A | 42.6 | 0.2 | 62 27 11 | Si 60%, F 35%; stretches Si–F out of phase |
| 753.1 | 13.3 | A | 106 | 0.6 | 50 18 31 | Si 65%, F 31% |
| 754.2 | 13.3 | A | 126 | 0.7 | 2 93 5 | Si 64%, F 31%; stretches Si–F out of phase |
| 762.1 | 13.1 | A | 63.1 | 0.3 | 1 99 0 | Si 61%, F 35%; stretches Si–F out of phase |
| 771.5 | 13.0 | A | 11.4 | 0.1 | 3 87 10 | Si 65%, F 30% |
| 801.9 | 12.5 | A | 61.8 | 0.3 | 15 85 0 | Si 62%, F 32%; stretches Si–F out of phase |
| 949.5 | 10.5 | A | 638 | 3.4 | 78 21 1 | O 81%; stretches Si–O out of phase |
| 989.3 | 10.1 | A | 778 | 4.1 | 67 25 8 | O 82%; stretches Si–O out of phase |
| 1008.1 | 9.9 | A | 600 | 3.2 | 64 9 27 | O 81%; stretches Si–O out of phase |

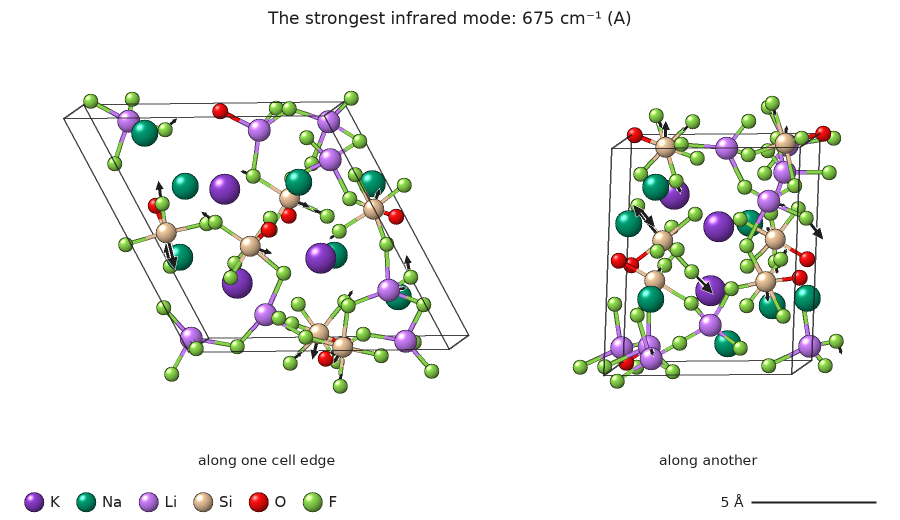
The strongest infrared mode of ordering F1-1 (P1), at 675 cm⁻¹ (A). Its kinetic energy and motion: Si 63%, F 35%; stretches Si–F out of phase. The arrows give the atoms' displacements, much enlarged and seen along two edges of the cell. Those under 15% of the largest are left out.

#### The spectrum

A line's oscillator tensor is S(αβ) = 4π(e²/4πε₀) p(α) p(β)/V, with e²/4πε₀ = 14.400 eV Å and V = 738.40 Å³, times 521.47² to put it in cm⁻². With ε∞, from the permittivity's run, in the last row:

| cm⁻¹ | S xx | yy | zz | yz | xz | xy |
| --- | --- | --- | --- | --- | --- | --- |
| 48.6 | 748 | 211 | 10 | -46 | 87 | -397 |
| 51.2 | 420 | 68 | 630 | 207 | -514 | -169 |
| 54.5 | 28 | 396 | 157 | -250 | -67 | 106 |
| 57.4 | 27 | 75 | 5 | 20 | 12 | 45 |
| 60.9 | 416 | 620 | 78 | 220 | 180 | 508 |
| 65.1 | 609 | 799 | 157 | 354 | -309 | -698 |
| 72.6 | 1048 | 21 | 59 | 35 | -249 | -147 |
| 74.3 | 0 | 170 | 297 | -225 | -10 | 8 |
| 76.5 | 95 | 105 | 2050 | -463 | 442 | -100 |
| 78.5 | 7 | 253 | 39 | -99 | -16 | 41 |
| 82.3 | 1058 | 161 | 258 | 204 | -522 | -413 |
| 83.8 | 88 | 1518 | 104 | 397 | 95 | 365 |
| 86.7 | 176 | 6 | 110 | 25 | -139 | -31 |
| 92.3 | 338 | 321 | 24 | 88 | -90 | -329 |
| 93.6 | 20 | 137 | 26 | -59 | -23 | 52 |
| 97.9 | 936 | 178 | 10 | -42 | -97 | 409 |
| 100.8 | 749 | 1730 | 666 | -1073 | 706 | -1138 |
| 102.1 | 224 | 144 | 1712 | -497 | -620 | 180 |
| 103.4 | 148 | 269 | 1786 | -693 | -515 | 200 |
| 105.1 | 219 | 364 | 10 | 61 | -48 | -282 |
| 106.9 | 464 | 181 | 17 | -56 | 89 | -289 |
| 111.8 | 178 | 1 | 186 | 13 | 182 | 13 |
| 112.8 | 271 | 36 | 1800 | -255 | 699 | -99 |
| 116.3 | 68 | 50 | 1 | 8 | 9 | 58 |
| 120.5 | 857 | 1185 | 3225 | -1955 | -1663 | 1008 |
| 121.1 | 156 | 43 | 713 | -175 | 333 | -82 |
| 125.1 | 785 | 1836 | 480 | 939 | 614 | 1200 |
| 127.1 | 100 | 158 | 126 | 141 | -112 | -126 |
| 127.8 | 45 | 374 | 75 | 168 | -58 | -129 |
| 131.5 | 117 | 175 | 1126 | -443 | 363 | -143 |
| 133.0 | 201 | 28 | 743 | -143 | -387 | 75 |
| 135.0 | 731 | 1231 | 18 | 148 | -114 | -949 |
| 140.1 | 184 | 95 | 729 | -263 | -367 | 132 |
| 143.8 | 1 | 590 | 79 | 216 | 8 | 21 |
| 145.1 | 3255 | 545 | 1 | -24 | 58 | -1331 |
| 147.8 | 390 | 437 | 1082 | -687 | 649 | -413 |
| 149.4 | 1368 | 0 | 30 | 3 | -202 | -19 |
| 152.6 | 700 | 1106 | 45 | 223 | 178 | 880 |
| 154.3 | 1292 | 3 | 178 | -22 | -480 | 58 |
| 158.9 | 47 | 1189 | 2548 | 1741 | -347 | -237 |
| 160.3 | 10 | 15 | 2402 | -191 | 152 | -12 |
| 163.0 | 160 | 24 | 2116 | -226 | -583 | 62 |
| 166.0 | 5322 | 1720 | 1126 | -1392 | 2448 | -3026 |
| 167.3 | 1067 | 10 | 55 | 24 | -242 | -106 |
| 171.4 | 420 | 1182 | 360 | -653 | -389 | 704 |
| 174.8 | 1862 | 129 | 18 | 48 | -182 | -490 |
| 177.5 | 634 | 24 | 1721 | 204 | -1044 | -124 |
| 181.9 | 358 | 589 | 34 | 142 | -110 | -459 |
| 183.4 | 3184 | 1371 | 137 | -434 | -662 | 2089 |
| 187.6 | 850 | 82 | 942 | -278 | 895 | -264 |
| 190.5 | 1434 | 1972 | 495 | 988 | -843 | -1682 |
| 194.2 | 21 | 2097 | 4008 | 2899 | 293 | 212 |
| 197.9 | 19 | 3716 | 320 | 1091 | 77 | 263 |
| 201.0 | 103 | 63 | 346 | -148 | -189 | 81 |
| 202.0 | 317 | 2220 | 461 | -1012 | 382 | -839 |
| 203.3 | 32 | 306 | 231 | -266 | 86 | -99 |
| 207.5 | 375 | 207 | 1450 | -548 | -737 | 279 |
| 211.1 | 59 | 2 | 318 | 28 | -137 | -12 |
| 213.0 | 105 | 7 | 201 | 38 | 146 | 27 |
| 214.0 | 21 | 2371 | 849 | 1419 | -135 | -225 |
| 217.4 | 2051 | 2111 | 57 | 348 | 343 | 2080 |
| 218.7 | 791 | 437 | 0 | -2 | 3 | -588 |
| 223.7 | 458 | 1356 | 66 | -298 | 174 | -788 |
| 224.3 | 7 | 2537 | 48 | -349 | 19 | -135 |
| 228.1 | 1141 | 1947 | 178 | 589 | -451 | -1490 |
| 233.4 | 0 | 238 | 680 | -403 | 7 | -4 |
| 235.1 | 88 | 333 | 1684 | 749 | 385 | 171 |
| 237.5 | 0 | 4610 | 28 | -357 | -2 | 26 |
| 238.8 | 586 | 15 | 95 | 37 | 235 | 93 |
| 245.3 | 69 | 64 | 53 | 59 | 61 | 67 |
| 249.0 | 10 | 1217 | 265 | 568 | 52 | 112 |
| 251.1 | 677 | 1146 | 605 | 833 | 640 | 881 |
| 255.5 | 15 | 15 | 1184 | -133 | -133 | 15 |
| 261.6 | 17 | 121 | 182 | 149 | 56 | 46 |
| 263.1 | 1180 | 2609 | 3 | 90 | 61 | 1754 |
| 270.5 | 40 | 364 | 8 | 55 | 18 | 120 |
| 272.7 | 341 | 332 | 949 | 562 | 569 | 337 |
| 276.0 | 611 | 19 | 6899 | -361 | 2053 | -107 |
| 279.2 | 104 | 284 | 1697 | -694 | -420 | 172 |
| 285.4 | 40 | 25 | 675 | 130 | -165 | -32 |
| 287.2 | 968 | 31 | 12 | -19 | -109 | 172 |
| 291.3 | 167 | 0 | 1422 | 21 | -487 | -7 |
| 295.7 | 978 | 21 | 2182 | 212 | -1461 | -142 |
| 297.6 | 62 | 1490 | 927 | -1176 | 240 | -304 |
| 299.1 | 9 | 26 | 524 | -117 | 67 | -15 |
| 301.8 | 248 | 1539 | 45 | 263 | -106 | -617 |
| 303.7 | 786 | 2061 | 1655 | -1847 | 1141 | -1273 |
| 308.0 | 4105 | 1753 | 2078 | -1908 | 2921 | -2682 |
| 313.1 | 365 | 893 | 133 | 345 | 221 | 571 |
| 317.8 | 9 | 1242 | 998 | -1114 | 93 | -104 |
| 320.4 | 2401 | 165 | 2341 | -622 | -2371 | 629 |
| 328.2 | 0 | 1570 | 4919 | -2779 | 24 | -14 |
| 332.6 | 1353 | 633 | 3880 | 1567 | -2291 | -925 |
| 337.0 | 867 | 576 | 1146 | -813 | 997 | -707 |
| 344.4 | 3820 | 9169 | 1539 | -3756 | -2424 | 5918 |
| 347.6 | 1992 | 6 | 1 | -2 | -41 | 114 |
| 351.4 | 68 | 4 | 1859 | 84 | 356 | 16 |
| 353.9 | 349 | 336 | 5754 | 1390 | -1418 | -342 |
| 357.9 | 4 | 560 | 64 | 189 | 16 | 49 |
| 361.3 | 367 | 64 | 682 | -208 | 500 | -153 |
| 362.6 | 462 | 4063 | 1047 | 2062 | 695 | 1370 |
| 366.9 | 1979 | 1 | 4659 | -68 | 3037 | -44 |
| 369.5 | 2383 | 1203 | 97 | -342 | -481 | 1693 |
| 372.0 | 156 | 4460 | 265 | -1088 | -204 | 835 |
| 374.5 | 527 | 534 | 2713 | 1204 | 1196 | 531 |
| 377.5 | 1298 | 127 | 1084 | -371 | -1186 | 406 |
| 383.4 | 1079 | 468 | 862 | 635 | 964 | 711 |
| 387.1 | 314 | 1077 | 796 | 926 | 500 | 581 |
| 388.4 | 1611 | 426 | 4372 | -1364 | -2654 | 828 |
| 395.6 | 3803 | 1604 | 1831 | 1714 | 2639 | 2470 |
| 396.9 | 4872 | 660 | 477 | -561 | -1524 | 1793 |
| 404.5 | 793 | 784 | 1080 | 920 | 926 | 789 |
| 409.0 | 144 | 6960 | 34 | -490 | -71 | 1002 |
| 416.0 | 2311 | 7100 | 1220 | 2943 | -1679 | -4051 |
| 422.5 | 3243 | 1994 | 1731 | -1858 | -2369 | 2543 |
| 428.4 | 263 | 5506 | 16025 | 9393 | -2054 | -1204 |
| 435.3 | 99 | 89 | 2860 | 505 | -531 | -94 |
| 438.9 | 606 | 6089 | 1043 | -2520 | -795 | 1921 |
| 440.4 | 5453 | 764 | 954 | -854 | 2281 | -2041 |
| 443.6 | 1294 | 387 | 5167 | -1415 | 2586 | -708 |
| 448.4 | 957 | 2306 | 0 | -10 | -7 | 1485 |
| 449.1 | 454 | 3371 | 1574 | 2304 | 845 | 1237 |
| 450.4 | 1265 | 966 | 318 | 554 | -634 | -1106 |
| 451.9 | 43 | 221 | 2701 | -773 | -341 | 97 |
| 454.9 | 0 | 1987 | 8251 | -4049 | -16 | 8 |
| 456.6 | 406 | 391 | 494 | -439 | -448 | 398 |
| 458.1 | 206 | 45 | 482 | -148 | 315 | -97 |
| 461.3 | 2497 | 3546 | 68 | 490 | 411 | 2976 |
| 462.3 | 335 | 1922 | 677 | 1141 | 476 | 802 |
| 465.8 | 27 | 21 | 2660 | -237 | 267 | -24 |
| 468.5 | 126 | 167 | 2007 | 578 | -503 | -145 |
| 472.1 | 42 | 425 | 397 | -411 | -130 | 134 |
| 474.4 | 906 | 332 | 1353 | -670 | 1108 | -549 |
| 479.1 | 5154 | 323 | 1388 | 669 | 2675 | 1289 |
| 482.5 | 223 | 144 | 10544 | -1232 | -1532 | 179 |
| 483.2 | 9043 | 5779 | 757 | 2091 | 2616 | 7229 |
| 484.5 | 8 | 1952 | 3 | 81 | -5 | -123 |
| 487.2 | 1392 | 6631 | 265 | 1325 | -607 | -3038 |
| 489.2 | 987 | 636 | 7114 | -2127 | -2650 | 792 |
| 493.0 | 3504 | 24996 | 265 | -2575 | -964 | 9359 |
| 493.5 | 13102 | 171 | 1558 | -517 | 4518 | -1498 |
| 498.0 | 14332 | 305 | 359 | 331 | -2268 | -2090 |
| 500.6 | 28545 | 1322 | 2064 | -1652 | 7675 | -6143 |
| 502.9 | 13 | 214 | 1220 | 511 | 128 | 54 |
| 504.6 | 626 | 4961 | 600 | 1726 | 613 | 1762 |
| 508.2 | 13343 | 17 | 369 | 80 | 2220 | 479 |
| 515.2 | 2758 | 4402 | 68 | -549 | -434 | 3484 |
| 520.9 | 4004 | 1051 | 5965 | -2504 | -4887 | 2052 |
| 523.4 | 2455 | 4740 | 117 | -744 | -536 | 3411 |
| 528.9 | 1462 | 2518 | 5522 | -3729 | 2841 | -1918 |
| 532.8 | 483 | 6 | 140 | -29 | 260 | -54 |
| 534.7 | 291 | 10811 | 527 | -2387 | -392 | 1774 |
| 542.2 | 172 | 726 | 1317 | -978 | 476 | -353 |
| 547.5 | 5254 | 855 | 120 | 320 | 793 | 2119 |
| 549.5 | 7378 | 5098 | 122 | 789 | 950 | 6133 |
| 560.6 | 1886 | 261 | 10615 | 1665 | -4474 | -702 |
| 563.7 | 33 | 24 | 4478 | -327 | 384 | -28 |
| 569.4 | 7138 | 4830 | 7711 | 6102 | -7419 | -5871 |
| 591.9 | 1034 | 822 | 3220 | -1627 | 1825 | -922 |
| 602.2 | 20 | 180 | 15 | 53 | -18 | -60 |
| 605.4 | 489 | 942 | 2108 | 1409 | -1015 | -679 |
| 612.8 | 13 | 40 | 2481 | 316 | -182 | -23 |
| 616.4 | 8501 | 1 | 94 | 12 | 894 | 111 |
| 620.0 | 19269 | 224 | 701 | -397 | -3676 | 2079 |
| 623.0 | 9694 | 3800 | 4570 | -4167 | 6656 | -6069 |
| 626.8 | 1331 | 3159 | 4782 | 3887 | -2523 | -2050 |
| 635.8 | 10063 | 3902 | 5889 | -4794 | 7698 | -6266 |
| 641.5 | 27 | 1801 | 12766 | -4795 | -588 | 221 |
| 661.3 | 4753 | 128 | 23796 | 1743 | 10635 | 779 |
| 675.1 | 7830 | 10577 | 40868 | -20791 | 17888 | -9100 |
| 683.7 | 4405 | 39973 | 50 | -1410 | 468 | -13269 |
| 684.2 | 866 | 28410 | 257 | -2705 | 472 | -4959 |
| 696.7 | 27599 | 27197 | 1994 | -7364 | -7418 | 27397 |
| 704.7 | 1209 | 27283 | 24113 | 25649 | -5399 | -5743 |
| 711.6 | 7247 | 13086 | 12880 | 12983 | -9662 | -9738 |
| 712.8 | 6563 | 705 | 46465 | 5722 | -17462 | -2151 |
| 730.3 | 6996 | 2246 | 161 | 602 | 1062 | 3964 |
| 736.2 | 1818 | 778 | 317 | -496 | -759 | 1189 |
| 753.1 | 3660 | 1305 | 2283 | 1726 | -2890 | -2185 |
| 754.2 | 158 | 8051 | 420 | -1839 | 258 | -1128 |
| 762.1 | 50 | 4259 | 3 | -117 | -13 | 459 |
| 771.5 | 22 | 677 | 78 | 230 | -41 | -121 |
| 801.9 | 635 | 3585 | 1 | 61 | -26 | -1508 |
| 949.5 | 34210 | 9091 | 294 | -1636 | 3174 | -17635 |
| 989.3 | 35408 | 13421 | 4321 | -7616 | -12370 | 21799 |
| 1008.1 | 26233 | 3502 | 11257 | 6279 | 17184 | 9585 |
| ε∞ | 1.878 | 1.876 | 1.877 | -0.002 | 0.001 | 0.004 |

Each line is a damped oscillator, which adds S/(ω₀² − ω² − iγω) to ε∞. A harmonic calculation gives no γ, so for drawing and tabulating the curves it is set to 3 cm⁻¹ plus 2% of ω₀, which is a setting and not a result. The peaks' heights rest on that, and their areas don't. With the complex index N = √ε, the reflectivity at normal incidence is |(N − 1)/(N + 1)|² and the absorption coefficient is 4πω Im N, with ω in cm⁻¹. Where a line is strong enough for its longitudinal frequency to lie well above it compared with the damping, the real part of the permittivity along its polarisation is negative over much of the range between the two, so light of that polarisation is strongly reflected there (a reststrahlen band), with a peak reflectivity that depends on the assumed damping. The permittivity has off-diagonal entries, which mix the polarisations, so these curves from its diagonal are approximate.

| cm⁻¹ | ε xx (real, imaginary) | ε yy (real, imaginary) | ε zz (real, imaginary) | Reflectivity along x, y, z (%) | Mean absorption (cm⁻¹) |
| --- | --- | --- | --- | --- | --- |
| 15 | 5.96, 0.03 | 5.87, 0.03 | 6.10, 0.03 | 17.5 17.3 17.9 | 1.08 |
| 30 | 6.37, 0.10 | 6.17, 0.07 | 6.38, 0.07 | 18.7 18.1 18.7 | 6.27 |
| 45 | 8.48, 1.26 | 7.30, 0.51 | 7.46, 0.43 | 24.2 21.2 21.6 | 73.3 |
| 60 | 6.52, 2.17 | 7.05, 2.99 | 6.44, 0.80 | 20.7 23.0 19.1 | 283 |
| 75 | 4.07, 2.25 | 5.99, 1.54 | 8.66, 5.39 | 15.0 18.6 29.2 | 543 |
| 90 | 4.94, 1.31 | 4.89, 1.43 | 6.03, 0.90 | 15.3 15.4 18.1 | 300 |
| 105 | 3.74, 2.29 | 3.06, 2.62 | 2.98, 4.86 | 14.4 14.4 23.3 | 1069 |
| 120 | 5.08, 2.24 | 5.87, 2.88 | 4.94, 6.75 | 17.4 20.4 29.0 | 1193 |
| 135 | 5.16, 2.02 | 3.71, 2.43 | 2.44, 2.12 | 17.2 14.8 11.4 | 943 |
| 150 | 3.52, 4.13 | 4.23, 1.80 | 4.36, 1.91 | 20.6 14.3 14.9 | 1165 |
| 165 | 5.08, 6.20 | 4.51, 2.38 | 1.01, 4.15 | 27.6 16.4 23.7 | 2094 |
| 180 | 2.31, 3.03 | 5.17, 1.74 | 2.44, 1.77 | 15.8 16.7 9.7 | 1343 |
| 195 | 0.86, 1.12 | 4.54, 4.42 | 2.05, 3.72 | 6.2 22.3 19.3 | 2060 |
| 210 | 2.55, 0.90 | 3.54, 2.10 | 2.01, 1.66 | 6.7 13.3 8.6 | 1197 |
| 225 | 1.97, 1.20 | 2.21, 3.83 | 2.95, 0.64 | 6.2 19.6 7.5 | 1555 |
| 240 | 2.30, 0.61 | 0.81, 2.51 | 2.81, 0.83 | 5.0 16.2 7.4 | 1408 |
| 255 | 2.80, 0.48 | 1.85, 1.10 | 3.61, 1.14 | 6.7 5.4 10.9 | 883 |
| 270 | 3.09, 0.54 | 2.06, 0.87 | 5.20, 1.73 | 7.9 5.0 16.7 | 933 |
| 285 | 3.52, 0.69 | 3.01, 0.47 | 2.77, 1.69 | 9.8 7.5 10.1 | 960 |
| 300 | 3.82, 1.07 | 3.72, 1.80 | 2.96, 1.96 | 11.4 12.8 11.6 | 1594 |
| 315 | 2.99, 1.15 | 2.84, 1.26 | 3.54, 1.51 | 8.9 8.7 11.6 | 1434 |
| 330 | 3.47, 0.94 | 3.48, 1.25 | 3.01, 2.99 | 10.0 10.7 15.9 | 1886 |
| 345 | 3.27, 1.97 | 2.86, 3.11 | 3.15, 1.74 | 12.2 16.2 11.2 | 2634 |
| 360 | 3.50, 1.01 | 3.28, 1.78 | 2.60, 2.09 | 10.3 11.7 11.5 | 2040 |
| 375 | 3.21, 1.36 | 2.21, 1.74 | 2.29, 1.98 | 10.1 9.2 10.5 | 2399 |
| 390 | 3.73, 1.74 | 3.21, 1.15 | 2.26, 1.94 | 12.7 9.6 10.3 | 2213 |
| 405 | 2.63, 1.22 | 4.16, 2.04 | 2.89, 1.06 | 7.9 14.6 8.3 | 1965 |
| 420 | 3.36, 1.38 | 2.63, 2.44 | 4.46, 2.02 | 10.6 13.1 15.4 | 2685 |
| 435 | 4.05, 1.33 | 2.93, 2.16 | 2.15, 3.06 | 12.7 12.3 16.0 | 3306 |
| 450 | 3.58, 1.52 | 2.50, 2.47 | 2.34, 3.01 | 11.7 13.1 15.7 | 3703 |
| 465 | 4.55, 1.48 | 2.47, 1.80 | 1.73, 2.19 | 14.5 9.9 11.5 | 3143 |
| 480 | 6.10, 3.79 | 4.40, 2.85 | 2.32, 2.98 | 22.7 17.4 15.5 | 4498 |
| 495 | 4.64, 8.13 | 0.41, 5.14 | 0.61, 2.01 | 32.4 29.7 14.2 | 8171 |
| 510 | -1.88, 4.98 | 0.62, 2.07 | 1.37, 1.10 | 41.3 14.5 4.8 | 6864 |
| 525 | -0.73, 2.16 | 1.13, 2.20 | 1.63, 1.64 | 30.1 12.8 8.3 | 5786 |
| 540 | 0.86, 1.43 | 0.36, 1.81 | 1.76, 0.97 | 8.6 15.1 4.6 | 4194 |
| 555 | 0.39, 1.60 | 0.60, 1.02 | 2.80, 1.57 | 13.5 7.3 9.7 | 4155 |
| 570 | 0.75, 1.43 | 1.09, 0.95 | 1.07, 2.00 | 9.2 4.1 11.7 | 4426 |
| 585 | 1.40, 0.66 | 1.54, 0.43 | 1.77, 0.81 | 2.4 1.8 3.9 | 1811 |
| 600 | 2.41, 0.89 | 2.09, 0.46 | 2.35, 0.85 | 6.1 3.8 5.8 | 1793 |
| 615 | 3.17, 3.17 | 2.66, 0.67 | 2.94, 1.27 | 16.7 6.5 9.1 | 3550 |
| 630 | 0.15, 2.49 | 2.62, 1.14 | 3.00, 1.98 | 20.6 7.6 11.7 | 5213 |
| 645 | 0.36, 1.10 | 2.88, 0.93 | 2.48, 2.33 | 10.6 7.9 12.4 | 4268 |
| 660 | 1.35, 1.11 | 4.25, 1.27 | 3.22, 3.58 | 4.9 13.2 18.4 | 4539 |
| 675 | 1.67, 1.60 | 5.72, 4.41 | 1.24, 4.83 | 8.0 23.6 25.8 | 7922 |
| 690 | 1.79, 2.25 | 0.49, 6.32 | 1.22, 2.36 | 11.8 33.0 13.6 | 9523 |
| 705 | 0.09, 2.25 | -1.56, 5.11 | 1.84, 5.25 | 20.0 39.5 26.1 | 12585 |
| 720 | -0.22, 1.31 | -2.14, 1.90 | -3.16, 3.48 | 22.0 52.5 52.9 | 13396 |
| 735 | -0.06, 0.96 | -0.89, 0.97 | -1.72, 0.98 | 18.8 43.0 61.0 | 9620 |
| 750 | 0.26, 0.57 | -0.14, 1.06 | -0.81, 0.60 | 9.9 20.5 52.4 | 6775 |
| 765 | 0.40, 0.28 | -0.47, 0.82 | -0.43, 0.32 | 5.4 33.4 53.9 | 5589 |
| 780 | 0.70, 0.15 | -0.09, 0.35 | -0.05, 0.19 | 1.0 29.7 38.4 | 2978 |
| 795 | 0.91, 0.13 | 0.29, 0.32 | 0.22, 0.13 | 0.2 8.8 12.8 | 1566 |
| 810 | 1.03, 0.11 | 0.30, 0.25 | 0.42, 0.10 | 0.1 8.4 4.7 | 1157 |
| 825 | 1.17, 0.08 | 0.51, 0.12 | 0.57, 0.08 | 0.2 2.8 2.0 | 598 |
| 840 | 1.30, 0.07 | 0.69, 0.09 | 0.70, 0.06 | 0.4 0.9 0.8 | 431 |
| 855 | 1.42, 0.07 | 0.82, 0.07 | 0.81, 0.05 | 0.8 0.3 0.3 | 359 |
| 870 | 1.54, 0.08 | 0.94, 0.06 | 0.90, 0.05 | 1.2 0.1 0.1 | 330 |
| 885 | 1.68, 0.10 | 1.04, 0.06 | 0.98, 0.04 | 1.7 0.0 0.0 | 334 |
| 900 | 1.84, 0.14 | 1.14, 0.07 | 1.05, 0.04 | 2.4 0.1 0.0 | 381 |
| 915 | 2.07, 0.22 | 1.26, 0.09 | 1.12, 0.04 | 3.4 0.4 0.1 | 519 |
| 930 | 2.42, 0.50 | 1.39, 0.16 | 1.19, 0.04 | 5.2 0.8 0.2 | 955 |
| 945 | 2.44, 1.56 | 1.44, 0.44 | 1.26, 0.06 | 8.8 1.6 0.4 | 2716 |
| 960 | 1.29, 1.13 | 1.18, 0.33 | 1.34, 0.08 | 5.1 0.7 0.5 | 2604 |
| 975 | 1.87, 1.00 | 1.38, 0.33 | 1.44, 0.15 | 5.0 1.1 0.9 | 2275 |
| 990 | 1.37, 2.02 | 1.16, 0.68 | 1.44, 0.35 | 10.9 2.3 1.3 | 4891 |
| 1005 | 0.62, 1.66 | 0.94, 0.38 | 1.29, 0.53 | 11.8 0.9 1.7 | 4970 |
| 1020 | 0.10, 0.78 | 0.96, 0.17 | 0.99, 0.27 | 14.6 0.2 0.4 | 3448 |
| 1035 | 0.46, 0.30 | 1.08, 0.08 | 1.10, 0.10 | 4.4 0.1 0.1 | 1290 |
| 1050 | 0.71, 0.16 | 1.16, 0.05 | 1.19, 0.05 | 0.9 0.1 0.2 | 619 |
| 1065 | 0.87, 0.10 | 1.21, 0.03 | 1.24, 0.03 | 0.2 0.2 0.3 | 379 |
| 1080 | 0.99, 0.07 | 1.26, 0.03 | 1.29, 0.02 | 0.0 0.3 0.4 | 265 |
| 1095 | 1.07, 0.05 | 1.30, 0.02 | 1.32, 0.02 | 0.0 0.4 0.5 | 201 |
| 1110 | 1.14, 0.04 | 1.33, 0.02 | 1.35, 0.02 | 0.1 0.5 0.6 | 161 |
| 1125 | 1.19, 0.03 | 1.35, 0.02 | 1.38, 0.01 | 0.2 0.6 0.6 | 133 |
| 1140 | 1.24, 0.03 | 1.38, 0.01 | 1.40, 0.01 | 0.3 0.6 0.7 | 113 |
| 1155 | 1.28, 0.02 | 1.40, 0.01 | 1.42, 0.01 | 0.4 0.7 0.8 | 98.6 |
| 1170 | 1.31, 0.02 | 1.42, 0.01 | 1.44, 0.01 | 0.5 0.8 0.8 | 87.2 |
| 1185 | 1.34, 0.02 | 1.44, 0.01 | 1.46, 0.01 | 0.5 0.8 0.9 | 78.0 |
| 1200 | 1.37, 0.02 | 1.46, 0.01 | 1.47, 0.01 | 0.6 0.9 0.9 | 70.6 |
| 1215 | 1.39, 0.01 | 1.47, 0.01 | 1.49, 0.01 | 0.7 0.9 1.0 | 64.4 |
| 1230 | 1.41, 0.01 | 1.49, 0.01 | 1.50, 0.01 | 0.7 1.0 1.0 | 59.1 |
| 1245 | 1.43, 0.01 | 1.50, 0.01 | 1.51, 0.01 | 0.8 1.0 1.1 | 54.7 |

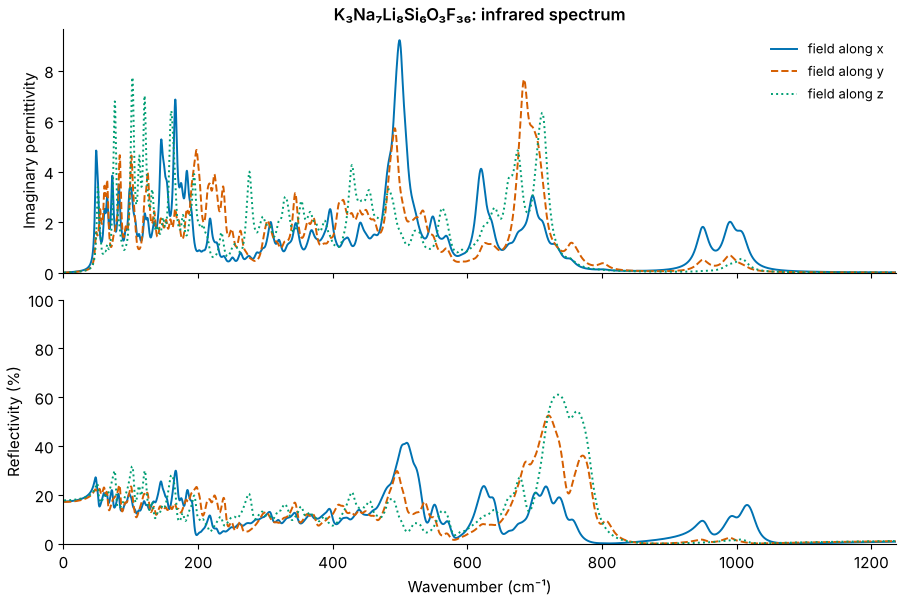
The imaginary permittivity (top) and the reflectivity at normal incidence (bottom) of ordering F1-1 (P1), for light polarised along each Cartesian axis. Each line has an assumed width of 3 cm⁻¹ plus 2% of its frequency.

Without damping, the widest bands of negative permittivity are 1008–1026 cm⁻¹ along x; 713–729 cm⁻¹ along y; 713–751 cm⁻¹ along z.

#### Error bars

The whole strength is 19013 ± 14 km/mol per formula unit. Worked out again, it changes by 13.3 with the Born charges raised by the program's estimate of their error. With the field's response in HSE06 instead it is 19177 km/mol per formula unit, which the error bar leaves out.

The error bars are numerical, and rounded up. They leave out the functional's own error, which is usually the larger, and all effects of temperature.

### Ordering F1-6 (P1)

#### The lines

A vibration absorbs infrared light if it moves charge. Its dipole p is the sum over the atoms of the Born charge times the mass-weighted eigenvector over the root of the mass. The modes are from r²SCAN+rVV10 and the Born charges from r²SCAN, both in our DFT code. A line's strength, averaged over directions, is 974.88 |p|² in km/mol of cells, with p in e/√amu. For the strongest, at 675 cm⁻¹ (A), that is 974.88 × 1.77999 = 1735.3 km/mol, and the cell holds one formula unit.

| cm⁻¹ | µm | Symmetry | Strength (km/mol per formula unit) | Share of all (%) | Share along x, y, z (%) | Kinetic energy and motion |
| --- | --- | --- | --- | --- | --- | --- |
| 51.1 | 195.6 | A | 5.30 | 0.0 | 1 74 25 | F 78% |
| 54.9 | 182.2 | A | 3.49 | 0.0 | 4 29 67 | F 63% |
| 58.4 | 171.3 | A | 25.0 | 0.1 | 87 9 4 | F 73% |
| 60.0 | 166.5 | A | 3.84 | 0.0 | 71 28 0 | F 54%, Na 32% |
| 65.7 | 152.1 | A | 31.1 | 0.2 | 83 2 15 | F 66% |
| 70.0 | 142.9 | A | 45.0 | 0.2 | 3 76 21 | F 55%, K 20% |
| 74.3 | 134.5 | A | 10.4 | 0.1 | 40 46 14 | F 60%, K 16% |
| 76.4 | 130.8 | A | 5.19 | 0.0 | 19 79 3 | F 59%, K 16% |
| 82.7 | 120.9 | A | 0.891 | 0.0 | 21 20 59 | F 62% |
| 85.0 | 117.6 | A | 9.67 | 0.1 | 22 69 9 | F 52%, K 28% |
| 87.3 | 114.5 | A | 9.53 | 0.1 | 12 25 63 | F 44%, K 33% |
| 87.6 | 114.2 | A | 32.6 | 0.2 | 6 5 89 | F 60% |
| 91.0 | 109.9 | A | 9.43 | 0.0 | 83 5 12 | F 49%, K 22%, Na 16% |
| 94.1 | 106.3 | A | 8.19 | 0.0 | 22 73 5 | F 60% |
| 96.0 | 104.2 | A | 7.87 | 0.0 | 12 43 45 | F 57%, Na 19% |
| 101.2 | 98.8 | A | 6.93 | 0.0 | 1 99 0 | K 44%, F 34% |
| 104.4 | 95.7 | A | 9.89 | 0.1 | 6 0 94 | F 63% |
| 105.5 | 94.7 | A | 31.1 | 0.2 | 72 8 20 | F 44%, K 23%, Na 23% |
| 107.9 | 92.7 | A | 15.6 | 0.1 | 47 42 10 | F 56%, K 16% |
| 109.3 | 91.5 | A | 30.6 | 0.2 | 11 18 72 | F 49%, K 30% |
| 114.5 | 87.3 | A | 2.33 | 0.0 | 27 13 60 | F 45%, K 33% |
| 116.1 | 86.1 | A | 42.0 | 0.2 | 7 33 60 | F 52%, Na 29% |
| 117.0 | 85.4 | A | 4.69 | 0.0 | 41 42 18 | F 64%, Na 16% |
| 119.5 | 83.7 | A | 21.4 | 0.1 | 39 8 53 | F 53%, Na 19%, K 19% |
| 121.2 | 82.5 | A | 13.7 | 0.1 | 1 70 29 | F 60%, K 16% |
| 125.4 | 79.7 | A | 45.7 | 0.2 | 28 1 71 | F 51%, K 21%, Na 17% |
| 128.0 | 78.1 | A | 22.5 | 0.1 | 29 5 66 | F 55%, Na 19%, K 16% |
| 129.6 | 77.1 | A | 3.76 | 0.0 | 8 2 90 | F 58%, K 17%, Na 16% |
| 130.6 | 76.6 | A | 3.07 | 0.0 | 11 84 5 | F 46%, Na 28%, K 17% |
| 133.5 | 74.9 | A | 23.7 | 0.1 | 5 95 0 | F 51%, K 30% |
| 137.0 | 73.0 | A | 8.44 | 0.0 | 60 28 11 | F 56%, Na 20% |
| 140.1 | 71.4 | A | 30.1 | 0.2 | 49 39 12 | F 47%, Na 36% |
| 141.0 | 70.9 | A | 14.9 | 0.1 | 1 16 83 | F 40%, K 36%, Na 17% |
| 143.9 | 69.5 | A | 33.6 | 0.2 | 27 2 70 | K 42%, F 36% |
| 145.8 | 68.6 | A | 19.4 | 0.1 | 1 56 43 | F 43%, Na 27%, K 16% |
| 151.2 | 66.1 | A | 61.5 | 0.3 | 99 0 0 | F 42%, K 27%, Na 23% |
| 152.0 | 65.8 | A | 57.0 | 0.3 | 28 10 62 | F 42%, Na 30%, K 17% |
| 155.9 | 64.1 | A | 12.7 | 0.1 | 85 14 1 | F 51%, Na 27% |
| 156.9 | 63.7 | A | 39.1 | 0.2 | 35 65 0 | F 41%, Na 37% |
| 159.7 | 62.6 | A | 12.6 | 0.1 | 4 1 95 | F 55%, Na 22% |
| 164.4 | 60.8 | A | 51.2 | 0.3 | 4 92 4 | F 52%, Na 24% |
| 165.3 | 60.5 | A | 26.8 | 0.1 | 0 5 95 | F 45%, Na 36% |
| 168.1 | 59.5 | A | 97.4 | 0.5 | 30 6 64 | F 45%, Na 36% |
| 170.3 | 58.7 | A | 12.7 | 0.1 | 71 3 26 | Na 47%, F 39% |
| 174.9 | 57.2 | A | 43.5 | 0.2 | 71 7 22 | F 52%, Na 21% |
| 176.6 | 56.6 | A | 44.2 | 0.2 | 43 57 0 | F 49%, Na 34% |
| 180.0 | 55.6 | A | 59.8 | 0.3 | 60 20 20 | F 44%, Na 36% |
| 184.1 | 54.3 | A | 56.4 | 0.3 | 47 6 46 | F 43%, Na 27%, K 22% |
| 186.7 | 53.6 | A | 16.1 | 0.1 | 23 53 24 | F 60%, Na 27% |
| 189.0 | 52.9 | A | 9.53 | 0.1 | 4 20 76 | F 53%, Na 23% |
| 191.3 | 52.3 | A | 20.0 | 0.1 | 62 15 23 | Na 48%, F 40% |
| 195.1 | 51.2 | A | 85.3 | 0.4 | 68 0 32 | Na 47%, F 43% |
| 199.5 | 50.1 | A | 7.49 | 0.0 | 57 1 42 | F 57%, Na 30% |
| 203.5 | 49.1 | A | 16.6 | 0.1 | 18 69 13 | F 68%, Na 21% |
| 205.3 | 48.7 | A | 23.9 | 0.1 | 1 80 19 | F 71%, Na 15% |
| 207.8 | 48.1 | A | 44.0 | 0.2 | 2 84 14 | F 44%, Na 41% |
| 211.3 | 47.3 | A | 22.1 | 0.1 | 15 83 2 | F 59%, Na 24% |
| 214.9 | 46.5 | A | 14.1 | 0.1 | 0 32 68 | Na 60%, F 32% |
| 217.1 | 46.1 | A | 18.1 | 0.1 | 11 71 19 | F 63%, Na 26% |
| 219.6 | 45.5 | A | 19.0 | 0.1 | 51 33 16 | F 75% |
| 222.1 | 45.0 | A | 20.1 | 0.1 | 30 57 12 | F 64% |
| 225.7 | 44.3 | A | 31.1 | 0.2 | 7 44 49 | F 68%, Na 16% |
| 228.9 | 43.7 | A | 40.7 | 0.2 | 16 83 2 | F 52%, Na 35% |
| 229.5 | 43.6 | A | 41.1 | 0.2 | 31 45 24 | F 62%, Na 21% |
| 232.3 | 43.0 | A | 78.8 | 0.4 | 0 87 13 | Na 67%, F 28% |
| 236.9 | 42.2 | A | 95.6 | 0.5 | 3 79 18 | F 53%, Na 25%, Li 17% |
| 237.5 | 42.1 | A | 70.4 | 0.4 | 8 84 8 | F 63%, Na 18% |
| 239.9 | 41.7 | A | 34.8 | 0.2 | 6 91 3 | F 67%, Na 16% |
| 242.6 | 41.2 | A | 30.8 | 0.2 | 0 0 100 | F 75% |
| 246.5 | 40.6 | A | 46.0 | 0.2 | 48 24 27 | F 69%, Na 17% |
| 251.5 | 39.8 | A | 27.3 | 0.1 | 1 90 9 | F 65%, Li 17% |
| 252.3 | 39.6 | A | 25.4 | 0.1 | 7 88 5 | F 63%, Na 23% |
| 255.5 | 39.1 | A | 23.9 | 0.1 | 63 31 5 | F 69%, Na 20% |
| 260.4 | 38.4 | A | 0.520 | 0.0 | 23 7 70 | F 62%, Na 18%, Li 16% |
| 265.5 | 37.7 | A | 41.0 | 0.2 | 15 53 32 | F 66%, Na 19% |
| 271.0 | 36.9 | A | 24.0 | 0.1 | 29 1 70 | F 66%, Na 18%; bends Si₂OF₁₀ groups |
| 274.5 | 36.4 | A | 60.2 | 0.3 | 41 44 15 | F 68%, Na 19% |
| 278.8 | 35.9 | A | 102 | 0.5 | 5 0 95 | F 70%, Na 19%; bends Si₂OF₁₀ groups |
| 284.2 | 35.2 | A | 7.13 | 0.0 | 3 60 37 | F 79%; bends Si₂OF₁₀ groups |
| 288.5 | 34.7 | A | 30.0 | 0.2 | 14 57 29 | F 66%; bends Si₂OF₁₀ groups |
| 290.9 | 34.4 | A | 4.24 | 0.0 | 22 26 52 | F 75%; bends Si₂OF₁₀ groups |
| 292.3 | 34.2 | A | 19.5 | 0.1 | 12 58 30 | F 85%; bends Si₂OF₁₀ groups |
| 295.9 | 33.8 | A | 56.9 | 0.3 | 33 8 59 | F 78%; bends Si₂OF₁₀ groups |
| 298.5 | 33.5 | A | 5.77 | 0.0 | 11 74 15 | F 81%; bends Si₂OF₁₀ groups |
| 302.3 | 33.1 | A | 8.97 | 0.0 | 94 0 6 | F 78%; bends Si₂OF₁₀ groups |
| 303.3 | 33.0 | A | 18.7 | 0.1 | 1 67 32 | F 81%; bends Si₂OF₁₀ groups |
| 307.2 | 32.6 | A | 6.03 | 0.0 | 53 26 22 | F 78%; bends Si₂OF₁₀ groups |
| 308.7 | 32.4 | A | 24.1 | 0.1 | 77 23 0 | F 66%, Na 17% |
| 315.4 | 31.7 | A | 55.2 | 0.3 | 35 1 65 | F 74%, Na 19%; bends Si₂OF₁₀ groups |
| 319.9 | 31.3 | A | 15.4 | 0.1 | 43 29 27 | F 59%, Na 29% |
| 321.4 | 31.1 | A | 54.9 | 0.3 | 39 22 40 | F 66%, Na 20% |
| 323.0 | 31.0 | A | 103 | 0.5 | 2 95 4 | F 65%, Li 17%, Na 16% |
| 326.6 | 30.6 | A | 28.7 | 0.2 | 54 27 19 | F 66%, Li 20% |
| 340.7 | 29.4 | A | 337 | 1.8 | 0 17 83 | Li 45%, F 43% |
| 342.1 | 29.2 | A | 50.6 | 0.3 | 0 10 90 | F 54%, Li 36% |
| 348.2 | 28.7 | A | 45.1 | 0.2 | 80 0 20 | F 57%, Na 26% |
| 353.3 | 28.3 | A | 33.3 | 0.2 | 9 90 0 | F 78%; bends Si₂OF₁₀ groups |
| 354.2 | 28.2 | A | 47.3 | 0.2 | 3 50 47 | F 66%, Li 27%; bends Si₂OF₁₀ groups |
| 356.1 | 28.1 | A | 38.1 | 0.2 | 22 78 0 | F 62%, Li 32% |
| 358.8 | 27.9 | A | 143 | 0.8 | 2 43 55 | F 70%, Li 18%; bends Si₂OF₁₀ groups |
| 360.0 | 27.8 | A | 42.4 | 0.2 | 6 56 38 | F 72%, Li 21%; bends Si₂OF₁₀ groups |
| 364.1 | 27.5 | A | 28.8 | 0.2 | 85 7 9 | F 83%; bends Si₂OF₁₀ groups |
| 368.7 | 27.1 | A | 53.4 | 0.3 | 36 64 0 | F 56%, Li 39% |
| 371.3 | 26.9 | A | 57.0 | 0.3 | 21 67 12 | F 80%, Li 16%; bends Si₂OF₁₀ groups |
| 375.1 | 26.7 | A | 109 | 0.6 | 49 38 12 | F 56%, Li 39% |
| 377.7 | 26.5 | A | 26.3 | 0.1 | 14 60 27 | F 51%, Li 28%, Na 17% |
| 380.7 | 26.3 | A | 14.8 | 0.1 | 3 36 61 | F 73%, Li 19%; bends Si₂OF₁₀ groups |
| 388.0 | 25.8 | A | 28.0 | 0.1 | 79 18 2 | F 78%, Li 20%; bends Si₂OF₁₀ groups |
| 388.7 | 25.7 | A | 51.9 | 0.3 | 5 15 80 | F 85%; bends Si₂OF₁₀ groups |
| 391.6 | 25.5 | A | 253 | 1.3 | 8 38 54 | Li 49%, F 47% |
| 397.4 | 25.2 | A | 175 | 0.9 | 20 64 16 | F 68%, Li 28%; bends Si₂OF₁₀ groups |
| 398.9 | 25.1 | A | 17.9 | 0.1 | 63 4 33 | F 84%; bends Si₂OF₁₀ groups |
| 402.6 | 24.8 | A | 36.9 | 0.2 | 99 1 1 | F 81%; bends Si₂OF₁₀ groups |
| 408.8 | 24.5 | A | 79.8 | 0.4 | 3 36 60 | F 76%, Li 21%; bends Si₂OF₁₀ groups |
| 409.7 | 24.4 | A | 140 | 0.7 | 77 0 23 | F 58%, Li 35% |
| 420.0 | 23.8 | A | 307 | 1.6 | 84 12 5 | F 57%, Li 33% |
| 428.3 | 23.3 | A | 326 | 1.7 | 8 91 1 | F 53%, Li 38% |
| 432.0 | 23.1 | A | 154 | 0.8 | 2 37 62 | F 71%, Li 17% |
| 439.8 | 22.7 | A | 29.0 | 0.2 | 67 28 5 | F 79%; bends Si₂OF₁₀ groups |
| 440.8 | 22.7 | A | 59.6 | 0.3 | 2 32 66 | F 68%, Li 21% |
| 444.3 | 22.5 | A | 22.0 | 0.1 | 19 75 6 | F 77% |
| 444.7 | 22.5 | A | 124 | 0.7 | 8 58 34 | F 78% |
| 448.1 | 22.3 | A | 10.2 | 0.1 | 2 97 2 | F 79%; bends Si₂OF₁₀ groups |
| 450.2 | 22.2 | A | 33.7 | 0.2 | 0 78 22 | F 85%; stretches Si–F out of phase |
| 450.6 | 22.2 | A | 171 | 0.9 | 3 8 90 | F 77%; bends Si₂OF₁₀ groups |
| 453.0 | 22.1 | A | 81.1 | 0.4 | 21 12 68 | F 83% |
| 456.2 | 21.9 | A | 30.1 | 0.2 | 16 11 73 | F 89%; stretches Si–F out of phase |
| 459.8 | 21.7 | A | 20.9 | 0.1 | 13 26 61 | F 74%; bends Si₂OF₁₀ groups |
| 460.2 | 21.7 | A | 150 | 0.8 | 49 30 22 | F 82%; bends Si₂OF₁₀ groups |
| 462.6 | 21.6 | A | 30.2 | 0.2 | 14 60 25 | F 75% |
| 466.4 | 21.4 | A | 173 | 0.9 | 16 66 17 | F 77% |
| 467.9 | 21.4 | A | 66.4 | 0.3 | 99 0 0 | F 75%, Li 15%; bends Si₂OF₁₀ groups |
| 470.0 | 21.3 | A | 16.6 | 0.1 | 6 1 92 | F 77%; bends Si₂OF₁₀ groups |
| 471.7 | 21.2 | A | 64.8 | 0.3 | 71 8 21 | F 78%; bends Si₂OF₁₀ groups |
| 475.9 | 21.0 | A | 43.4 | 0.2 | 50 47 3 | F 70%, Li 18% |
| 479.0 | 20.9 | A | 58.0 | 0.3 | 68 32 0 | F 51%, Li 45% |
| 481.3 | 20.8 | A | 121 | 0.6 | 87 0 13 | F 65%, Li 30% |
| 482.9 | 20.7 | A | 284 | 1.5 | 8 44 47 | F 65%, Li 25% |
| 484.9 | 20.6 | A | 6.02 | 0.0 | 22 49 29 | F 75%, Li 15%; bends Si₂OF₁₀ groups |
| 485.5 | 20.6 | A | 97.8 | 0.5 | 97 0 3 | F 66%, Li 29% |
| 489.9 | 20.4 | A | 357 | 1.9 | 40 44 17 | F 68%, Li 21% |
| 495.2 | 20.2 | A | 239 | 1.3 | 48 0 52 | F 66%, Li 20% |
| 495.6 | 20.2 | A | 135 | 0.7 | 93 6 1 | F 62%, Li 22% |
| 503.1 | 19.9 | A | 194 | 1.0 | 77 0 23 | F 68%, Li 28% |
| 505.2 | 19.8 | A | 119 | 0.6 | 21 3 76 | F 54%, Li 20%, Si 16% |
| 505.7 | 19.8 | A | 154 | 0.8 | 16 21 64 | F 77%, Li 16% |
| 512.4 | 19.5 | A | 79.8 | 0.4 | 39 58 3 | F 46%, Li 28%, O 19%; bends Si₂OF₁₀ groups |
| 518.2 | 19.3 | A | 125 | 0.7 | 64 36 0 | F 45%, Li 25%, O 18% |
| 520.2 | 19.2 | A | 58.1 | 0.3 | 28 2 70 | F 39%, Li 29%, O 25% |
| 526.2 | 19.0 | A | 279 | 1.5 | 44 40 15 | F 47%, Li 26%, Si 15% |
| 529.3 | 18.9 | A | 33.0 | 0.2 | 45 15 40 | F 45%, O 22%, Li 17%; bends Si₂OF₁₀ groups |
| 530.5 | 18.9 | A | 226 | 1.2 | 84 12 4 | F 52%, Li 20% |
| 535.9 | 18.7 | A | 68.9 | 0.4 | 76 0 23 | F 51%, O 17%, Si 16%; bends Si₂OF₁₀ groups |
| 538.7 | 18.6 | A | 70.4 | 0.4 | 2 81 17 | O 46%, F 41%; bends Si₂OF₁₀ groups |
| 546.4 | 18.3 | A | 130 | 0.7 | 47 8 45 | Li 50%, F 30% |
| 547.3 | 18.3 | A | 25.7 | 0.1 | 4 24 72 | Li 46%, F 40% |
| 552.8 | 18.1 | A | 212 | 1.1 | 75 18 7 | Li 46%, F 37% |
| 563.3 | 17.8 | A | 191 | 1.0 | 11 11 78 | F 45%, O 28%, Li 19%; bends Si₂OF₁₀ groups |
| 580.0 | 17.2 | A | 118 | 0.6 | 92 0 8 | Li 74%, F 22% |
| 587.9 | 17.0 | A | 43.0 | 0.2 | 33 22 45 | Li 67%, F 25% |
| 604.7 | 16.5 | A | 184 | 1.0 | 47 53 0 | F 68%, Li 15%; stretches Si–F |
| 606.9 | 16.5 | A | 68.3 | 0.4 | 1 27 73 | F 71%; stretches Si–F |
| 608.7 | 16.4 | A | 133 | 0.7 | 56 43 0 | F 43%, Li 42% |
| 613.3 | 16.3 | A | 6.95 | 0.0 | 27 22 51 | F 50%, Li 36% |
| 615.4 | 16.3 | A | 239 | 1.3 | 66 24 10 | F 73%; stretches Si–F |
| 623.9 | 16.0 | A | 297 | 1.6 | 84 11 5 | F 71%; stretches Si–F |
| 633.5 | 15.8 | A | 56.7 | 0.3 | 7 23 70 | Li 52%, F 33% |
| 636.4 | 15.7 | A | 146 | 0.8 | 47 26 27 | F 63%, Si 20%; stretches Si–F |
| 667.1 | 15.0 | A | 493 | 2.6 | 35 4 61 | Si 59%, F 35%; stretches Si–F out of phase |
| 675.4 | 14.8 | A | 1735 | 9.1 | 18 58 24 | Si 59%, F 34%; stretches Si–F out of phase |
| 680.9 | 14.7 | A | 950 | 5.0 | 2 56 42 | Si 62%, F 34%; stretches Si–F out of phase |
| 687.3 | 14.5 | A | 68.3 | 0.4 | 22 58 20 | Si 61%, F 35%; stretches Si–F out of phase |
| 693.8 | 14.4 | A | 410 | 2.2 | 0 32 68 | Si 61%, F 36%; stretches Si–F out of phase |
| 702.5 | 14.2 | A | 558 | 2.9 | 41 58 2 | Si 60%, F 37%; stretches Si–F out of phase |
| 704.1 | 14.2 | A | 304 | 1.6 | 22 1 77 | Si 61%, F 37%; stretches Si–F out of phase |
| 716.4 | 14.0 | A | 286 | 1.5 | 43 7 49 | Si 61%, F 34%; stretches Si–F out of phase |
| 719.6 | 13.9 | A | 742 | 3.9 | 0 19 81 | Si 59%, F 36%; stretches Si–F out of phase |
| 732.1 | 13.7 | A | 147 | 0.8 | 25 4 71 | Si 66%, F 29% |
| 742.2 | 13.5 | A | 117 | 0.6 | 5 23 72 | Si 62%, F 32%; stretches Si–F out of phase |
| 754.9 | 13.2 | A | 74.7 | 0.4 | 16 83 1 | Si 62%, F 33%; stretches Si–F out of phase |
| 763.7 | 13.1 | A | 80.0 | 0.4 | 22 78 0 | Si 61%, F 36%; stretches Si–F out of phase |
| 778.6 | 12.8 | A | 67.8 | 0.4 | 5 86 10 | Si 69%, F 26%; stretches Si–O symmetrically |
| 805.0 | 12.4 | A | 6.18 | 0.0 | 80 20 0 | Si 64%, F 30%; stretches Si–F out of phase |
| 934.2 | 10.7 | A | 615 | 3.2 | 77 22 1 | O 81%; stretches Si–O out of phase |
| 965.9 | 10.4 | A | 674 | 3.5 | 66 23 11 | O 81%; stretches Si–O out of phase |
| 1057.1 | 9.5 | A | 730 | 3.8 | 70 9 21 | O 81%, Si 15%; stretches Si–O out of phase |

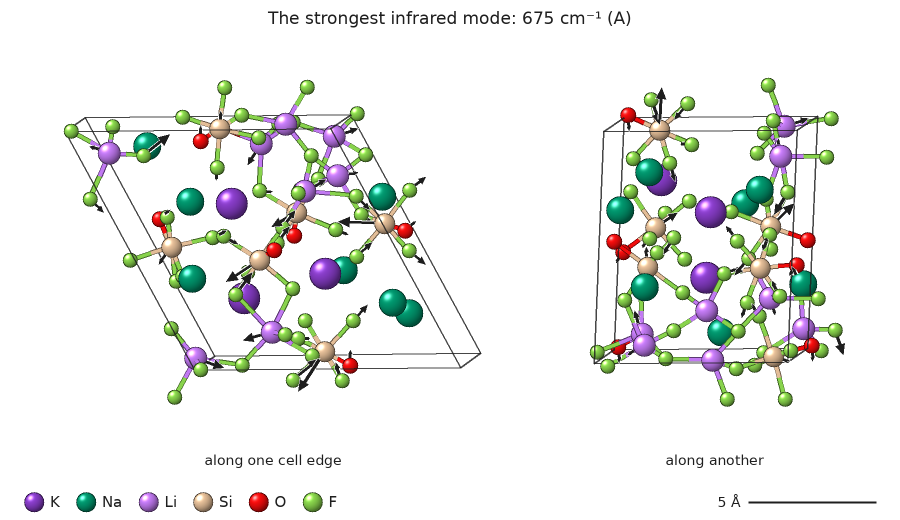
The strongest infrared mode of ordering F1-6 (P1), at 675 cm⁻¹ (A). Its kinetic energy and motion: Si 59%, F 34%; stretches Si–F out of phase. The arrows give the atoms' displacements, much enlarged and seen along two edges of the cell. Those under 15% of the largest are left out.

#### The spectrum

A line's oscillator tensor is S(αβ) = 4π(e²/4πε₀) p(α) p(β)/V, with e²/4πε₀ = 14.400 eV Å and V = 739.45 Å³, times 521.47² to put it in cm⁻². With ε∞, from the permittivity's run, in the last row:

| cm⁻¹ | S xx | yy | zz | yz | xz | xy |
| --- | --- | --- | --- | --- | --- | --- |
| 51.1 | 3 | 268 | 91 | 156 | -16 | -28 |
| 54.9 | 9 | 69 | 160 | -105 | 38 | -25 |
| 58.4 | 1481 | 160 | 65 | 102 | -310 | -487 |
| 60.0 | 188 | 74 | 1 | 9 | -15 | -117 |
| 65.7 | 1764 | 33 | 323 | 103 | 755 | 240 |
| 70.0 | 82 | 2336 | 651 | 1233 | 232 | 439 |
| 74.3 | 285 | 324 | 100 | 180 | -168 | -303 |
| 76.4 | 66 | 278 | 10 | 54 | -26 | -135 |
| 82.7 | 12 | 12 | 36 | 21 | 21 | 12 |
| 85.0 | 145 | 453 | 62 | -168 | 95 | -256 |
| 87.3 | 79 | 163 | 409 | -258 | -179 | 113 |
| 87.6 | 144 | 105 | 1974 | -455 | -534 | 123 |
| 91.0 | 533 | 31 | 80 | 49 | -207 | -128 |
| 94.1 | 125 | 408 | 26 | -103 | 57 | -226 |
| 96.0 | 64 | 232 | 241 | -237 | 124 | -122 |
| 101.2 | 3 | 469 | 1 | -18 | 1 | -39 |
| 104.4 | 42 | 0 | 633 | -5 | -163 | 1 |
| 105.5 | 1527 | 171 | 428 | 271 | -809 | -511 |
| 107.9 | 504 | 448 | 110 | -222 | 236 | -475 |
| 109.3 | 223 | 367 | 1499 | 741 | 578 | 286 |
| 114.5 | 43 | 21 | 96 | 44 | -64 | -30 |
| 116.1 | 196 | 943 | 1728 | -1276 | 581 | -429 |
| 117.0 | 130 | 133 | 56 | -87 | 86 | -132 |
| 119.5 | 570 | 119 | 773 | -303 | 664 | -260 |
| 121.2 | 7 | 657 | 273 | 423 | 43 | 67 |
| 125.4 | 878 | 25 | 2214 | -236 | -1394 | 149 |
| 128.0 | 445 | 75 | 1017 | 277 | 673 | 183 |
| 129.6 | 20 | 6 | 231 | 36 | 69 | 11 |
| 130.6 | 24 | 176 | 9 | 41 | -15 | -65 |
| 133.5 | 76 | 1540 | 1 | -35 | 8 | -342 |
| 137.0 | 348 | 162 | 66 | -103 | -151 | 237 |
| 140.1 | 1002 | 799 | 256 | 452 | -506 | -895 |
| 141.0 | 9 | 167 | 838 | 374 | -88 | -39 |
| 143.9 | 630 | 49 | 1618 | -282 | -1009 | 176 |
| 145.8 | 8 | 743 | 576 | -654 | -66 | 75 |
| 151.2 | 4179 | 14 | 8 | 10 | -180 | -239 |
| 152.0 | 1074 | 404 | 2411 | -987 | -1609 | 659 |
| 155.9 | 736 | 124 | 9 | -33 | 82 | -302 |
| 156.9 | 937 | 1727 | 4 | 86 | -63 | -1272 |
| 159.7 | 34 | 11 | 817 | 94 | 167 | 19 |
| 164.4 | 149 | 3217 | 126 | 637 | -137 | -692 |
| 165.3 | 0 | 86 | 1743 | -387 | 5 | -1 |
| 168.1 | 1998 | 386 | 4266 | -1284 | 2919 | -878 |
| 170.3 | 613 | 22 | 228 | 71 | 374 | 117 |
| 174.9 | 2103 | 213 | 651 | -372 | 1170 | -669 |
| 176.6 | 1288 | 1720 | 9 | 124 | 107 | 1488 |
| 180.0 | 2469 | 807 | 808 | 807 | 1412 | 1412 |
| 184.1 | 1811 | 248 | 1788 | -666 | -1799 | 670 |
| 186.7 | 257 | 583 | 259 | 389 | -258 | -387 |
| 189.0 | 26 | 129 | 495 | 253 | 113 | 58 |
| 191.3 | 852 | 205 | 312 | -253 | 515 | -418 |
| 195.1 | 3951 | 1 | 1873 | 34 | -2721 | -49 |
| 199.5 | 291 | 5 | 215 | -33 | 250 | -38 |
| 203.5 | 206 | 782 | 148 | -340 | 175 | -401 |
| 205.3 | 21 | 1307 | 303 | -629 | 79 | -165 |
| 207.8 | 49 | 2532 | 426 | -1038 | 144 | -351 |
| 211.3 | 219 | 1257 | 35 | 210 | -88 | -525 |
| 214.9 | 0 | 307 | 654 | -448 | 1 | -1 |
| 217.1 | 131 | 877 | 231 | -450 | 174 | -339 |
| 219.6 | 661 | 426 | 210 | -299 | -372 | 531 |
| 222.1 | 416 | 787 | 171 | -367 | 267 | -572 |
| 225.7 | 142 | 945 | 1036 | 989 | 384 | 367 |
| 228.9 | 436 | 2298 | 46 | 325 | 142 | 1001 |
| 229.5 | 855 | 1272 | 676 | 928 | -761 | -1043 |
| 232.3 | 6 | 4665 | 709 | 1819 | -66 | -170 |
| 236.9 | 177 | 5155 | 1190 | 2477 | 460 | 956 |
| 237.5 | 390 | 4017 | 396 | -1262 | 393 | -1251 |
| 239.9 | 139 | 2171 | 64 | -374 | 95 | -550 |
| 242.6 | 0 | 5 | 2099 | 99 | -6 | 0 |
| 246.5 | 1517 | 763 | 862 | 811 | 1143 | 1076 |
| 251.5 | 20 | 1680 | 164 | 525 | -58 | -184 |
| 252.3 | 117 | 1529 | 85 | 361 | -100 | -423 |
| 255.5 | 1034 | 512 | 85 | 209 | 297 | 727 |
| 260.4 | 8 | 2 | 25 | -8 | 14 | -4 |
| 265.5 | 424 | 1477 | 899 | -1152 | 617 | -791 |
| 271.0 | 481 | 14 | 1140 | -128 | -741 | 83 |
| 274.5 | 1697 | 1811 | 603 | -1045 | 1012 | -1753 |
| 278.8 | 329 | 15 | 6618 | -319 | -1476 | 71 |
| 284.2 | 14 | 293 | 180 | 230 | -50 | -63 |
| 288.5 | 295 | 1167 | 583 | -825 | -415 | 587 |
| 290.9 | 63 | 74 | 152 | -106 | -98 | 69 |
| 292.3 | 155 | 769 | 404 | -557 | -250 | 345 |
| 295.9 | 1278 | 322 | 2281 | 857 | 1708 | 641 |
| 298.5 | 42 | 293 | 59 | -132 | 50 | -110 |
| 302.3 | 576 | 0 | 36 | 2 | -145 | -6 |
| 303.3 | 14 | 851 | 411 | -591 | -75 | 108 |
| 307.2 | 217 | 106 | 89 | -97 | 139 | -152 |
| 308.7 | 1265 | 377 | 6 | -46 | 84 | -691 |
| 315.4 | 1312 | 19 | 2435 | -217 | 1788 | -160 |
| 319.9 | 454 | 308 | 287 | -297 | 361 | -374 |
| 321.4 | 1449 | 812 | 1483 | -1098 | 1466 | -1085 |
| 323.0 | 113 | 6689 | 256 | -1310 | -170 | 869 |
| 326.6 | 1057 | 524 | 376 | -444 | 630 | -744 |
| 340.7 | 12 | 3799 | 19168 | -8533 | -475 | 212 |
| 342.1 | 4 | 352 | 3098 | 1044 | 112 | 38 |
| 348.2 | 2469 | 6 | 604 | -59 | -1222 | 119 |
| 353.3 | 210 | 2052 | 11 | -150 | -48 | 656 |
| 354.2 | 93 | 1610 | 1529 | -1569 | -376 | 386 |
| 356.1 | 571 | 2031 | 1 | -47 | -25 | 1077 |
| 358.8 | 206 | 4155 | 5386 | 4731 | 1054 | 926 |
| 360.0 | 164 | 1620 | 1111 | 1342 | 427 | 516 |
| 364.1 | 1661 | 131 | 172 | 151 | 535 | 467 |
| 368.7 | 1313 | 2331 | 4 | 91 | -68 | -1750 |
| 371.3 | 802 | 2604 | 486 | 1125 | 624 | 1445 |
| 375.1 | 3647 | 2859 | 926 | -1627 | -1837 | 3229 |
| 377.7 | 249 | 1068 | 476 | 713 | 344 | 515 |
| 380.7 | 29 | 362 | 622 | 475 | -134 | -102 |
| 388.0 | 1509 | 353 | 48 | 129 | 268 | 730 |
| 388.7 | 174 | 529 | 2840 | -1226 | 703 | -303 |
| 391.6 | 1320 | 6552 | 9375 | 7837 | 3518 | 2941 |
| 397.4 | 2362 | 7639 | 1962 | 3871 | 2153 | 4248 |
| 398.9 | 776 | 44 | 404 | -134 | -560 | 185 |
| 402.6 | 2481 | 19 | 18 | -18 | 211 | -215 |
| 408.8 | 178 | 1987 | 3282 | -2554 | -763 | 594 |
| 409.7 | 7339 | 0 | 2212 | 16 | -4029 | -28 |
| 420.0 | 17595 | 2440 | 950 | -1523 | 4089 | -6552 |
| 428.3 | 1884 | 20202 | 155 | 1771 | -541 | -6170 |
| 432.0 | 167 | 3836 | 6484 | -4987 | -1040 | 800 |
| 439.8 | 1326 | 548 | 106 | 241 | -375 | -852 |
| 440.8 | 93 | 1296 | 2682 | -1865 | 500 | -347 |
| 444.3 | 279 | 1129 | 97 | 330 | 164 | 561 |
| 444.7 | 706 | 4881 | 2896 | -3760 | 1430 | -1856 |
| 448.1 | 13 | 675 | 11 | 85 | -12 | -94 |
| 450.2 | 7 | 1783 | 507 | -951 | -58 | 109 |
| 450.6 | 305 | 878 | 10494 | -3035 | -1789 | 518 |
| 453.0 | 1154 | 639 | 3744 | 1547 | -2078 | -859 |
| 456.2 | 324 | 231 | 1497 | -588 | 696 | -273 |
| 459.8 | 187 | 366 | 872 | -565 | -404 | 261 |
| 460.2 | 4968 | 3061 | 2200 | -2595 | -3306 | 3899 |
| 462.6 | 296 | 1241 | 522 | -805 | -393 | 606 |
| 466.4 | 1913 | 7814 | 2059 | -4012 | -1985 | 3866 |
| 467.9 | 4511 | 13 | 11 | -12 | 223 | -239 |
| 470.0 | 73 | 12 | 1050 | 113 | -277 | -30 |
| 471.7 | 3123 | 371 | 926 | -586 | -1701 | 1076 |
| 475.9 | 1469 | 1397 | 95 | 365 | 374 | 1433 |
| 479.0 | 2695 | 1257 | 4 | 69 | -101 | -1841 |
| 481.3 | 7165 | 4 | 1098 | 64 | 2804 | 164 |
| 482.9 | 1647 | 8557 | 9177 | 8861 | -3887 | -3754 |
| 484.9 | 89 | 203 | 119 | -155 | 103 | -134 |
| 485.5 | 6495 | 5 | 173 | 28 | 1061 | 171 |
| 489.9 | 9666 | 10601 | 4084 | 6580 | 6283 | 10123 |
| 495.2 | 7760 | 36 | 8528 | 554 | 8135 | 528 |
| 495.6 | 8540 | 559 | 130 | 269 | 1052 | 2186 |
| 503.1 | 10144 | 29 | 3044 | 298 | -5556 | -545 |
| 505.2 | 1734 | 206 | 6178 | 1127 | 3273 | 597 |
| 505.7 | 1646 | 2187 | 6711 | -3832 | -3323 | 1897 |
| 512.4 | 2132 | 3142 | 174 | -739 | 609 | -2588 |
| 518.2 | 5475 | 3091 | 0 | 26 | 35 | 4114 |
| 520.2 | 1123 | 67 | 2779 | 431 | -1767 | -274 |
| 526.2 | 8477 | 7681 | 2894 | -4715 | -4953 | 8069 |
| 529.3 | 1003 | 337 | 910 | 554 | -955 | -581 |
| 530.5 | 12871 | 1901 | 625 | -1090 | -2836 | 4946 |
| 535.9 | 3590 | 10 | 1103 | -103 | 1990 | -186 |
| 538.7 | 91 | 3903 | 815 | 1783 | -272 | -596 |
| 546.4 | 4157 | 684 | 4028 | 1660 | -4092 | -1687 |
| 547.3 | 69 | 427 | 1256 | 732 | 295 | 172 |
| 552.8 | 10869 | 2625 | 965 | 1591 | -3238 | -5342 |
| 563.3 | 1464 | 1439 | 10127 | -3817 | -3851 | 1451 |
| 580.0 | 7396 | 1 | 664 | 24 | 2216 | 79 |
| 587.9 | 962 | 648 | 1325 | -927 | 1129 | -790 |
| 604.7 | 5925 | 6610 | 18 | 348 | -330 | -6258 |
| 606.9 | 37 | 1235 | 3388 | -2046 | -353 | 213 |
| 608.7 | 5109 | 3960 | 43 | -415 | 471 | -4498 |
| 613.3 | 127 | 105 | 242 | -160 | 175 | -115 |
| 615.4 | 10799 | 3975 | 1560 | -2490 | -4104 | 6552 |
| 623.9 | 17106 | 2205 | 949 | -1447 | 4029 | -6142 |
| 633.5 | 270 | 880 | 2720 | -1547 | 858 | -488 |
| 636.4 | 4702 | 2619 | 2651 | 2635 | 3530 | 3509 |
| 667.1 | 11702 | 1464 | 20464 | -5474 | 15475 | -4139 |
| 675.4 | 21300 | 68372 | 28777 | 44357 | -24758 | -38162 |
| 680.9 | 1138 | 36292 | 27430 | -31551 | -5588 | 6427 |
| 687.3 | 1019 | 2720 | 925 | -1587 | -971 | 1665 |
| 693.8 | 101 | 8844 | 19038 | -12976 | -1388 | 946 |
| 702.5 | 15450 | 21945 | 692 | 3898 | 3270 | 18413 |
| 704.1 | 4670 | 194 | 15902 | 1755 | 8618 | 951 |
| 716.4 | 8491 | 1431 | 9618 | -3710 | -9037 | 3486 |
| 719.6 | 14 | 9764 | 40845 | 19970 | -769 | -376 |
| 732.1 | 2463 | 440 | 7099 | 1768 | 4181 | 1041 |
| 742.2 | 395 | 1876 | 5743 | -3282 | 1507 | -861 |
| 754.9 | 797 | 4237 | 63 | 517 | 224 | 1838 |
| 763.7 | 1175 | 4271 | 17 | -270 | 142 | -2241 |
| 778.6 | 229 | 3957 | 440 | -1320 | 317 | -951 |
| 805.0 | 337 | 84 | 1 | 9 | -18 | -168 |
| 934.2 | 32441 | 9067 | 488 | -2104 | 3979 | -17151 |
| 965.9 | 30263 | 10742 | 5035 | -7354 | -12344 | 18031 |
| 1057.1 | 35108 | 4347 | 10348 | 6707 | 19061 | 12354 |
| ε∞ | 1.877 | 1.875 | 1.877 | -0.004 | 0.001 | 0.004 |

Each line is a damped oscillator, which adds S/(ω₀² − ω² − iγω) to ε∞. A harmonic calculation gives no γ, so for drawing and tabulating the curves it is set to 3 cm⁻¹ plus 2% of ω₀, which is a setting and not a result. The peaks' heights rest on that, and their areas don't. With the complex index N = √ε, the reflectivity at normal incidence is |(N − 1)/(N + 1)|² and the absorption coefficient is 4πω Im N, with ω in cm⁻¹. Where a line is strong enough for its longitudinal frequency to lie well above it compared with the damping, the real part of the permittivity along its polarisation is negative over much of the range between the two, so light of that polarisation is strongly reflected there (a reststrahlen band), with a peak reflectivity that depends on the assumed damping. The permittivity has off-diagonal entries, which mix the polarisations, so these curves from its diagonal are approximate.

| cm⁻¹ | ε xx (real, imaginary) | ε yy (real, imaginary) | ε zz (real, imaginary) | Reflectivity along x, y, z (%) | Mean absorption (cm⁻¹) |
| --- | --- | --- | --- | --- | --- |
| 15 | 5.75, 0.03 | 5.71, 0.02 | 5.65, 0.02 | 16.9 16.8 16.6 | 0.865 |
| 30 | 6.05, 0.07 | 5.94, 0.06 | 5.83, 0.05 | 17.8 17.5 17.2 | 4.55 |
| 45 | 6.97, 0.26 | 6.70, 0.26 | 6.34, 0.16 | 20.3 19.6 18.6 | 24.7 |
| 60 | 4.66, 5.35 | 6.68, 1.26 | 6.47, 0.63 | 25.1 20.1 19.1 | 369 |
| 75 | 3.33, 1.52 | 3.01, 2.88 | 5.79, 1.02 | 11.0 15.4 17.5 | 433 |
| 90 | 4.92, 1.74 | 4.49, 1.17 | 3.42, 3.26 | 16.0 13.8 17.3 | 553 |
| 105 | 5.81, 3.60 | 5.12, 1.49 | 6.79, 3.23 | 21.8 16.1 22.9 | 723 |
| 120 | 4.54, 1.76 | 4.34, 1.97 | 4.40, 3.70 | 15.0 14.9 19.9 | 849 |
| 135 | 5.43, 1.35 | 4.25, 2.40 | 3.96, 1.45 | 16.8 15.8 12.6 | 683 |
| 150 | 6.55, 5.64 | 4.89, 1.42 | 4.24, 3.06 | 27.2 15.4 17.7 | 1283 |
| 165 | 4.38, 2.27 | 3.55, 3.87 | 4.89, 4.55 | 15.8 19.7 23.0 | 1655 |
| 180 | 2.11, 4.33 | 3.27, 2.03 | 2.62, 2.15 | 22.0 12.5 11.8 | 1751 |
| 195 | 1.32, 3.83 | 4.67, 0.86 | 2.17, 2.14 | 21.3 14.0 11.2 | 1659 |
| 210 | 1.85, 0.68 | 4.22, 3.11 | 2.81, 0.89 | 3.6 17.8 7.6 | 1076 |
| 225 | 2.52, 0.95 | 6.10, 3.41 | 3.57, 1.36 | 6.7 21.9 11.3 | 1238 |
| 240 | 2.67, 0.77 | -0.60, 5.65 | 3.18, 1.84 | 6.8 35.4 11.6 | 2516 |
| 255 | 2.67, 0.90 | 0.63, 1.98 | 3.15, 0.68 | 7.1 13.8 8.4 | 1398 |
| 270 | 3.21, 0.86 | 2.08, 1.09 | 4.37, 1.56 | 8.9 5.9 14.1 | 1098 |
| 285 | 3.07, 0.50 | 2.78, 0.92 | 2.48, 1.57 | 7.8 7.5 8.9 | 1065 |
| 300 | 3.30, 0.81 | 3.05, 0.86 | 2.98, 1.11 | 9.1 8.4 8.7 | 983 |
| 315 | 3.39, 1.10 | 4.16, 1.11 | 4.21, 1.57 | 10.1 12.6 13.7 | 1241 |
| 330 | 3.02, 0.64 | 2.76, 1.38 | 5.15, 1.68 | 7.8 8.9 16.5 | 1315 |
| 345 | 4.02, 0.84 | 3.53, 1.61 | 0.54, 4.55 | 11.8 11.8 27.1 | 2961 |
| 360 | 4.07, 1.04 | 2.77, 3.01 | 1.41, 2.64 | 12.2 15.7 14.8 | 2953 |
| 375 | 3.74, 1.73 | 2.61, 2.40 | 2.68, 1.31 | 12.7 12.9 8.4 | 2368 |
| 390 | 4.36, 1.53 | 3.62, 2.83 | 3.10, 3.33 | 14.0 16.0 17.3 | 3122 |
| 405 | 4.61, 2.46 | 2.35, 1.73 | 2.27, 1.68 | 16.8 9.4 9.0 | 2739 |
| 420 | 2.85, 4.54 | 4.29, 2.54 | 2.68, 1.18 | 22.2 16.3 8.0 | 3629 |
| 435 | 2.48, 1.33 | 0.87, 3.32 | 3.12, 2.15 | 7.9 20.4 12.6 | 3864 |
| 450 | 3.90, 1.39 | 1.35, 2.42 | 2.74, 3.80 | 12.4 13.6 19.2 | 4101 |
| 465 | 4.42, 2.81 | 1.73, 2.73 | 1.66, 2.05 | 17.3 14.7 10.7 | 4293 |
| 480 | 4.39, 4.31 | 1.98, 2.70 | 2.82, 2.53 | 21.8 14.2 13.7 | 4951 |
| 495 | 1.77, 5.40 | 0.28, 1.99 | 1.72, 3.15 | 26.8 16.8 17.0 | 6832 |
| 510 | 0.71, 3.03 | 1.37, 1.50 | 0.06, 2.32 | 19.6 7.5 20.7 | 5840 |
| 525 | 1.50, 3.73 | 1.30, 1.98 | 0.96, 1.45 | 20.3 10.9 8.2 | 5449 |
| 540 | 0.06, 2.30 | 0.87, 1.24 | 1.42, 1.16 | 20.6 7.0 5.2 | 4705 |
| 555 | -0.01, 2.16 | 1.17, 0.81 | 1.55, 1.22 | 20.7 3.1 5.7 | 4317 |
| 570 | 0.91, 1.03 | 1.63, 0.44 | 0.97, 1.00 | 5.2 2.1 4.8 | 2659 |
| 585 | 1.15, 1.25 | 2.33, 0.47 | 1.67, 0.58 | 6.1 4.8 2.7 | 2198 |
| 600 | 2.25, 1.47 | 3.00, 1.14 | 2.24, 0.58 | 8.0 8.9 4.7 | 2469 |
| 615 | 1.62, 2.77 | 2.17, 1.41 | 2.41, 0.76 | 15.1 7.5 5.8 | 4100 |
| 630 | 0.11, 2.00 | 2.63, 0.97 | 2.96, 0.91 | 18.8 7.1 8.1 | 4039 |
| 645 | 0.76, 0.94 | 3.44, 0.98 | 3.43, 0.96 | 5.3 10.0 9.9 | 2674 |
| 660 | 1.98, 1.39 | 5.34, 2.16 | 5.03, 2.34 | 7.1 17.9 17.5 | 3972 |
| 675 | 0.78, 2.88 | 3.87, 8.81 | 3.24, 5.80 | 18.4 34.3 26.5 | 11451 |
| 690 | 0.53, 1.41 | -1.73, 4.52 | 0.69, 4.15 | 10.8 40.2 24.9 | 11095 |
| 705 | 0.12, 2.13 | -1.82, 3.11 | 0.49, 3.74 | 19.2 41.8 24.1 | 11610 |
| 720 | -0.30, 1.15 | -1.37, 1.76 | -1.08, 4.89 | 24.2 42.2 36.4 | 11909 |
| 735 | 0.05, 0.55 | -0.73, 0.79 | -1.96, 2.00 | 17.2 42.6 49.1 | 9208 |
| 750 | 0.42, 0.31 | -0.13, 0.74 | -1.36, 0.84 | 5.2 22.4 58.1 | 6613 |
| 765 | 0.61, 0.25 | -0.13, 0.73 | -0.63, 0.37 | 2.1 22.4 58.6 | 5258 |
| 780 | 0.79, 0.15 | -0.04, 0.51 | -0.19, 0.24 | 0.5 21.5 45.4 | 3601 |
| 795 | 0.97, 0.11 | 0.18, 0.21 | 0.11, 0.15 | 0.1 14.1 20.9 | 1562 |
| 810 | 1.10, 0.10 | 0.43, 0.13 | 0.34, 0.11 | 0.1 4.4 6.9 | 798 |
| 825 | 1.23, 0.08 | 0.61, 0.09 | 0.51, 0.09 | 0.3 1.6 2.8 | 526 |
| 840 | 1.35, 0.07 | 0.76, 0.07 | 0.65, 0.07 | 0.6 0.5 1.2 | 413 |
| 855 | 1.48, 0.08 | 0.88, 0.07 | 0.77, 0.06 | 1.0 0.1 0.5 | 362 |
| 870 | 1.61, 0.10 | 0.99, 0.06 | 0.87, 0.05 | 1.4 0.0 0.1 | 351 |
| 885 | 1.77, 0.13 | 1.10, 0.07 | 0.95, 0.05 | 2.1 0.1 0.0 | 388 |
| 900 | 1.99, 0.21 | 1.21, 0.09 | 1.03, 0.04 | 3.0 0.3 0.0 | 518 |
| 915 | 2.33, 0.48 | 1.36, 0.16 | 1.11, 0.05 | 4.8 0.7 0.1 | 955 |
| 930 | 2.33, 1.55 | 1.40, 0.46 | 1.18, 0.07 | 8.5 1.6 0.2 | 2768 |
| 945 | 1.23, 1.14 | 1.14, 0.36 | 1.25, 0.09 | 5.2 0.8 0.3 | 2683 |
| 960 | 1.51, 1.37 | 1.25, 0.48 | 1.30, 0.21 | 6.6 1.4 0.6 | 3293 |
| 975 | 0.47, 0.99 | 0.89, 0.35 | 1.13, 0.17 | 8.4 0.9 0.3 | 3344 |
| 990 | 0.79, 0.36 | 1.00, 0.13 | 1.21, 0.07 | 1.3 0.1 0.2 | 1213 |
| 1005 | 1.10, 0.22 | 1.12, 0.07 | 1.29, 0.05 | 0.3 0.1 0.4 | 686 |
| 1020 | 1.36, 0.22 | 1.20, 0.06 | 1.36, 0.06 | 0.8 0.2 0.6 | 634 |
| 1035 | 1.64, 0.38 | 1.28, 0.07 | 1.45, 0.11 | 2.0 0.4 0.9 | 974 |
| 1050 | 1.73, 1.07 | 1.32, 0.15 | 1.49, 0.32 | 5.0 0.6 1.4 | 2574 |
| 1065 | 0.56, 1.00 | 1.21, 0.14 | 1.15, 0.30 | 7.4 0.3 0.6 | 3299 |
| 1080 | 0.68, 0.33 | 1.25, 0.05 | 1.19, 0.10 | 1.8 0.3 0.2 | 1193 |
| 1095 | 0.89, 0.15 | 1.29, 0.03 | 1.27, 0.05 | 0.2 0.4 0.4 | 525 |
| 1110 | 1.02, 0.09 | 1.33, 0.02 | 1.32, 0.03 | 0.1 0.5 0.5 | 308 |
| 1125 | 1.11, 0.06 | 1.36, 0.02 | 1.35, 0.02 | 0.1 0.6 0.6 | 212 |
| 1140 | 1.18, 0.04 | 1.39, 0.01 | 1.38, 0.02 | 0.2 0.7 0.7 | 160 |
| 1155 | 1.24, 0.03 | 1.41, 0.01 | 1.41, 0.01 | 0.3 0.7 0.7 | 128 |
| 1170 | 1.28, 0.03 | 1.43, 0.01 | 1.43, 0.01 | 0.4 0.8 0.8 | 107 |
| 1185 | 1.32, 0.02 | 1.45, 0.01 | 1.45, 0.01 | 0.5 0.8 0.9 | 92.1 |
| 1200 | 1.35, 0.02 | 1.46, 0.01 | 1.47, 0.01 | 0.6 0.9 0.9 | 80.8 |
| 1215 | 1.37, 0.02 | 1.48, 0.01 | 1.48, 0.01 | 0.6 0.9 1.0 | 72.0 |
| 1230 | 1.40, 0.02 | 1.49, 0.01 | 1.50, 0.01 | 0.7 1.0 1.0 | 65.0 |
| 1245 | 1.42, 0.01 | 1.51, 0.01 | 1.51, 0.01 | 0.8 1.0 1.1 | 59.2 |

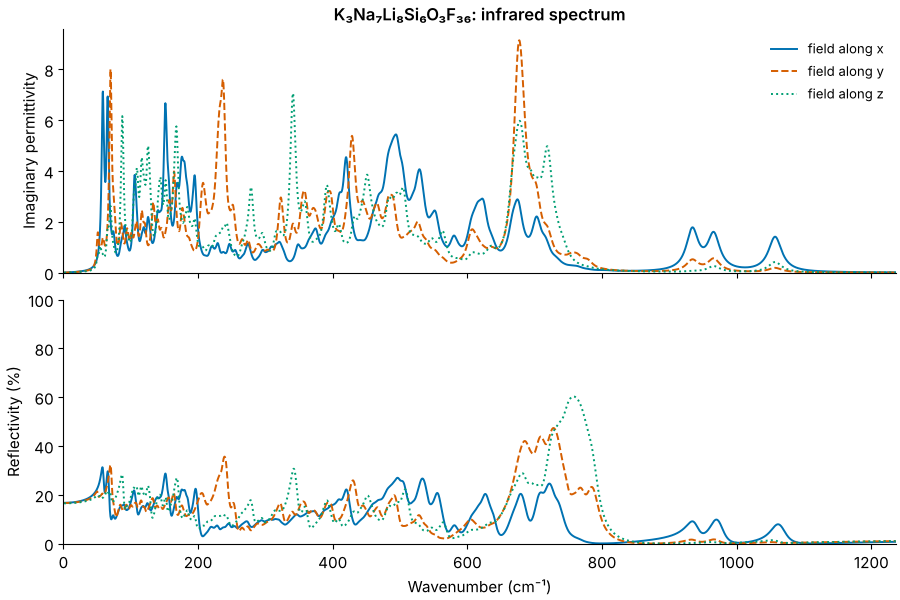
The imaginary permittivity (top) and the reflectivity at normal incidence (bottom) of ordering F1-6 (P1), for light polarised along each Cartesian axis. Each line has an assumed width of 3 cm⁻¹ plus 2% of its frequency.

Without damping, the widest bands of negative permittivity are 1057–1071 cm⁻¹ along x; 720–740 cm⁻¹ along y; 742–777 cm⁻¹ along z.

#### Error bars

The whole strength is 19030 ± 6 km/mol per formula unit. Worked out again, it changes by 5.9 with the Born charges raised by the program's estimate of their error. With the field's response in HSE06 instead it is 19193 km/mol per formula unit, which the error bar leaves out.

The error bars are numerical, and rounded up. They leave out the functional's own error, which is usually the larger, and all effects of temperature.

### The polymorph's average

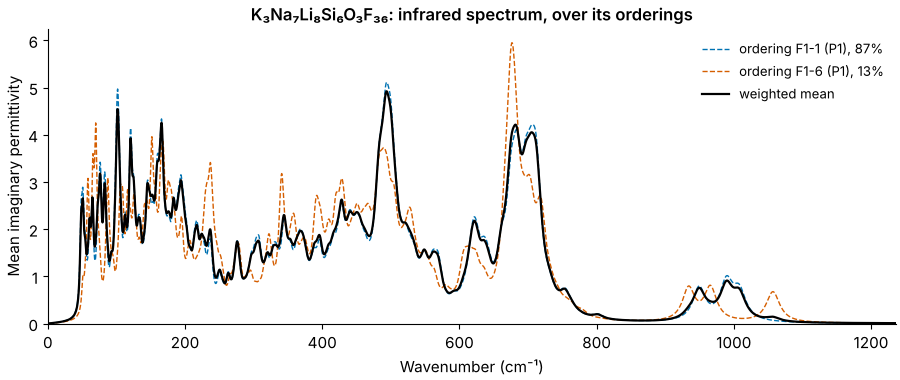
The infrared spectrum of each ordering that was calculated, with the share of the polymorph that it stands for at 300 K, and their mean, weighted by those shares alone. Real disorder would also widen the lines.

### Limits

Widths are assumed. Overtones, combinations, free carriers and the shifts that a powder's grains cause are left out.

## Raman spectrum: polymorph F1 of K3Na7Li8Si6O3F36

Polymorph F1 of K3Na7Li8Si6O3F36 has several orderings, and each that is calculated stands for those nearest to it. At 300 K, ordering F1-1 (P1) stands for 87% and ordering F1-6 (P1) stands for 13% of the polymorph.

### Ordering F1-1 (P1)

#### The Raman tensors

A vibration scatters light if it changes the polarisability. The modes are from r²SCAN+rVV10. Third-order perturbation theory in r²SCAN, in our DFT code, gives how a shift of each atom changes the cell's polarisability. It also gives an estimate of its own error.

It returned these slopes of the polarisability in Å², for a shift of each atom along each axis, and 0.00417 Å² as its estimate of any one's error. They were then made to sum to zero over the atoms, and averaged over the symmetry.

| Atom | Shift | xx | yy | zz | yz | xz | xy |
| --- | --- | --- | --- | --- | --- | --- | --- |
| Li1 | x | -0.0849 | 0.0112 | -0.0214 | -0.0213 | -0.0241 | -0.0709 |
| Li1 | y | -0.1928 | -0.1549 | -0.1314 | 0.0033 | -0.0315 | -0.0565 |
| Li1 | z | 0.0714 | 0.0469 | -0.0191 | -0.0724 | 0.0057 | -0.0452 |
| Li2 | x | -0.0725 | 0.1018 | -0.0066 | -0.0255 | -0.0070 | -0.0596 |
| Li2 | y | 0.0028 | -0.0786 | 0.0856 | 0.0805 | -0.0096 | 0.0949 |
| Li2 | z | 0.0675 | 0.1786 | 0.3113 | 0.1695 | 0.0740 | -0.0329 |
| Li3 | x | 0.1091 | 0.1328 | 0.0161 | -0.0778 | 0.0384 | -0.0445 |
| Li3 | y | 0.0437 | 0.0746 | 0.0630 | -0.1421 | -0.0575 | 0.0560 |
| Li3 | z | -0.0560 | -0.1420 | -0.1590 | 0.0449 | 0.0125 | -0.0673 |
| Li4 | x | 0.2653 | -0.0086 | 0.0377 | 0.0392 | -0.1021 | -0.0471 |
| Li4 | y | 0.0183 | 0.1655 | 0.2138 | 0.0166 | 0.0845 | -0.0438 |
| Li4 | z | -0.1325 | -0.0496 | -0.0656 | 0.1001 | 0.0211 | 0.0166 |
| Li5 | x | -0.0662 | -0.1222 | -0.1193 | 0.0468 | -0.0259 | -0.1100 |
| Li5 | y | -0.1987 | -0.2776 | -0.1274 | -0.0190 | -0.0052 | -0.1194 |
| Li5 | z | -0.0030 | 0.0050 | -0.0631 | -0.0450 | -0.1434 | 0.0245 |
| Li6 | x | 0.0092 | -0.1105 | 0.0545 | 0.1209 | 0.0220 | -0.0345 |
| Li6 | y | -0.0562 | -0.0239 | -0.0519 | 0.0655 | 0.0620 | -0.1339 |
| Li6 | z | 0.0744 | 0.0683 | 0.1984 | 0.0115 | -0.0065 | 0.0662 |
| Li7 | x | -0.0088 | 0.0614 | 0.0310 | 0.0731 | -0.0751 | -0.0276 |
| Li7 | y | 0.0455 | 0.0509 | -0.0219 | 0.0409 | 0.0720 | 0.0410 |
| Li7 | z | -0.1291 | -0.0409 | -0.0234 | -0.0103 | -0.0251 | 0.1169 |
| Li8 | x | -0.2249 | -0.0059 | -0.0619 | 0.0227 | -0.0084 | -0.0203 |
| Li8 | y | 0.0273 | -0.0185 | 0.0001 | 0.0514 | -0.0153 | 0.0184 |
| Li8 | z | -0.0139 | 0.0353 | 0.1793 | -0.0307 | 0.0149 | 0.0444 |
| O1 | x | 0.0308 | 0.1459 | -0.0568 | 0.0284 | 0.2247 | 0.2438 |
| O1 | y | 0.3978 | 0.6430 | 0.2477 | 0.1059 | 0.0287 | 0.1312 |
| O1 | z | 0.4880 | 0.4090 | 0.7421 | 0.0584 | -0.1198 | 0.0539 |
| O2 | x | 0.3731 | -0.0133 | 0.0984 | 0.1138 | -0.3786 | 0.0570 |
| O2 | y | 0.1062 | 0.2351 | 0.1081 | -0.1432 | 0.0700 | -0.0480 |
| O2 | z | -0.5809 | -0.4141 | -0.7307 | 0.0667 | 0.0498 | 0.1220 |
| O3 | x | -0.4244 | -0.0276 | -0.1594 | 0.0776 | -0.1205 | 0.1981 |
| O3 | y | 0.3362 | 0.5700 | 0.3458 | 0.0466 | 0.0581 | 0.0424 |
| O3 | z | -0.1274 | 0.0174 | -0.1140 | 0.1337 | -0.0976 | 0.0606 |
| F1 | x | -1.4086 | -0.5967 | -0.6474 | -0.0079 | -0.2816 | -0.2745 |
| F1 | y | -0.3535 | -0.3836 | -0.2874 | -0.1486 | -0.0169 | -0.3007 |
| F1 | z | -0.6018 | -0.3722 | -0.5771 | -0.1323 | -0.3153 | -0.0715 |
| F2 | x | -1.1325 | -0.6612 | -0.5276 | -0.0330 | 0.0924 | -0.2731 |
| F2 | y | -0.4481 | -0.7860 | -0.3719 | 0.0007 | 0.0012 | -0.3137 |
| F2 | z | 0.1458 | 0.0698 | 0.0816 | -0.2228 | -0.2550 | -0.0408 |
| F3 | x | 1.2572 | 0.6217 | 0.6835 | -0.0507 | 0.1818 | -0.2279 |
| F3 | y | -0.4652 | -0.7829 | -0.4020 | 0.2105 | -0.0226 | 0.2498 |
| F3 | z | 0.2835 | 0.3587 | 0.5276 | -0.1690 | 0.3330 | -0.0051 |
| F4 | x | 0.2119 | 0.1709 | 0.1470 | -0.0155 | -0.0683 | 0.3087 |
| F4 | y | 0.7654 | 1.6522 | 0.7494 | -0.0852 | -0.0862 | 0.0275 |
| F4 | z | -0.1648 | -0.2631 | -0.2949 | 0.3117 | 0.0901 | -0.0267 |
| F5 | x | 0.9354 | 0.4890 | 0.5386 | 0.0304 | -0.2338 | 0.0900 |
| F5 | y | 0.2226 | 0.5151 | 0.2177 | -0.2283 | 0.0139 | 0.1841 |
| F5 | z | -0.4244 | -0.4795 | -0.6838 | 0.1422 | 0.2953 | 0.0384 |
| F6 | x | 1.2721 | 0.6293 | 0.6417 | -0.0160 | 0.2260 | 0.0217 |
| F6 | y | 0.1040 | -0.0245 | 0.0943 | 0.1196 | 0.0146 | 0.3195 |
| F6 | z | 0.4346 | 0.3227 | 0.6342 | 0.0312 | 0.3251 | -0.0248 |
| F7 | x | 0.4940 | 0.3075 | 0.2790 | 0.0162 | -0.1680 | -0.3404 |
| F7 | y | -0.7484 | -1.3795 | -0.6574 | -0.1675 | 0.1550 | 0.2107 |
| F7 | z | -0.2042 | -0.1182 | -0.2317 | -0.3156 | 0.1492 | 0.0533 |
| F8 | x | -0.6388 | -0.1532 | -0.4435 | 0.0296 | -0.5243 | -0.0152 |
| F8 | y | -0.0079 | -0.1119 | 0.0050 | -0.2889 | 0.0089 | -0.0757 |
| F8 | z | -1.0168 | -0.6442 | -1.5968 | 0.0251 | -0.4106 | 0.0400 |
| F9 | x | 0.4355 | 0.1818 | 0.3114 | -0.0524 | 0.3954 | 0.1496 |
| F9 | y | 0.4564 | 0.7565 | 0.5562 | 0.2229 | 0.0891 | 0.0828 |
| F9 | z | 0.6674 | 0.5070 | 1.1187 | 0.1464 | 0.3688 | -0.0071 |
| F10 | x | -0.9046 | -0.5333 | -0.5024 | -0.0568 | 0.2725 | 0.2941 |
| F10 | y | 0.6418 | 1.0566 | 0.6432 | 0.1965 | -0.1140 | -0.2654 |
| F10 | z | 0.5847 | 0.4622 | 0.7519 | 0.2828 | -0.2761 | -0.0538 |
| F11 | x | -1.2139 | -0.6214 | -0.4885 | 0.0818 | 0.2910 | 0.0832 |
| F11 | y | 0.3200 | 0.5190 | 0.2236 | 0.1766 | 0.0472 | -0.3406 |
| F11 | z | 0.5458 | 0.3914 | 0.6854 | 0.0820 | -0.2943 | 0.0844 |
| F12 | x | 0.3835 | 0.1405 | 0.1899 | -0.0048 | -0.1910 | 0.3284 |
| F12 | y | 0.7073 | 1.2728 | 0.5435 | -0.1469 | 0.0049 | 0.1572 |
| F12 | z | -0.2980 | -0.2884 | -0.4803 | 0.2294 | 0.1140 | -0.0448 |
| F13 | x | -0.8037 | -0.4766 | -0.3492 | -0.0375 | -0.3338 | 0.0078 |
| F13 | y | 0.1014 | 0.2004 | 0.1737 | -0.2487 | 0.0057 | -0.1918 |
| F13 | z | -0.7066 | -0.6036 | -0.9812 | 0.0470 | -0.3048 | -0.0920 |
| F14 | x | 1.2104 | 0.6512 | 0.6333 | 0.0131 | 0.3276 | 0.0597 |
| F14 | y | -0.0019 | 0.1124 | -0.0078 | 0.2697 | -0.0365 | 0.2964 |
| F14 | z | 0.7489 | 0.6337 | 1.0609 | 0.0321 | 0.3377 | 0.0626 |
| F15 | x | 1.1290 | 0.5079 | 0.6726 | -0.1374 | -0.3526 | 0.1855 |
| F15 | y | 0.4240 | 0.6633 | 0.4642 | -0.2172 | -0.1486 | 0.2430 |
| F15 | z | -0.6158 | -0.4386 | -1.0331 | 0.2712 | 0.4216 | -0.0648 |
| F16 | x | 1.0376 | 0.4473 | 0.4481 | -0.0806 | -0.2448 | -0.1710 |
| F16 | y | -0.3579 | -0.5317 | -0.4621 | -0.3158 | -0.0192 | 0.3028 |
| F16 | z | -0.6402 | -0.5841 | -1.1345 | -0.2847 | 0.2401 | -0.0333 |
| F17 | x | -0.3618 | -0.1787 | -0.1737 | -0.0173 | -0.1882 | 0.3453 |
| F17 | y | 0.6004 | 0.9666 | 0.5261 | -0.2445 | 0.0434 | -0.1560 |
| F17 | z | -0.3625 | -0.4008 | -0.7722 | 0.2919 | -0.1226 | -0.0148 |
| F18 | x | -0.6972 | -0.2620 | -0.2597 | 0.0411 | 0.1249 | -0.3258 |
| F18 | y | -0.6926 | -1.1113 | -0.5625 | 0.0980 | 0.1041 | -0.2140 |
| F18 | z | 0.1930 | 0.1814 | 0.2579 | -0.2903 | -0.1624 | 0.0549 |
| F19 | x | 0.1401 | 0.1412 | 0.0943 | -0.0929 | 0.0461 | 0.0246 |
| F19 | y | -0.0540 | -0.1001 | -0.0758 | -0.0771 | -0.0612 | 0.0238 |
| F19 | z | 0.0098 | -0.0861 | -0.0757 | -0.0413 | -0.0005 | -0.0490 |
| F20 | x | -0.1814 | -0.1729 | -0.0663 | 0.0701 | 0.0405 | 0.0309 |
| F20 | y | 0.1284 | 0.2256 | 0.1114 | 0.0595 | 0.0499 | -0.0517 |
| F20 | z | 0.0028 | 0.0413 | 0.0916 | 0.0189 | 0.0337 | 0.0604 |
| F21 | x | -0.0386 | -0.0210 | -0.0186 | -0.0901 | 0.0458 | 0.0879 |
| F21 | y | 0.2038 | 0.2023 | 0.1528 | -0.0165 | -0.0501 | 0.0125 |
| F21 | z | 0.1456 | 0.0755 | 0.3149 | 0.0255 | 0.0146 | -0.0853 |
| F22 | x | -0.0060 | 0.0614 | 0.0787 | -0.0132 | 0.1064 | 0.0073 |
| F22 | y | -0.1031 | -0.2681 | -0.0508 | 0.0772 | -0.0112 | 0.0432 |
| F22 | z | 0.1645 | 0.1673 | 0.1356 | 0.0335 | 0.0859 | 0.0062 |
| F23 | x | -0.2825 | -0.2372 | -0.2032 | -0.0643 | 0.0893 | -0.0151 |
| F23 | y | -0.0983 | -0.1063 | -0.1589 | -0.1009 | -0.0342 | -0.0673 |
| F23 | z | 0.0463 | -0.1251 | -0.1968 | -0.1201 | -0.0846 | -0.0153 |
| F24 | x | 0.0859 | 0.1286 | 0.1489 | -0.0389 | 0.0052 | 0.0296 |
| F24 | y | 0.0601 | 0.1473 | 0.1265 | 0.0619 | -0.0354 | 0.1172 |
| F24 | z | -0.0191 | 0.0703 | 0.0124 | 0.0656 | 0.0757 | -0.0209 |
| F25 | x | -0.5145 | -0.2673 | -0.3465 | 0.0318 | 0.2241 | -0.1249 |
| F25 | y | -0.3102 | -0.7746 | -0.4317 | 0.3433 | -0.0312 | -0.0185 |
| F25 | z | 0.4637 | 0.6453 | 0.8935 | -0.2877 | -0.0948 | -0.0699 |
| F26 | x | 0.4303 | 0.2592 | 0.2709 | -0.0553 | 0.2215 | -0.0719 |
| F26 | y | -0.2441 | -0.4666 | -0.2981 | 0.2926 | -0.0101 | 0.0734 |
| F26 | z | 0.4706 | 0.6477 | 1.0037 | -0.2891 | 0.1071 | 0.0487 |
| F27 | x | -0.7556 | -0.3660 | -0.5233 | 0.0300 | -0.2347 | 0.0554 |
| F27 | y | 0.1702 | 0.2764 | 0.1562 | -0.2457 | -0.0267 | -0.1261 |
| F27 | z | -0.4365 | -0.5587 | -1.2329 | 0.1337 | -0.1310 | -0.0454 |
| F28 | x | -1.4729 | -0.5599 | -0.7477 | -0.0022 | 0.1387 | 0.1624 |
| F28 | y | 0.2039 | 0.2846 | 0.1830 | 0.0784 | 0.0160 | -0.2994 |
| F28 | z | 0.1478 | 0.1537 | 0.2988 | 0.0683 | -0.3047 | 0.0100 |
| F29 | x | 0.0544 | 0.1504 | 0.0751 | -0.0383 | 0.2222 | -0.2752 |
| F29 | y | -0.6347 | -1.3229 | -0.4992 | 0.2181 | 0.0022 | -0.0720 |
| F29 | z | 0.4916 | 0.5992 | 0.7696 | -0.2831 | 0.0410 | 0.0625 |
| F30 | x | -0.4854 | -0.3046 | -0.3269 | -0.0523 | 0.1576 | 0.1104 |
| F30 | y | 0.2663 | 0.5034 | 0.4438 | 0.2245 | 0.0334 | -0.1434 |
| F30 | z | 0.4323 | 0.5248 | 1.0146 | 0.1917 | -0.0671 | -0.0233 |
| F31 | x | 0.1503 | 0.1194 | 0.1350 | 0.0320 | 0.2891 | 0.0206 |
| F31 | y | 0.0711 | 0.0521 | -0.0008 | 0.2573 | -0.0085 | 0.0436 |
| F31 | z | 0.7005 | 0.5865 | 1.2710 | 0.1769 | -0.1291 | -0.0543 |
| F32 | x | -0.1223 | 0.0191 | -0.0538 | -0.0159 | -0.2164 | -0.1764 |
| F32 | y | -0.4035 | -0.9504 | -0.5373 | -0.3669 | -0.0349 | 0.0640 |
| F32 | z | -0.5560 | -0.7773 | -1.1060 | -0.3362 | -0.0339 | 0.0443 |
| F33 | x | -0.3520 | -0.1932 | -0.1162 | -0.0010 | 0.1293 | 0.3605 |
| F33 | y | 0.6993 | 1.8008 | 0.7475 | 0.0229 | -0.0646 | -0.0108 |
| F33 | z | 0.1970 | 0.1608 | 0.2293 | 0.4143 | -0.0249 | 0.0387 |
| F34 | x | -0.0571 | -0.1400 | -0.0798 | 0.0258 | 0.1275 | -0.3318 |
| F34 | y | -0.7226 | -1.1146 | -0.6719 | 0.2963 | -0.1151 | 0.0324 |
| F34 | z | 0.3622 | 0.2357 | 0.5214 | -0.3308 | 0.0402 | -0.0575 |
| F35 | x | 1.0577 | 0.4670 | 0.5773 | 0.1295 | -0.3444 | -0.2006 |
| F35 | y | -0.4435 | -0.7160 | -0.5431 | -0.2973 | 0.0411 | 0.1411 |
| F35 | z | -0.5573 | -0.5518 | -1.0741 | -0.3140 | 0.2318 | -0.0313 |
| F36 | x | 0.4961 | 0.3437 | 0.2882 | -0.0202 | -0.1641 | -0.2592 |
| F36 | y | -0.5841 | -1.3129 | -0.4367 | -0.1896 | -0.0601 | -0.0090 |
| F36 | z | -0.3388 | -0.5596 | -0.6023 | -0.2347 | 0.0784 | -0.0717 |
| Na1 | x | -0.1636 | -0.0280 | 0.0810 | 0.0280 | -0.0276 | -0.0431 |
| Na1 | y | -0.0634 | -0.0662 | -0.0909 | 0.0824 | 0.0045 | -0.0146 |
| Na1 | z | -0.0022 | 0.0722 | 0.1464 | -0.0189 | 0.0757 | 0.0163 |
| Na2 | x | 0.2719 | 0.0024 | -0.0523 | -0.0286 | -0.0248 | -0.0116 |
| Na2 | y | -0.0110 | -0.0702 | 0.0705 | 0.0805 | -0.0611 | -0.0041 |
| Na2 | z | -0.0339 | 0.1500 | 0.0750 | 0.0869 | -0.0928 | -0.0167 |
| Na3 | x | -0.2094 | -0.0329 | -0.0520 | 0.0426 | -0.0322 | 0.1075 |
| Na3 | y | 0.2191 | 0.2259 | 0.0844 | 0.0353 | 0.0426 | 0.0311 |
| Na3 | z | -0.1601 | -0.0847 | -0.1571 | 0.0216 | -0.0046 | 0.0333 |
| Na4 | x | 0.2890 | 0.0256 | 0.0114 | 0.0103 | 0.0235 | 0.0431 |
| Na4 | y | 0.0713 | 0.1200 | 0.0610 | -0.0501 | 0.0404 | -0.0444 |
| Na4 | z | 0.0535 | -0.0351 | 0.0793 | -0.0326 | -0.0638 | 0.0180 |
| Na5 | x | -0.0689 | 0.0242 | -0.0829 | -0.0449 | 0.0557 | -0.0614 |
| Na5 | y | -0.1337 | 0.0049 | 0.0039 | 0.0247 | -0.0014 | 0.0283 |
| Na5 | z | 0.1941 | 0.0918 | 0.0881 | -0.0368 | -0.0521 | -0.0290 |
| Na6 | x | 0.1545 | 0.0495 | 0.0989 | -0.0343 | 0.0048 | -0.0246 |
| Na6 | y | 0.0359 | 0.0687 | 0.0031 | 0.0197 | -0.0447 | 0.0176 |
| Na6 | z | -0.0865 | -0.0286 | -0.1551 | -0.0067 | 0.0464 | -0.0368 |
| Na7 | x | 0.0113 | -0.0658 | 0.0588 | -0.0146 | 0.0285 | -0.0120 |
| Na7 | y | 0.0175 | 0.0123 | 0.0458 | 0.0067 | -0.0299 | -0.0041 |
| Na7 | z | 0.0150 | 0.0188 | 0.0663 | 0.0145 | 0.0060 | 0.0368 |
| Si1 | x | -0.3129 | -0.2308 | -0.1983 | -0.1489 | 0.0395 | -0.0759 |
| Si1 | y | -0.1013 | -0.1404 | -0.0848 | -0.0199 | -0.0727 | 0.0425 |
| Si1 | z | 0.0814 | -0.2247 | -0.1354 | 0.0208 | -0.0437 | -0.0416 |
| Si2 | x | 0.4995 | 0.2292 | 0.1718 | 0.0170 | 0.1190 | 0.1657 |
| Si2 | y | 0.0938 | -0.0425 | -0.0258 | -0.0255 | 0.0265 | -0.0467 |
| Si2 | z | 0.0743 | 0.0895 | 0.2478 | 0.1176 | -0.0278 | 0.0942 |
| Si3 | x | 0.4408 | 0.1705 | 0.1130 | 0.1553 | 0.1072 | -0.1012 |
| Si3 | y | -0.2321 | -0.1722 | -0.3074 | -0.0307 | 0.0781 | 0.0564 |
| Si3 | z | 0.2847 | 0.0383 | 0.1160 | -0.0087 | -0.2343 | -0.0181 |
| Si4 | x | -0.6026 | -0.2316 | -0.2308 | 0.1780 | 0.0137 | -0.1546 |
| Si4 | y | -0.2490 | -0.1464 | -0.3326 | 0.0072 | 0.1525 | -0.0177 |
| Si4 | z | -0.0316 | 0.0358 | 0.0626 | 0.0696 | 0.1714 | 0.1643 |
| Si5 | x | 0.5046 | 0.0696 | 0.1975 | -0.0368 | -0.0836 | 0.1619 |
| Si5 | y | 0.2641 | 0.2366 | 0.1531 | 0.0474 | -0.0300 | -0.0206 |
| Si5 | z | -0.4327 | -0.2809 | -0.2379 | -0.0052 | -0.0385 | -0.1387 |
| Si6 | x | -0.5698 | -0.4443 | -0.2402 | -0.0757 | -0.0042 | 0.1004 |
| Si6 | y | -0.0090 | -0.0544 | -0.0255 | -0.0655 | 0.0341 | -0.0359 |
| Si6 | z | 0.1606 | 0.1322 | 0.1725 | 0.0002 | 0.2196 | -0.0108 |
| K1 | x | 0.2594 | -0.0918 | 0.0895 | -0.1087 | -0.0369 | 0.1087 |
| K1 | y | 0.0133 | -0.1362 | -0.1395 | -0.2105 | -0.0684 | -0.1465 |
| K1 | z | -0.0004 | -0.1318 | 0.3615 | -0.0872 | 0.0564 | -0.1219 |
| K2 | x | 0.3324 | 0.1270 | 0.0755 | 0.0062 | 0.0874 | 0.1126 |
| K2 | y | 0.0975 | -0.0894 | 0.0524 | 0.0007 | -0.0107 | 0.0419 |
| K2 | z | 0.0356 | -0.0384 | -0.2094 | -0.0294 | -0.0410 | -0.0151 |
| K3 | x | -0.0943 | 0.1700 | -0.1928 | 0.1204 | -0.0220 | -0.0804 |
| K3 | y | -0.0159 | 0.1002 | 0.1378 | 0.1500 | 0.0414 | 0.1655 |
| K3 | z | -0.1059 | 0.0978 | -0.3778 | 0.0980 | -0.1343 | 0.1053 |

Summing over the atoms with a mode's eigenvector, over the roots of the masses, gives its Raman tensor, in Å²/√amu. A degenerate mode has one for each partner.

| cm⁻¹ | Symmetry | xx | yy | zz | yz | xz | xy |
| --- | --- | --- | --- | --- | --- | --- | --- |
| 48.6 | A | -0.002 | -0.001 | -0.003 | 0.000 | -0.017 | 0.004 |
| 51.2 | A | 0.018 | -0.005 | 0.006 | -0.017 | -0.008 | 0.016 |
| 54.5 | A | 0.009 | -0.003 | 0.010 | 0.002 | 0.005 | -0.005 |
| 57.4 | A | -0.009 | 0.009 | 0.004 | 0.000 | -0.019 | 0.012 |
| 60.9 | A | 0.014 | 0.010 | 0.007 | -0.001 | 0.009 | -0.005 |
| 65.1 | A | -0.008 | -0.017 | 0.014 | 0.008 | 0.006 | -0.005 |
| 72.6 | A | 0.022 | 0.030 | 0.024 | 0.003 | -0.013 | 0.016 |
| 74.3 | A | -0.006 | -0.032 | -0.015 | 0.007 | 0.014 | 0.008 |
| 76.5 | A | 0.012 | 0.016 | 0.000 | 0.017 | -0.011 | 0.015 |
| 78.5 | A | 0.007 | 0.006 | 0.018 | 0.015 | -0.007 | 0.008 |
| 82.3 | A | 0.002 | 0.010 | 0.010 | -0.009 | 0.002 | -0.001 |
| 83.8 | A | -0.027 | -0.029 | -0.026 | -0.006 | -0.002 | 0.005 |
| 86.7 | A | -0.020 | -0.003 | -0.025 | -0.002 | -0.015 | 0.014 |
| 92.3 | A | 0.010 | -0.007 | -0.012 | 0.001 | -0.017 | -0.022 |
| 93.6 | A | 0.034 | 0.023 | 0.020 | 0.022 | -0.011 | 0.025 |
| 97.9 | A | 0.004 | 0.013 | 0.006 | -0.002 | 0.021 | -0.004 |
| 100.8 | A | 0.037 | 0.008 | 0.032 | 0.012 | -0.002 | -0.005 |
| 102.1 | A | -0.039 | 0.012 | -0.010 | 0.001 | -0.022 | 0.003 |
| 103.4 | A | -0.016 | -0.028 | -0.038 | -0.009 | -0.011 | -0.023 |
| 105.1 | A | -0.037 | -0.024 | -0.021 | 0.022 | 0.015 | 0.019 |
| 106.9 | A | -0.021 | 0.008 | -0.077 | 0.009 | -0.002 | 0.008 |
| 111.8 | A | -0.020 | -0.006 | -0.014 | -0.007 | -0.015 | -0.016 |
| 112.8 | A | 0.011 | 0.031 | -0.023 | 0.011 | -0.008 | 0.000 |
| 116.3 | A | -0.002 | -0.040 | 0.008 | -0.012 | 0.001 | -0.014 |
| 120.5 | A | -0.038 | -0.012 | -0.002 | 0.007 | -0.005 | 0.000 |
| 121.1 | A | 0.020 | 0.003 | 0.018 | -0.019 | 0.003 | 0.012 |
| 125.1 | A | 0.037 | 0.001 | -0.002 | -0.004 | 0.007 | -0.004 |
| 127.1 | A | -0.016 | 0.000 | -0.004 | -0.003 | -0.012 | -0.008 |
| 127.8 | A | -0.018 | 0.005 | -0.020 | 0.013 | 0.011 | -0.003 |
| 131.5 | A | -0.021 | -0.015 | -0.037 | -0.009 | -0.004 | -0.012 |
| 133.0 | A | -0.009 | -0.037 | -0.014 | 0.007 | -0.020 | -0.003 |
| 135.0 | A | -0.003 | -0.022 | 0.023 | 0.004 | -0.006 | 0.009 |
| 140.1 | A | 0.018 | 0.019 | 0.006 | -0.014 | 0.018 | -0.018 |
| 143.8 | A | -0.022 | 0.063 | 0.014 | 0.005 | -0.001 | 0.002 |
| 145.1 | A | -0.046 | -0.026 | -0.035 | -0.021 | -0.015 | -0.017 |
| 147.8 | A | 0.072 | 0.055 | 0.046 | -0.006 | 0.017 | 0.018 |
| 149.4 | A | 0.061 | 0.023 | 0.019 | 0.031 | 0.006 | -0.004 |
| 152.6 | A | 0.022 | -0.014 | -0.016 | -0.012 | 0.012 | -0.006 |
| 154.3 | A | 0.012 | -0.032 | 0.001 | 0.002 | -0.001 | -0.023 |
| 158.9 | A | -0.033 | -0.038 | -0.056 | -0.023 | 0.003 | -0.001 |
| 160.3 | A | 0.059 | 0.018 | 0.030 | 0.002 | -0.001 | 0.003 |
| 163.0 | A | 0.016 | -0.039 | -0.033 | 0.014 | 0.004 | -0.005 |
| 166.0 | A | 0.012 | -0.002 | 0.025 | 0.016 | 0.001 | 0.025 |
| 167.3 | A | 0.004 | -0.017 | -0.006 | -0.004 | -0.004 | 0.018 |
| 171.4 | A | 0.006 | 0.007 | 0.024 | -0.009 | 0.017 | -0.010 |
| 174.8 | A | -0.015 | 0.004 | -0.027 | -0.019 | -0.003 | 0.009 |
| 177.5 | A | -0.014 | 0.021 | 0.013 | 0.013 | -0.021 | 0.006 |
| 181.9 | A | 0.004 | 0.038 | 0.087 | 0.005 | 0.019 | -0.010 |
| 183.4 | A | 0.002 | -0.023 | -0.032 | -0.009 | -0.016 | -0.011 |
| 187.6 | A | -0.046 | -0.003 | -0.034 | 0.019 | 0.032 | 0.011 |
| 190.5 | A | -0.022 | -0.021 | 0.024 | -0.023 | -0.001 | -0.027 |
| 194.2 | A | 0.008 | 0.007 | 0.016 | -0.003 | 0.034 | 0.034 |
| 197.9 | A | 0.007 | -0.006 | -0.003 | -0.011 | -0.048 | 0.013 |
| 201.0 | A | 0.008 | 0.036 | 0.027 | -0.002 | -0.031 | -0.019 |
| 202.0 | A | -0.014 | -0.022 | -0.017 | -0.002 | 0.004 | 0.023 |
| 203.3 | A | -0.038 | -0.032 | -0.032 | -0.018 | 0.036 | -0.021 |
| 207.5 | A | -0.084 | -0.058 | -0.029 | 0.009 | 0.009 | -0.041 |
| 211.1 | A | 0.001 | -0.039 | -0.020 | -0.018 | -0.020 | 0.037 |
| 213.0 | A | 0.053 | 0.005 | 0.001 | 0.024 | -0.019 | 0.029 |
| 214.0 | A | 0.082 | -0.025 | -0.014 | -0.004 | 0.032 | -0.024 |
| 217.4 | A | 0.098 | 0.000 | 0.014 | -0.015 | -0.006 | -0.023 |
| 218.7 | A | 0.016 | -0.008 | -0.050 | 0.030 | -0.039 | 0.025 |
| 223.7 | A | 0.005 | -0.017 | -0.007 | -0.013 | -0.005 | -0.022 |
| 224.3 | A | 0.001 | -0.035 | 0.021 | 0.021 | 0.020 | -0.043 |
| 228.1 | A | 0.116 | 0.047 | -0.033 | -0.041 | -0.004 | -0.011 |
| 233.4 | A | -0.101 | -0.045 | -0.064 | -0.004 | -0.013 | -0.001 |
| 235.1 | A | -0.063 | -0.003 | -0.039 | 0.011 | -0.001 | 0.046 |
| 237.5 | A | -0.059 | -0.001 | 0.016 | 0.012 | -0.007 | 0.057 |
| 238.8 | A | -0.132 | -0.114 | -0.085 | 0.014 | -0.024 | 0.002 |
| 245.3 | A | -0.093 | -0.055 | -0.053 | 0.035 | 0.039 | -0.028 |
| 249.0 | A | 0.143 | 0.134 | 0.104 | 0.025 | 0.022 | 0.016 |
| 251.1 | A | -0.038 | 0.006 | -0.052 | -0.018 | 0.012 | 0.014 |
| 255.5 | A | -0.015 | -0.016 | 0.025 | 0.012 | -0.002 | -0.003 |
| 261.6 | A | 0.205 | 0.098 | 0.105 | -0.005 | 0.008 | 0.041 |
| 263.1 | A | 0.068 | 0.022 | 0.020 | 0.026 | 0.006 | 0.027 |
| 270.5 | A | -0.100 | -0.025 | -0.044 | 0.021 | -0.012 | -0.009 |
| 272.7 | A | -0.037 | 0.003 | -0.008 | 0.001 | -0.035 | 0.023 |
| 276.0 | A | 0.001 | 0.032 | 0.008 | -0.037 | -0.008 | 0.009 |
| 279.2 | A | 0.005 | -0.001 | 0.019 | 0.007 | 0.012 | 0.003 |
| 285.4 | A | -0.109 | -0.041 | -0.052 | -0.001 | -0.012 | -0.008 |
| 287.2 | A | 0.082 | 0.062 | 0.028 | 0.022 | 0.013 | -0.032 |
| 291.3 | A | 0.117 | 0.023 | 0.031 | 0.013 | 0.035 | 0.026 |
| 295.7 | A | 0.100 | 0.058 | 0.051 | -0.014 | -0.010 | -0.005 |
| 297.6 | A | 0.111 | 0.012 | -0.029 | 0.005 | 0.008 | -0.024 |
| 299.1 | A | 0.064 | 0.016 | 0.003 | 0.018 | 0.000 | 0.009 |
| 301.8 | A | 0.017 | -0.005 | -0.035 | 0.004 | -0.007 | 0.032 |
| 303.7 | A | -0.029 | 0.000 | -0.020 | -0.018 | -0.036 | -0.013 |
| 308.0 | A | -0.039 | -0.045 | 0.016 | 0.023 | 0.046 | -0.016 |
| 313.1 | A | -0.008 | 0.012 | 0.054 | 0.050 | 0.050 | 0.031 |
| 317.8 | A | 0.032 | 0.048 | 0.018 | -0.012 | -0.008 | 0.040 |
| 320.4 | A | 0.081 | 0.061 | 0.067 | -0.029 | 0.005 | 0.031 |
| 328.2 | A | -0.006 | -0.006 | -0.016 | -0.046 | 0.039 | 0.015 |
| 332.6 | A | -0.069 | -0.047 | 0.018 | 0.027 | -0.002 | 0.009 |
| 337.0 | A | 0.057 | 0.102 | 0.034 | -0.004 | 0.031 | 0.054 |
| 344.4 | A | -0.021 | -0.084 | 0.018 | -0.052 | -0.061 | -0.050 |
| 347.6 | A | -0.112 | 0.121 | 0.014 | -0.034 | 0.076 | -0.026 |
| 351.4 | A | -0.117 | 0.020 | 0.051 | -0.042 | -0.034 | -0.101 |
| 353.9 | A | -0.163 | 0.046 | -0.004 | 0.063 | -0.100 | -0.009 |
| 357.9 | A | -0.029 | -0.017 | 0.067 | -0.032 | 0.049 | 0.040 |
| 361.3 | A | 0.070 | -0.060 | -0.020 | 0.031 | -0.004 | -0.024 |
| 362.6 | A | -0.083 | 0.085 | 0.017 | -0.018 | -0.060 | 0.092 |
| 366.9 | A | -0.180 | 0.027 | -0.088 | -0.006 | 0.094 | 0.017 |
| 369.5 | A | 0.065 | -0.041 | 0.035 | 0.025 | 0.049 | 0.048 |
| 372.0 | A | 0.071 | 0.070 | -0.137 | -0.032 | 0.034 | -0.017 |
| 374.5 | A | 0.053 | 0.032 | -0.105 | -0.017 | 0.038 | 0.026 |
| 377.5 | A | 0.032 | -0.003 | 0.092 | -0.017 | 0.023 | 0.022 |
| 383.4 | A | 0.012 | 0.049 | 0.000 | -0.069 | -0.049 | -0.021 |
| 387.1 | A | -0.091 | -0.048 | -0.061 | 0.003 | -0.061 | 0.144 |
| 388.4 | A | -0.084 | 0.048 | -0.015 | -0.069 | 0.040 | -0.032 |
| 395.6 | A | -0.005 | -0.116 | 0.075 | -0.058 | -0.032 | 0.001 |
| 396.9 | A | -0.046 | -0.062 | 0.065 | -0.038 | -0.025 | 0.053 |
| 404.5 | A | -0.032 | -0.085 | -0.083 | 0.030 | -0.048 | 0.090 |
| 409.0 | A | -0.094 | 0.018 | 0.061 | 0.123 | 0.016 | 0.053 |
| 416.0 | A | -0.042 | 0.002 | -0.053 | 0.035 | 0.000 | -0.012 |
| 422.5 | A | 0.032 | -0.045 | -0.019 | 0.038 | 0.028 | 0.008 |
| 428.4 | A | 0.000 | -0.024 | -0.061 | -0.040 | -0.012 | -0.011 |
| 435.3 | A | -0.014 | 0.077 | -0.190 | -0.029 | -0.018 | 0.011 |
| 438.9 | A | 0.046 | -0.064 | 0.119 | 0.064 | -0.071 | 0.006 |
| 440.4 | A | -0.009 | -0.011 | 0.029 | -0.046 | 0.033 | -0.011 |
| 443.6 | A | -0.011 | 0.073 | -0.016 | -0.010 | -0.047 | 0.005 |
| 448.4 | A | -0.062 | -0.016 | 0.054 | -0.045 | 0.029 | -0.043 |
| 449.1 | A | 0.019 | 0.006 | -0.012 | 0.014 | -0.027 | -0.011 |
| 450.4 | A | -0.063 | 0.023 | -0.072 | -0.055 | -0.108 | -0.076 |
| 451.9 | A | -0.107 | -0.041 | -0.063 | 0.105 | -0.024 | -0.053 |
| 454.9 | A | 0.067 | 0.075 | 0.100 | 0.138 | -0.040 | 0.006 |
| 456.6 | A | -0.074 | -0.007 | -0.054 | 0.071 | 0.017 | -0.045 |
| 458.1 | A | -0.023 | 0.027 | 0.062 | -0.002 | 0.129 | 0.031 |
| 461.3 | A | -0.016 | -0.041 | -0.075 | 0.026 | -0.053 | -0.003 |
| 462.3 | A | 0.021 | -0.052 | 0.038 | -0.089 | 0.018 | 0.036 |
| 465.8 | A | 0.075 | 0.062 | 0.137 | -0.134 | -0.005 | 0.071 |
| 468.5 | A | 0.018 | -0.079 | 0.056 | -0.035 | 0.028 | -0.015 |
| 472.1 | A | 0.010 | -0.020 | 0.033 | 0.039 | 0.014 | 0.006 |
| 474.4 | A | 0.118 | -0.023 | 0.134 | 0.054 | 0.106 | -0.073 |
| 479.1 | A | -0.048 | -0.013 | -0.089 | -0.052 | 0.075 | 0.064 |
| 482.5 | A | -0.044 | 0.024 | -0.023 | -0.024 | 0.029 | 0.041 |
| 483.2 | A | -0.027 | 0.061 | 0.006 | 0.041 | 0.044 | 0.019 |
| 484.5 | A | 0.107 | -0.071 | -0.012 | 0.049 | -0.060 | 0.005 |
| 487.2 | A | -0.069 | -0.052 | 0.001 | 0.042 | 0.114 | -0.012 |
| 489.2 | A | -0.015 | -0.067 | -0.102 | -0.042 | -0.055 | 0.039 |
| 493.0 | A | 0.030 | 0.030 | 0.041 | 0.002 | -0.018 | 0.034 |
| 493.5 | A | 0.077 | -0.019 | -0.011 | -0.019 | 0.016 | -0.011 |
| 498.0 | A | 0.012 | -0.174 | -0.036 | 0.096 | 0.033 | 0.047 |
| 500.6 | A | -0.015 | 0.092 | -0.165 | 0.018 | -0.083 | -0.061 |
| 502.9 | A | -0.012 | 0.081 | 0.028 | -0.033 | 0.020 | 0.081 |
| 504.6 | A | -0.024 | -0.206 | -0.058 | -0.072 | -0.006 | 0.045 |
| 508.2 | A | -0.013 | -0.085 | -0.100 | -0.009 | 0.005 | 0.004 |
| 515.2 | A | 0.003 | -0.072 | -0.035 | 0.026 | 0.025 | -0.045 |
| 520.9 | A | 0.017 | 0.066 | 0.034 | 0.021 | 0.050 | -0.021 |
| 523.4 | A | 0.006 | 0.021 | 0.104 | 0.053 | -0.022 | -0.011 |
| 528.9 | A | -0.061 | -0.044 | -0.061 | -0.012 | 0.000 | -0.027 |
| 532.8 | A | -0.048 | -0.002 | 0.010 | 0.045 | -0.005 | 0.014 |
| 534.7 | A | -0.064 | -0.083 | -0.041 | -0.020 | -0.021 | 0.029 |
| 542.2 | A | 0.021 | 0.002 | 0.040 | -0.037 | -0.023 | -0.001 |
| 547.5 | A | 0.082 | 0.034 | 0.024 | 0.005 | -0.035 | -0.020 |
| 549.5 | A | 0.016 | 0.012 | 0.074 | 0.030 | 0.020 | 0.030 |
| 560.6 | A | -0.027 | -0.043 | 0.011 | -0.058 | 0.003 | -0.010 |
| 563.7 | A | 0.128 | 0.166 | 0.162 | -0.019 | 0.025 | 0.054 |
| 569.4 | A | 0.059 | 0.060 | 0.071 | 0.015 | 0.001 | -0.022 |
| 591.9 | A | -0.288 | -0.288 | -0.270 | 0.009 | 0.015 | -0.017 |
| 602.2 | A | 0.400 | 0.401 | 0.410 | -0.011 | -0.018 | 0.030 |
| 605.4 | A | -0.454 | -0.436 | -0.412 | 0.011 | -0.016 | 0.015 |
| 612.8 | A | -0.837 | -0.885 | -0.822 | -0.013 | 0.041 | 0.032 |
| 616.4 | A | -0.294 | -0.360 | -0.312 | 0.006 | -0.033 | 0.020 |
| 620.0 | A | 0.173 | 0.130 | 0.097 | 0.002 | -0.014 | 0.020 |
| 623.0 | A | -0.069 | -0.037 | -0.086 | -0.005 | 0.043 | 0.023 |
| 626.8 | A | -0.129 | -0.167 | -0.176 | -0.021 | 0.015 | 0.011 |
| 635.8 | A | 0.159 | 0.082 | 0.136 | 0.041 | -0.019 | 0.011 |
| 641.5 | A | 0.099 | 0.088 | 0.142 | -0.005 | 0.037 | 0.003 |
| 661.3 | A | 0.091 | 0.059 | 0.118 | -0.035 | -0.005 | -0.008 |
| 675.1 | A | -0.014 | 0.003 | -0.071 | 0.013 | 0.059 | 0.006 |
| 683.7 | A | -0.001 | 0.079 | 0.021 | 0.007 | -0.087 | 0.038 |
| 684.2 | A | 0.004 | -0.053 | -0.017 | -0.007 | -0.012 | -0.067 |
| 696.7 | A | 0.115 | 0.145 | 0.103 | 0.042 | -0.064 | -0.003 |
| 704.7 | A | 0.158 | 0.187 | 0.188 | 0.002 | 0.107 | 0.016 |
| 711.6 | A | 0.076 | 0.006 | 0.030 | -0.032 | -0.027 | 0.032 |
| 712.8 | A | 0.018 | -0.043 | 0.066 | 0.026 | -0.032 | -0.004 |
| 730.3 | A | -0.013 | -0.049 | -0.040 | -0.011 | -0.027 | 0.021 |
| 736.2 | A | -0.063 | -0.057 | -0.093 | -0.010 | 0.004 | 0.004 |
| 753.1 | A | 0.026 | 0.016 | 0.012 | 0.030 | -0.034 | -0.035 |
| 754.2 | A | -0.059 | -0.151 | -0.057 | 0.019 | -0.026 | 0.002 |
| 762.1 | A | -0.230 | -0.116 | -0.226 | 0.031 | 0.008 | 0.007 |
| 771.5 | A | -0.240 | -0.274 | -0.261 | -0.003 | 0.005 | 0.009 |
| 801.9 | A | 0.135 | 0.119 | 0.137 | -0.021 | -0.014 | -0.002 |
| 949.5 | A | 0.051 | -0.016 | -0.010 | 0.031 | -0.066 | 0.018 |
| 989.3 | A | 0.000 | -0.056 | 0.041 | -0.006 | -0.040 | -0.049 |
| 1008.1 | A | 0.072 | -0.038 | 0.013 | -0.031 | 0.038 | -0.031 |

#### The lines of a powder

A powder sees only a tensor's mean a and its anisotropy γ, summed in squares over any partners. The activity, here for each primitive cell, is 45a² + 7γ², and the depolarisation ratio is 3γ²/(45a² + 4γ²), which is 0.75 unless the mode keeps the whole symmetry. For the strongest line, at 613 cm⁻¹ (A), a² = 0.7188 and γ² = 0.0118 Å⁴/amu, so 45a² + 7γ² = 32.43. A line's area is the activity times (ν₀ − ν)⁴ (n + 1)/ν, where ν₀ is the laser's 18,797 cm⁻¹ and n is the mode's occupation, here 0.056 at 300 K. These modes include polar ones. Light that is sent straight back makes a wave along its own path, whose field mixes those modes and moves some of their scattering to other frequencies. So the waves were found for 300 directions, and each one's scattering was shared among the modes that it is made of, with a weight of 1/(1 + (Δ/15 cm⁻¹)⁴) for its distance Δ from each. That usually lowers a polar line's activity, and mixing can raise it. The depolarisation ratios are those of the plain tensors. For this line the activity that is seen becomes 32.08. As the share of the light that is sent straight back, this line's is 4.78 × 10⁻⁹ per cm and steradian.

| cm⁻¹ | Symmetry | a² | γ² | Activity (Å⁴/amu) | Activity seen | Depolarisation | Area (strongest = 100) | Kinetic energy and motion |
| --- | --- | --- | --- | --- | --- | --- | --- | --- |
| 48.6 | A | 0 | 0.0009 | 0.0066 | 0.0067 | 0.72 | 1.3 | F 69% |
| 51.2 | A | 0 | 0.0022 | 0.0175 | 0.0162 | 0.62 | 3.0 | F 76% |
| 54.5 | A | 0 | 0.0003 | 0.0034 | 0.0037 | 0.38 | 0.6 | F 61%, Na 18% |
| 57.4 | A | 0 | 0.0018 | 0.0126 | 0.0124 | 0.74 | 1.8 | F 64%, Na 16% |
| 60.9 | A | 0.0001 | 0.0004 | 0.0076 | 0.0097 | 0.18 | 1.3 | F 66%, Na 16% |
| 65.1 | A | 0 | 0.0012 | 0.0089 | 0.0119 | 0.65 | 1.4 | F 67%, Na 20% |
| 72.6 | A | 0.0007 | 0.0014 | 0.0391 | 0.0358 | 0.12 | 3.4 | F 58%, K 18% |
| 74.3 | A | 0.0003 | 0.0014 | 0.0239 | 0.0235 | 0.21 | 2.1 | F 55%, Na 17% |
| 76.5 | A | 0.0001 | 0.0021 | 0.0185 | 0.0234 | 0.51 | 2.0 | F 52%, K 25% |
| 78.5 | A | 0.0001 | 0.0012 | 0.0130 | 0.0122 | 0.36 | 1.0 | F 44%, K 40% |
| 82.3 | A | 0.0001 | 0.0003 | 0.0046 | 0.0088 | 0.25 | 0.7 | F 57%, Na 17% |
| 83.8 | A | 0.0007 | 0.0002 | 0.0348 | 0.0258 | 0.02 | 1.9 | F 61% |
| 86.7 | A | 0.0003 | 0.0017 | 0.0235 | 0.0247 | 0.27 | 1.7 | F 57%, Na 21% |
| 92.3 | A | 0 | 0.0027 | 0.0194 | 0.0213 | 0.72 | 1.3 | F 66% |
| 93.6 | A | 0.0007 | 0.0039 | 0.0570 | 0.0540 | 0.26 | 3.2 | F 60%, K 16% |
| 97.9 | A | 0.0001 | 0.0015 | 0.0130 | 0.0107 | 0.52 | 0.6 | K 41%, F 37% |
| 100.8 | A | 0.0007 | 0.0012 | 0.0379 | 0.0321 | 0.11 | 1.7 | F 59% |
| 102.1 | A | 0.0002 | 0.0034 | 0.0310 | 0.0295 | 0.50 | 1.5 | F 54%, K 19%, Na 16% |
| 103.4 | A | 0.0008 | 0.0025 | 0.0518 | 0.0473 | 0.17 | 2.4 | F 48%, Na 34% |
| 105.1 | A | 0.0007 | 0.0034 | 0.0572 | 0.0671 | 0.22 | 3.3 | F 49%, K 32% |
| 106.9 | A | 0.0009 | 0.0060 | 0.0826 | 0.0760 | 0.28 | 3.6 | F 43%, K 37% |
| 111.8 | A | 0.0002 | 0.0017 | 0.0204 | 0.0210 | 0.34 | 0.9 | F 61%, Na 16% |
| 112.8 | A | 0 | 0.0027 | 0.0207 | 0.0212 | 0.64 | 0.9 | F 51%, K 23%, Na 17% |
| 116.3 | A | 0.0001 | 0.0029 | 0.0260 | 0.0255 | 0.51 | 1.0 | F 63%, K 16% |
| 120.5 | A | 0.0003 | 0.0013 | 0.0226 | 0.0217 | 0.21 | 0.8 | F 61%, K 19% |
| 121.1 | A | 0.0002 | 0.0018 | 0.0211 | 0.0245 | 0.35 | 0.9 | F 40%, K 33%, Na 21% |
| 125.1 | A | 0.0001 | 0.0016 | 0.0176 | 0.0156 | 0.37 | 0.6 | F 45%, K 28%, Na 16% |
| 127.1 | A | 0 | 0.0008 | 0.0078 | 0.0130 | 0.46 | 0.4 | F 54%, Na 26% |
| 127.8 | A | 0.0001 | 0.0014 | 0.0152 | 0.0149 | 0.40 | 0.5 | F 51%, K 20%, Na 16% |
| 131.5 | A | 0.0006 | 0.0011 | 0.0334 | 0.0345 | 0.11 | 1.1 | F 43%, K 23%, Na 21% |
| 133.0 | A | 0.0004 | 0.0021 | 0.0326 | 0.0437 | 0.23 | 1.4 | F 57%, K 16% |
| 135.0 | A | 0 | 0.0019 | 0.0133 | 0.0292 | 0.75 | 0.9 | K 45%, F 34%, Na 15% |
| 140.1 | A | 0.0002 | 0.0027 | 0.0281 | 0.0247 | 0.41 | 0.7 | F 49%, Na 24% |
| 143.8 | A | 0.0003 | 0.0056 | 0.0541 | 0.0578 | 0.45 | 1.6 | F 41%, Na 27%, K 23% |
| 145.1 | A | 0.0013 | 0.0031 | 0.0788 | 0.0680 | 0.13 | 1.9 | F 38%, K 36%, Na 18% |
| 147.8 | A | 0.0033 | 0.0025 | 0.166 | 0.141 | 0.05 | 3.8 | Na 40%, F 39% |
| 149.4 | A | 0.0012 | 0.0047 | 0.0864 | 0.0819 | 0.20 | 2.1 | F 45%, Na 30%, K 15% |
| 152.6 | A | 0 | 0.0024 | 0.0168 | 0.0182 | 0.73 | 0.5 | F 41%, Na 25%, K 24% |
| 154.3 | A | 0 | 0.0031 | 0.0237 | 0.0314 | 0.66 | 0.8 | F 48%, Na 29% |
| 158.9 | A | 0.0018 | 0.0021 | 0.0946 | 0.0768 | 0.07 | 1.8 | F 49%, Na 25% |
| 160.3 | A | 0.0013 | 0.0014 | 0.0661 | 0.0592 | 0.07 | 1.4 | F 43%, Na 37% |
| 163.0 | A | 0.0003 | 0.0034 | 0.0392 | 0.0488 | 0.35 | 1.1 | F 49%, Na 39% |
| 166.0 | A | 0.0001 | 0.0032 | 0.0284 | 0.0323 | 0.51 | 0.7 | F 41%, Na 34%, K 17% |
| 167.3 | A | 0 | 0.0014 | 0.0117 | 0.0173 | 0.57 | 0.4 | Na 40%, F 38% |
| 171.4 | A | 0.0002 | 0.0018 | 0.0195 | 0.0259 | 0.37 | 0.5 | F 48%, Na 30% |
| 174.8 | A | 0.0002 | 0.0022 | 0.0224 | 0.0241 | 0.41 | 0.5 | F 62%, Na 19% |
| 177.5 | A | 0 | 0.0029 | 0.0224 | 0.0249 | 0.64 | 0.5 | Na 46%, F 35% |
| 181.9 | A | 0.0019 | 0.0067 | 0.130 | 0.121 | 0.18 | 2.3 | F 52%, Na 34% |
| 183.4 | A | 0.0003 | 0.0023 | 0.0302 | 0.0394 | 0.30 | 0.7 | F 45%, Na 35% |
| 187.6 | A | 0.0008 | 0.0061 | 0.0775 | 0.0734 | 0.31 | 1.3 | F 40%, Na 36%, Li 16% |
| 190.5 | A | 0 | 0.0059 | 0.0429 | 0.0484 | 0.70 | 0.8 | F 53%, Na 37% |
| 194.2 | A | 0.0001 | 0.0071 | 0.0543 | 0.0608 | 0.64 | 1.0 | F 50%, Na 27% |
| 197.9 | A | 0 | 0.0079 | 0.0550 | 0.0488 | 0.75 | 0.8 | F 50%, Na 34% |
| 201.0 | A | 0.0006 | 0.0046 | 0.0585 | 0.0441 | 0.31 | 0.7 | F 48%, Na 38% |
| 202.0 | A | 0.0003 | 0.0017 | 0.0265 | 0.0450 | 0.24 | 0.7 | F 62%, Na 28% |
| 203.3 | A | 0.0011 | 0.0062 | 0.0945 | 0.0709 | 0.24 | 1.1 | Na 47%, F 45% |
| 207.5 | A | 0.0033 | 0.0077 | 0.202 | 0.195 | 0.13 | 2.9 | Na 46%, F 42% |
| 211.1 | A | 0.0004 | 0.0075 | 0.0687 | 0.0717 | 0.48 | 1.1 | F 63%, Na 23% |
| 213.0 | A | 0.0004 | 0.0077 | 0.0716 | 0.0697 | 0.48 | 1.0 | F 57%, Na 33% |
| 214.0 | A | 0.0002 | 0.0152 | 0.115 | 0.134 | 0.65 | 1.9 | F 67%, Na 22% |
| 217.4 | A | 0.0014 | 0.0109 | 0.139 | 0.120 | 0.31 | 1.7 | F 56%, Na 33% |
| 218.7 | A | 0.0002 | 0.0124 | 0.0955 | 0.0869 | 0.64 | 1.2 | F 66%, Na 24% |
| 223.7 | A | 0 | 0.0024 | 0.0186 | 0.0493 | 0.63 | 0.7 | F 65%, Na 18% |
| 224.3 | A | 0 | 0.0104 | 0.0736 | 0.0828 | 0.74 | 1.1 | F 65%, Na 23% |
| 228.1 | A | 0.0019 | 0.0222 | 0.241 | 0.238 | 0.38 | 3.1 | F 55%, Na 32% |
| 233.4 | A | 0.0049 | 0.0030 | 0.242 | 0.232 | 0.04 | 2.9 | F 59%, Na 25% |
| 235.1 | A | 0.0012 | 0.0097 | 0.122 | 0.108 | 0.31 | 1.3 | F 59%, Na 28% |
| 237.5 | A | 0.0002 | 0.0150 | 0.115 | 0.175 | 0.64 | 2.1 | F 57%, Na 28% |
| 238.8 | A | 0.0121 | 0.0040 | 0.573 | 0.493 | 0.02 | 5.9 | F 73% |
| 245.3 | A | 0.0045 | 0.0121 | 0.287 | 0.268 | 0.14 | 3.1 | F 80% |
| 249.0 | A | 0.0161 | 0.0054 | 0.760 | 0.756 | 0.02 | 8.5 | F 64%, Na 20% |
| 251.1 | A | 0.0008 | 0.0047 | 0.0676 | 0.0923 | 0.27 | 1.0 | F 59%, Na 23% |
| 255.5 | A | 0 | 0.0021 | 0.0147 | 0.0158 | 0.73 | 0.2 | F 64%, Li 22% |
| 261.6 | A | 0.0186 | 0.0161 | 0.948 | 0.899 | 0.05 | 9.4 | F 70% |
| 263.1 | A | 0.0013 | 0.0065 | 0.106 | 0.140 | 0.23 | 1.5 | F 68%, Na 15% |
| 270.5 | A | 0.0031 | 0.0066 | 0.188 | 0.185 | 0.12 | 1.8 | F 74% |
| 272.7 | A | 0.0002 | 0.0065 | 0.0544 | 0.0535 | 0.56 | 0.5 | F 65%, Na 21% |
| 276.0 | A | 0.0002 | 0.0053 | 0.0450 | 0.0474 | 0.54 | 0.5 | F 69%, Na 20%; bends Si₂OF₁₀ groups |
| 279.2 | A | 0.0001 | 0.0009 | 0.0092 | 0.0324 | 0.43 | 0.3 | F 74%; bends Si₂OF₁₀ groups |
| 285.4 | A | 0.0045 | 0.0047 | 0.235 | 0.190 | 0.06 | 1.7 | F 85%; bends Si₂OF₁₀ groups |
| 287.2 | A | 0.0033 | 0.0072 | 0.199 | 0.190 | 0.12 | 1.7 | F 76%; bends Si₂OF₁₀ groups |
| 291.3 | A | 0.0032 | 0.0144 | 0.246 | 0.216 | 0.21 | 1.9 | F 78%; bends Si₂OF₁₀ groups |
| 295.7 | A | 0.0049 | 0.0031 | 0.241 | 0.227 | 0.04 | 2.0 | F 80%; bends Si₂OF₁₀ groups |
| 297.6 | A | 0.0010 | 0.0175 | 0.166 | 0.172 | 0.46 | 1.5 | F 76%; bends Si₂OF₁₀ groups |
| 299.1 | A | 0.0008 | 0.0044 | 0.0647 | 0.125 | 0.25 | 1.1 | F 94%; bends Si₂OF₁₀ groups |
| 301.8 | A | 0.0001 | 0.0053 | 0.0399 | 0.0542 | 0.66 | 0.5 | F 63%, Li 17%, Na 17% |
| 303.7 | A | 0.0003 | 0.0060 | 0.0545 | 0.0746 | 0.50 | 0.6 | F 79%; bends Si₂OF₁₀ groups |
| 308.0 | A | 0.0005 | 0.0121 | 0.108 | 0.107 | 0.50 | 0.9 | F 54%, Na 39% |
| 313.1 | A | 0.0004 | 0.0208 | 0.163 | 0.170 | 0.62 | 1.3 | F 76%, Na 17%; bends Si₂OF₁₀ groups |
| 317.8 | A | 0.0011 | 0.0061 | 0.0916 | 0.109 | 0.25 | 0.8 | F 67%, Na 19% |
| 320.4 | A | 0.0049 | 0.0058 | 0.261 | 0.197 | 0.07 | 1.5 | F 72%, Na 16%; bends Si₂OF₁₀ groups |
| 328.2 | A | 0.0001 | 0.0118 | 0.0865 | 0.0947 | 0.69 | 0.7 | F 52%, Li 29%, Na 15% |
| 332.6 | A | 0.0011 | 0.0086 | 0.109 | 0.107 | 0.31 | 0.8 | F 68%, Li 17% |
| 337.0 | A | 0.0041 | 0.0150 | 0.291 | 0.307 | 0.18 | 2.2 | F 70%, Li 24% |
| 344.4 | A | 0.0008 | 0.0347 | 0.281 | 0.283 | 0.59 | 2.0 | F 57%, Li 25% |
| 347.6 | A | 0.0001 | 0.0640 | 0.451 | 0.425 | 0.74 | 2.9 | F 73%; bends Si₂OF₁₀ groups |
| 351.4 | A | 0.0002 | 0.0632 | 0.453 | 0.560 | 0.72 | 3.7 | F 78%; bends Si₂OF₁₀ groups |
| 353.9 | A | 0.0016 | 0.0783 | 0.622 | 0.555 | 0.61 | 3.7 | F 70%, Li 23%; bends Si₂OF₁₀ groups |
| 357.9 | A | 0.0001 | 0.0231 | 0.164 | 0.181 | 0.73 | 1.2 | F 59%, Li 36% |
| 361.3 | A | 0 | 0.0180 | 0.127 | 0.192 | 0.75 | 1.2 | F 65%, Li 25%; bends Si₂OF₁₀ groups |
| 362.6 | A | 0 | 0.0585 | 0.411 | 0.339 | 0.74 | 2.2 | F 73%; bends Si₂OF₁₀ groups |
| 366.9 | A | 0.0064 | 0.0595 | 0.706 | 0.530 | 0.34 | 3.3 | F 64%, Li 28%; bends Si₂OF₁₀ groups |
| 369.5 | A | 0.0004 | 0.0249 | 0.192 | 0.311 | 0.64 | 1.9 | F 57%, Li 39% |
| 372.0 | A | 0 | 0.0504 | 0.353 | 0.306 | 0.75 | 1.9 | F 70%, Li 24% |
| 374.5 | A | 0 | 0.0292 | 0.207 | 0.227 | 0.74 | 1.4 | F 76%, Li 18%; bends Si₂OF₁₀ groups |
| 377.5 | A | 0.0016 | 0.0107 | 0.147 | 0.184 | 0.28 | 1.1 | F 70%, Li 25% |
| 383.4 | A | 0.0004 | 0.0250 | 0.194 | 0.225 | 0.63 | 1.3 | F 77%, Li 17%; bends Si₂OF₁₀ groups |
| 387.1 | A | 0.0045 | 0.0752 | 0.728 | 0.665 | 0.45 | 3.9 | F 85%; bends Si₂OF₁₀ groups |
| 388.4 | A | 0.0003 | 0.0355 | 0.261 | 0.247 | 0.69 | 1.4 | F 70%, Li 25%; bends Si₂OF₁₀ groups |
| 395.6 | A | 0.0002 | 0.0411 | 0.299 | 0.314 | 0.70 | 1.8 | F 73%, Li 23%; bends Si₂OF₁₀ groups |
| 396.9 | A | 0.0002 | 0.0289 | 0.211 | 0.206 | 0.70 | 1.2 | F 73%, Li 22%; bends Si₂OF₁₀ groups |
| 404.5 | A | 0.0044 | 0.0366 | 0.455 | 0.450 | 0.32 | 2.5 | F 77%, Li 18%; bends Si₂OF₁₀ groups |
| 409.0 | A | 0 | 0.0736 | 0.516 | 0.463 | 0.75 | 2.5 | F 67%, Li 28%; bends Si₂OF₁₀ groups |
| 416.0 | A | 0.0010 | 0.0067 | 0.0901 | 0.0885 | 0.29 | 0.5 | F 53%, Li 40% |
| 422.5 | A | 0.0001 | 0.0116 | 0.0862 | 0.0927 | 0.67 | 0.5 | F 78%; bends Si₂OF₁₀ groups |
| 428.4 | A | 0.0008 | 0.0084 | 0.0958 | 0.125 | 0.36 | 0.6 | Li 48%, F 42% |
| 435.3 | A | 0.0018 | 0.0591 | 0.493 | 0.440 | 0.56 | 2.2 | F 82%; bends Si₂OF₁₀ groups |
| 438.9 | A | 0.0011 | 0.0529 | 0.422 | 0.358 | 0.60 | 1.7 | F 69%, Li 21% |
| 440.4 | A | 0 | 0.0116 | 0.0816 | 0.177 | 0.74 | 0.9 | F 81% |
| 443.6 | A | 0.0002 | 0.0145 | 0.112 | 0.171 | 0.63 | 0.8 | F 76%; bends Si₂OF₁₀ groups |
| 448.4 | A | 0.0001 | 0.0243 | 0.173 | 0.190 | 0.73 | 0.9 | F 85% |
| 449.1 | A | 0 | 0.0039 | 0.0284 | 0.123 | 0.70 | 0.6 | F 77%; bends Si₂OF₁₀ groups |
| 450.4 | A | 0.0014 | 0.0700 | 0.553 | 0.504 | 0.61 | 2.4 | F 82% |
| 451.9 | A | 0.0049 | 0.0467 | 0.547 | 0.510 | 0.34 | 2.4 | F 83%; bends Si₂OF₁₀ groups |
| 454.9 | A | 0.0065 | 0.0630 | 0.733 | 0.495 | 0.35 | 2.3 | F 82%; bends Si₂OF₁₀ groups |
| 456.6 | A | 0.0020 | 0.0254 | 0.269 | 0.305 | 0.40 | 1.4 | F 69%, Li 16%; bends Si₂OF₁₀ groups |
| 458.1 | A | 0.0005 | 0.0584 | 0.430 | 0.411 | 0.69 | 1.9 | F 81% |
| 461.3 | A | 0.0019 | 0.0130 | 0.178 | 0.223 | 0.28 | 1.0 | F 74%, Li 16% |
| 462.3 | A | 0 | 0.0356 | 0.249 | 0.233 | 0.75 | 1.1 | F 81%; bends Si₂OF₁₀ groups |
| 465.8 | A | 0.0084 | 0.0738 | 0.894 | 0.878 | 0.33 | 3.9 | F 79% |
| 468.5 | A | 0 | 0.0211 | 0.148 | 0.194 | 0.75 | 0.9 | F 73%, Li 20% |
| 472.1 | A | 0.0001 | 0.0075 | 0.0549 | 0.0559 | 0.69 | 0.2 | F 79% |
| 474.4 | A | 0.0059 | 0.0805 | 0.828 | 0.822 | 0.41 | 3.6 | F 79% |
| 479.1 | A | 0.0025 | 0.0414 | 0.402 | 0.432 | 0.45 | 1.9 | F 81% |
| 482.5 | A | 0.0002 | 0.0129 | 0.0995 | 0.126 | 0.64 | 0.5 | F 61%, Li 30% |
| 483.2 | A | 0.0002 | 0.0179 | 0.133 | 0.187 | 0.67 | 0.8 | F 71%, Li 15% |
| 484.5 | A | 0.0001 | 0.0429 | 0.304 | 0.305 | 0.74 | 1.3 | F 65%, Li 24% |
| 487.2 | A | 0.0016 | 0.0485 | 0.410 | 0.305 | 0.55 | 1.3 | F 80%; bends Si₂OF₁₀ groups |
| 489.2 | A | 0.0037 | 0.0246 | 0.341 | 0.260 | 0.28 | 1.1 | F 73%, Li 18% |
| 493.0 | A | 0.0011 | 0.0046 | 0.0834 | 0.182 | 0.20 | 0.8 | F 46%, Li 45% |
| 493.5 | A | 0.0003 | 0.0108 | 0.0867 | 0.157 | 0.59 | 0.7 | F 60%, Li 22% |
| 498.0 | A | 0.0044 | 0.0658 | 0.657 | 0.520 | 0.43 | 2.1 | F 64%, Li 30% |
| 500.6 | A | 0.0008 | 0.0827 | 0.617 | 0.486 | 0.67 | 2.0 | F 52%, Li 40% |
| 502.9 | A | 0.0010 | 0.0309 | 0.263 | 0.302 | 0.54 | 1.2 | F 65%, Li 19% |
| 504.6 | A | 0.0092 | 0.0497 | 0.763 | 0.580 | 0.24 | 2.3 | F 66%, Li 19% |
| 508.2 | A | 0.0043 | 0.0069 | 0.243 | 0.351 | 0.09 | 1.4 | F 49%, Li 26%, O 16% |
| 515.2 | A | 0.0012 | 0.0141 | 0.153 | 0.237 | 0.38 | 0.9 | F 44%, O 23%, Li 18% |
| 520.9 | A | 0.0015 | 0.0121 | 0.154 | 0.162 | 0.31 | 0.6 | F 50%, O 27%; bends Si₂OF₁₀ groups |
| 523.4 | A | 0.0019 | 0.0184 | 0.215 | 0.184 | 0.35 | 0.7 | F 46%, Li 29% |
| 528.9 | A | 0.0031 | 0.0028 | 0.157 | 0.131 | 0.06 | 0.5 | F 40%, Li 28%, Si 21% |
| 532.8 | A | 0.0002 | 0.0095 | 0.0740 | 0.0902 | 0.62 | 0.3 | F 45%, O 34%; bends Si₂OF₁₀ groups |
| 534.7 | A | 0.0039 | 0.0063 | 0.220 | 0.175 | 0.09 | 0.7 | F 45%, O 27%, Li 19%; bends Si₂OF₁₀ groups |
| 542.2 | A | 0.0005 | 0.0067 | 0.0671 | 0.0994 | 0.43 | 0.4 | F 45%, Li 32%, O 17% |
| 547.5 | A | 0.0022 | 0.0077 | 0.153 | 0.137 | 0.18 | 0.5 | F 38%, Li 38% |
| 549.5 | A | 0.0011 | 0.0103 | 0.124 | 0.151 | 0.33 | 0.5 | F 44%, Li 36% |
| 560.6 | A | 0.0004 | 0.0128 | 0.107 | 0.323 | 0.56 | 1.1 | Li 53%, F 39% |
| 563.7 | A | 0.0231 | 0.0130 | 1.13 | 0.834 | 0.04 | 2.9 | F 37%, Li 30%, O 27% |
| 569.4 | A | 0.0040 | 0.0023 | 0.197 | 0.477 | 0.04 | 1.6 | Li 68%, F 24% |
| 591.9 | A | 0.0795 | 0.0022 | 3.59 | 3.84 | 0.00 | 12.5 | Li 66%, F 27% |
| 602.2 | A | 0.163 | 0.0041 | 7.37 | 6.95 | 0.00 | 22.2 | Li 55%, F 33% |
| 605.4 | A | 0.188 | 0.0031 | 8.50 | 7.31 | 0.00 | 23.2 | F 70%; stretches Si–F |
| 612.8 | A | 0.719 | 0.0118 | 32.4 | 32.1 | 0.00 | 100.0 | F 63%, Li 18%; stretches Si–F |
| 616.4 | A | 0.104 | 0.0082 | 4.73 | 5.14 | 0.01 | 15.9 | F 74%; stretches Si–F |
| 620.0 | A | 0.0179 | 0.0062 | 0.847 | 1.02 | 0.02 | 3.1 | F 78%; stretches Si–F |
| 623.0 | A | 0.0041 | 0.0091 | 0.248 | 0.339 | 0.12 | 1.0 | F 44%, Li 42% |
| 626.8 | A | 0.0247 | 0.0042 | 1.14 | 1.40 | 0.01 | 4.2 | F 54%, Li 33%; stretches Si–F |
| 635.8 | A | 0.0157 | 0.0112 | 0.784 | 0.716 | 0.04 | 2.1 | F 48%, Li 29%, Si 21%; stretches Si–F |
| 641.5 | A | 0.0120 | 0.0067 | 0.589 | 0.580 | 0.04 | 1.7 | Li 38%, F 37%, Si 24% |
| 661.3 | A | 0.0080 | 0.0065 | 0.405 | 0.457 | 0.05 | 1.3 | Si 53%, F 29%, Li 17%; stretches Si–F out of phase |
| 675.1 | A | 0.0007 | 0.0157 | 0.143 | 0.198 | 0.49 | 0.5 | Si 63%, F 35%; stretches Si–F out of phase |
| 683.7 | A | 0.0011 | 0.0321 | 0.273 | 0.285 | 0.54 | 0.8 | Si 49%, F 31%, Li 19%; stretches Si–F out of phase |
| 684.2 | A | 0.0005 | 0.0165 | 0.137 | 0.274 | 0.57 | 0.7 | Si 60%, F 35%; stretches Si–F out of phase |
| 696.7 | A | 0.0146 | 0.0192 | 0.791 | 0.625 | 0.08 | 1.7 | Si 60%, F 35%; stretches Si–F out of phase |
| 704.7 | A | 0.0316 | 0.0358 | 1.67 | 1.04 | 0.07 | 2.7 | Si 58%, F 38%; stretches Si–F out of phase |
| 711.6 | A | 0.0014 | 0.0120 | 0.146 | 0.210 | 0.33 | 0.5 | Si 62%, F 34%; stretches Si–F out of phase |
| 712.8 | A | 0.0002 | 0.0142 | 0.107 | 0.202 | 0.66 | 0.5 | Si 62%, F 33%; stretches Si–F out of phase |
| 730.3 | A | 0.0012 | 0.0048 | 0.0856 | 0.109 | 0.20 | 0.3 | Si 64%, F 32%; stretches Si–F out of phase |
| 736.2 | A | 0.0051 | 0.0015 | 0.238 | 0.202 | 0.02 | 0.5 | Si 60%, F 35%; stretches Si–F out of phase |
| 753.1 | A | 0.0003 | 0.0101 | 0.0851 | 0.215 | 0.55 | 0.5 | Si 65%, F 31% |
| 754.2 | A | 0.0079 | 0.0118 | 0.439 | 0.508 | 0.09 | 1.2 | Si 64%, F 31%; stretches Si–F out of phase |
| 762.1 | A | 0.0363 | 0.0159 | 1.75 | 1.53 | 0.03 | 3.6 | Si 61%, F 35%; stretches Si–F out of phase |
| 771.5 | A | 0.0668 | 0.0012 | 3.01 | 2.38 | 0.00 | 5.5 | Si 65%, F 30% |
| 801.9 | A | 0.0170 | 0.0023 | 0.779 | 0.639 | 0.01 | 1.4 | Si 62%, F 32%; stretches Si–F out of phase |
| 949.5 | A | 0.0001 | 0.0213 | 0.152 | 0.133 | 0.72 | 0.2 | O 81%; stretches Si–O out of phase |
| 989.3 | A | 0 | 0.0192 | 0.136 | 0.118 | 0.74 | 0.2 | O 82%; stretches Si–O out of phase |
| 1008.1 | A | 0.0003 | 0.0192 | 0.146 | 0.120 | 0.65 | 0.2 | O 81%; stretches Si–O out of phase |

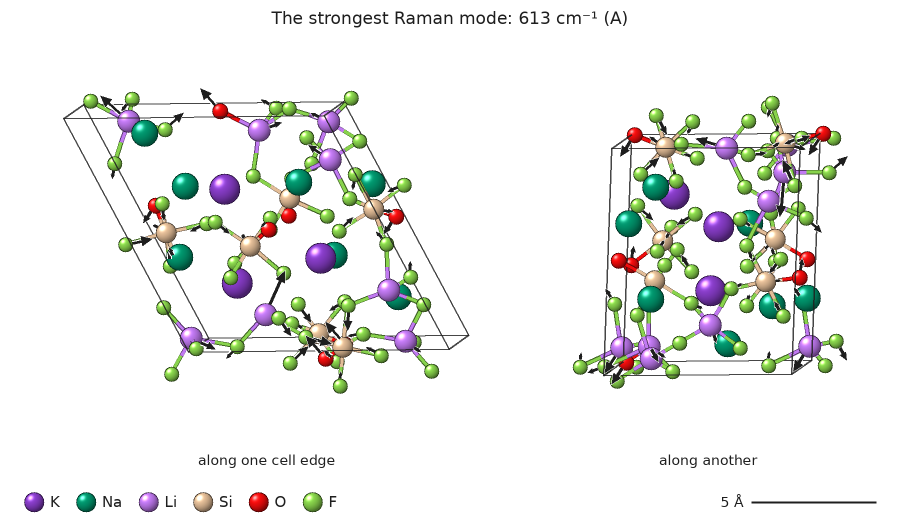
The strongest Raman mode of ordering F1-1 (P1), at 613 cm⁻¹ (A). Its kinetic energy and motion: F 63%, Li 18%; stretches Si–F. The arrows give the atoms' displacements, much enlarged and seen along two edges of the cell. Those under 15% of the largest are left out.

With each line a Lorentzian of 6 cm⁻¹, an assumed width, the spectrum's peaks are as follows, in % of the tallest.

| cm⁻¹ | Height |
| --- | --- |
| 51 | 4.3 |
| 57 | 3.6 |
| 65 | 3.1 |
| 74 | 6.6 |
| 84 | 4.7 |
| 94 | 5.8 |
| 105 | 9.0 |
| 120 | 3.2 |
| 133 | 3.9 |
| 148 | 7.2 |
| 160 | 4.4 |
| 182 | 3.7 |
| 188 | 3.0 |
| 194 | 2.7 |
| 208 | 5.0 |
| 214 | 5.4 |
| 217 | 5.0 |
| 228 | 5.6 |
| 238 | 10.0 |
| 249 | 10.9 |
| 262 | 10.7 |
| 270 | 3.8 |
| 287 | 4.2 |
| 292 | 4.0 |
| 297 | 4.7 |
| 308 | 2.2 |
| 313 | 2.5 |
| 320 | 2.7 |
| 337 | 3.3 |
| 352 | 7.7 |
| 362 | 5.7 |
| 367 | 6.4 |
| 387 | 6.0 |
| 396 | 3.8 |
| 405 | 3.7 |
| 408 | 3.6 |
| 423 | 1.4 |
| 439 | 4.1 |
| 452 | 7.1 |
| 455 | 6.8 |
| 466 | 6.2 |
| 474 | 5.3 |
| 479 | 4.4 |
| 484 | 4.5 |
| 494 | 3.6 |
| 502 | 5.3 |
| 502 | 5.3 |
| 515 | 2.0 |
| 522 | 1.9 |
| 529 | 1.5 |
| 534 | 1.6 |
| 549 | 1.7 |
| 564 | 4.3 |
| 569 | 3.3 |
| 592 | 16.0 |
| 605 | 44.1 |
| 613 | 100.0 |
| 635 | 5.1 |
| 661 | 1.9 |
| 675 | 1.1 |
| 684 | 1.9 |
| 697 | 2.1 |
| 705 | 3.0 |
| 712 | 1.6 |
| 731 | 0.6 |
| 736 | 0.8 |
| 754 | 2.2 |
| 762 | 4.0 |
| 772 | 5.4 |
| 802 | 1.4 |
| 950 | 0.2 |
| 989 | 0.2 |
| 1008 | 0.2 |

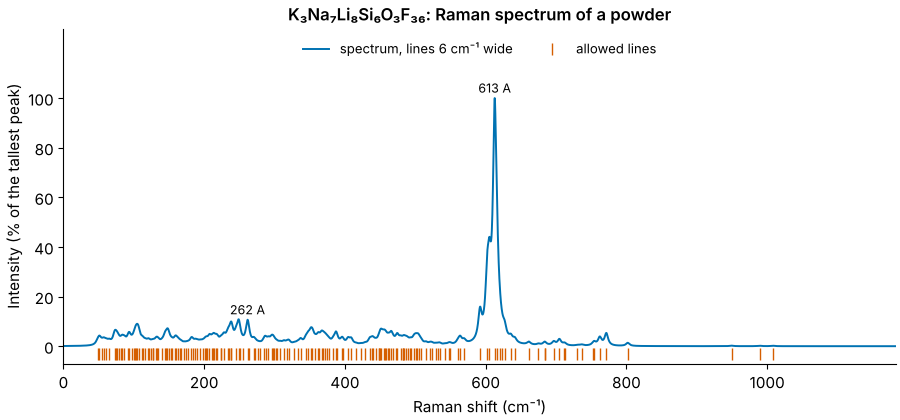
The Stokes Raman spectrum of a powder of ordering F1-1 (P1), for a laser at 532 nm and 300 K, with resonance left out, with an assumed width of 6 cm⁻¹. The ticks mark every real line that symmetry allows.

#### Error bars

The program's estimate of 0.00417 Å² is 0% of the largest slope, 1.8 Å². An area goes as a slope's square, so the strongest lines' areas are within about 1%, and weak lines' less well.

The error bars are numerical, and rounded up. They leave out the functional's own error, which is usually the larger, and all effects of temperature.

### Ordering F1-6 (P1)

#### The Raman tensors

A vibration scatters light if it changes the polarisability. The modes are from r²SCAN+rVV10. Third-order perturbation theory in r²SCAN, in our DFT code, gives how a shift of each atom changes the cell's polarisability. It also gives an estimate of its own error.

It returned these slopes of the polarisability in Å², for a shift of each atom along each axis, and 0.0281 Å² as its estimate of any one's error. They were then made to sum to zero over the atoms, and averaged over the symmetry.

| Atom | Shift | xx | yy | zz | yz | xz | xy |
| --- | --- | --- | --- | --- | --- | --- | --- |
| Li1 | x | -0.0330 | 0.1260 | 0.0161 | -0.0255 | -0.0096 | -0.0568 |
| Li1 | y | -0.0071 | -0.1219 | 0.0422 | 0.0593 | -0.0189 | 0.1087 |
| Li1 | z | 0.0283 | 0.1479 | 0.3191 | 0.1386 | 0.0818 | -0.0394 |
| Li2 | x | 0.1586 | 0.1560 | 0.0517 | -0.0828 | 0.0253 | -0.0437 |
| Li2 | y | 0.0341 | 0.0714 | 0.0318 | -0.1305 | -0.0412 | 0.0703 |
| Li2 | z | -0.0559 | -0.1408 | -0.1122 | 0.0124 | 0.0212 | -0.0671 |
| Li3 | x | 0.1874 | -0.0540 | 0.0277 | 0.0470 | -0.1196 | -0.0442 |
| Li3 | y | 0.0086 | 0.1019 | 0.2008 | -0.0275 | 0.0835 | -0.0746 |
| Li3 | z | -0.1615 | -0.0904 | -0.1963 | 0.0922 | 0.0004 | 0.0164 |
| Li4 | x | -0.0439 | 0.0370 | 0.1201 | 0.0556 | -0.0226 | -0.0143 |
| Li4 | y | -0.0351 | -0.0508 | -0.0865 | 0.0975 | 0.0049 | -0.0027 |
| Li4 | z | -0.0849 | -0.0250 | 0.0769 | -0.0276 | 0.1105 | 0.0498 |
| Li5 | x | -0.0216 | -0.0998 | -0.0971 | 0.0568 | -0.0444 | -0.1013 |
| Li5 | y | -0.2172 | -0.2923 | -0.1374 | -0.0319 | -0.0037 | -0.1173 |
| Li5 | z | -0.0788 | -0.0715 | -0.1460 | -0.0476 | -0.1410 | 0.0427 |
| Li6 | x | 0.0207 | -0.1087 | 0.0717 | 0.1094 | 0.0099 | -0.0513 |
| Li6 | y | -0.0615 | -0.0394 | -0.0649 | 0.0561 | 0.0545 | -0.1300 |
| Li6 | z | 0.0864 | 0.0708 | 0.1856 | -0.0142 | 0.0037 | 0.0578 |
| Li7 | x | 0.0522 | 0.0946 | 0.0808 | 0.0694 | -0.0772 | -0.0099 |
| Li7 | y | 0.0186 | 0.0510 | -0.0158 | 0.0327 | 0.0799 | 0.0503 |
| Li7 | z | -0.1268 | -0.0306 | 0.0150 | -0.0224 | 0.0124 | 0.1239 |
| Li8 | x | -0.2252 | -0.0058 | -0.0601 | 0.0075 | -0.0176 | -0.0161 |
| Li8 | y | 0.0222 | -0.0239 | 0.0172 | 0.0604 | -0.0197 | 0.0153 |
| Li8 | z | 0.0030 | 0.0496 | 0.2154 | -0.0073 | 0.0050 | 0.0386 |
| O1 | x | 0.1948 | 0.1888 | -0.0056 | 0.0341 | 0.2382 | 0.2115 |
| O1 | y | 0.3166 | 0.4767 | 0.1974 | 0.1064 | 0.0457 | 0.1317 |
| O1 | z | 0.5164 | 0.4280 | 0.7841 | 0.0265 | -0.1321 | 0.0862 |
| O2 | x | 0.3127 | -0.0010 | 0.0652 | 0.1221 | -0.4213 | 0.0433 |
| O2 | y | 0.0303 | 0.0970 | 0.0505 | -0.1816 | 0.0823 | -0.0416 |
| O2 | z | -0.6841 | -0.4775 | -0.8414 | 0.0723 | 0.0477 | 0.1465 |
| O3 | x | 0.0837 | 0.1418 | -0.0257 | 0.0394 | -0.1997 | 0.1985 |
| O3 | y | 0.2428 | 0.4038 | 0.2162 | -0.0667 | 0.0131 | 0.0889 |
| O3 | z | -0.4142 | -0.2346 | -0.5546 | 0.0320 | -0.0819 | 0.0398 |
| F1 | x | -1.5777 | -0.7024 | -0.7307 | 0.0177 | -0.2049 | -0.2367 |
| F1 | y | -0.2856 | -0.2432 | -0.2549 | -0.0869 | 0.0041 | -0.3555 |
| F1 | z | -0.4683 | -0.2787 | -0.3769 | -0.1248 | -0.3515 | -0.0291 |
| F2 | x | -1.1845 | -0.6971 | -0.5430 | -0.0515 | 0.0695 | -0.2840 |
| F2 | y | -0.4489 | -0.7884 | -0.3692 | -0.0355 | -0.0184 | -0.3431 |
| F2 | z | 0.0877 | -0.0097 | 0.0503 | -0.2125 | -0.2516 | -0.0560 |
| F3 | x | 1.2537 | 0.5831 | 0.7151 | -0.0434 | 0.2093 | -0.2270 |
| F3 | y | -0.4740 | -0.7341 | -0.3849 | 0.2081 | -0.0068 | 0.2311 |
| F3 | z | 0.3298 | 0.3568 | 0.6198 | -0.1610 | 0.3468 | -0.0026 |
| F4 | x | 0.2087 | 0.1747 | 0.1278 | -0.0078 | -0.0618 | 0.3149 |
| F4 | y | 0.7544 | 1.6557 | 0.7229 | -0.1133 | -0.0835 | 0.0156 |
| F4 | z | -0.1582 | -0.2762 | -0.3025 | 0.3297 | 0.0886 | -0.0297 |
| F5 | x | 0.9769 | 0.4991 | 0.5438 | 0.0291 | -0.2428 | 0.1039 |
| F5 | y | 0.2484 | 0.4894 | 0.2242 | -0.2011 | 0.0184 | 0.1795 |
| F5 | z | -0.4046 | -0.4427 | -0.6401 | 0.1247 | 0.2895 | 0.0491 |
| F6 | x | 1.1143 | 0.6030 | 0.6388 | 0.0029 | 0.2636 | 0.0025 |
| F6 | y | 0.1174 | -0.0024 | 0.1026 | 0.1345 | 0.0083 | 0.2881 |
| F6 | z | 0.4566 | 0.3553 | 0.7329 | 0.0446 | 0.3088 | -0.0376 |
| F7 | x | 0.5079 | 0.3326 | 0.2735 | 0.0134 | -0.1866 | -0.3470 |
| F7 | y | -0.7321 | -1.3571 | -0.6661 | -0.1799 | 0.1773 | 0.2074 |
| F7 | z | -0.2187 | -0.1414 | -0.2473 | -0.3200 | 0.1548 | 0.0640 |
| F8 | x | -0.6903 | -0.1793 | -0.4344 | 0.0395 | -0.5118 | 0.0083 |
| F8 | y | -0.0025 | -0.1295 | -0.0112 | -0.2846 | 0.0121 | -0.0974 |
| F8 | z | -0.9973 | -0.6067 | -1.5156 | 0.0338 | -0.4169 | 0.0550 |
| F9 | x | 0.4085 | 0.1807 | 0.2823 | -0.0477 | 0.3638 | 0.1640 |
| F9 | y | 0.5220 | 0.8163 | 0.6152 | 0.2296 | 0.1177 | 0.0829 |
| F9 | z | 0.6363 | 0.4966 | 1.0771 | 0.1636 | 0.3536 | 0.0027 |
| F10 | x | -0.6047 | -0.3325 | -0.3635 | -0.0482 | 0.3148 | 0.1915 |
| F10 | y | 0.4539 | 0.8593 | 0.5804 | 0.2803 | -0.0817 | -0.1529 |
| F10 | z | 0.6999 | 0.6028 | 1.1449 | 0.2811 | -0.2477 | -0.0403 |
| F11 | x | -1.0396 | -0.4775 | -0.3721 | 0.0324 | 0.2813 | 0.1384 |
| F11 | y | 0.4155 | 0.5885 | 0.3000 | 0.2358 | 0.0067 | -0.2331 |
| F11 | z | 0.6802 | 0.4610 | 0.8133 | 0.1500 | -0.2607 | 0.0498 |
| F12 | x | 0.2958 | 0.1526 | 0.1939 | 0.0224 | -0.1703 | 0.3188 |
| F12 | y | 0.6641 | 1.2876 | 0.5508 | -0.1150 | 0.0292 | 0.1179 |
| F12 | z | -0.2694 | -0.2611 | -0.4348 | 0.2163 | 0.1105 | -0.0288 |
| F13 | x | -1.0759 | -0.5201 | -0.4166 | -0.0054 | -0.3092 | 0.1741 |
| F13 | y | 0.4179 | 0.6650 | 0.3585 | -0.2060 | 0.0675 | -0.2098 |
| F13 | z | -0.5395 | -0.4080 | -0.6477 | 0.1631 | -0.2828 | -0.0150 |
| F14 | x | 1.2067 | 0.6669 | 0.6548 | -0.0019 | 0.3585 | 0.0661 |
| F14 | y | 0.0278 | 0.1458 | 0.0130 | 0.2579 | -0.0307 | 0.3022 |
| F14 | z | 0.7626 | 0.6282 | 1.0727 | 0.0220 | 0.3333 | 0.0656 |
| F15 | x | 1.1726 | 0.5294 | 0.6711 | -0.1580 | -0.3561 | 0.1817 |
| F15 | y | 0.4005 | 0.6192 | 0.4442 | -0.2470 | -0.1457 | 0.2528 |
| F15 | z | -0.6515 | -0.4756 | -1.0269 | 0.2831 | 0.3977 | -0.0850 |
| F16 | x | 1.0842 | 0.4921 | 0.4705 | -0.1353 | -0.2241 | -0.1645 |
| F16 | y | -0.3353 | -0.4987 | -0.3986 | -0.2842 | -0.0881 | 0.3246 |
| F16 | z | -0.5474 | -0.5234 | -0.9549 | -0.2148 | 0.2143 | -0.1144 |
| F17 | x | -0.3887 | -0.1298 | -0.1107 | -0.0080 | -0.1836 | 0.3448 |
| F17 | y | 0.6089 | 0.9146 | 0.5272 | -0.2615 | 0.0356 | -0.1280 |
| F17 | z | -0.4357 | -0.4506 | -0.8288 | 0.3153 | -0.1042 | 0.0149 |
| F18 | x | -0.7125 | -0.2727 | -0.2688 | 0.0453 | 0.1366 | -0.3118 |
| F18 | y | -0.6630 | -1.0540 | -0.5428 | 0.1090 | 0.0999 | -0.2115 |
| F18 | z | 0.2155 | 0.1921 | 0.2852 | -0.2804 | -0.1745 | 0.0559 |
| F19 | x | 0.0632 | 0.0703 | 0.0398 | -0.0756 | 0.0217 | -0.0205 |
| F19 | y | -0.0848 | -0.1365 | -0.1275 | -0.0771 | -0.0428 | 0.0092 |
| F19 | z | 0.0606 | -0.0236 | -0.0638 | -0.0652 | -0.0065 | -0.0316 |
| F20 | x | -0.1694 | -0.1775 | -0.0818 | 0.0845 | 0.0504 | 0.0194 |
| F20 | y | 0.0832 | 0.1603 | 0.0665 | 0.0454 | 0.0733 | -0.0706 |
| F20 | z | 0.0658 | 0.0910 | 0.0623 | 0.0039 | 0.0070 | 0.0730 |
| F21 | x | -0.0227 | -0.0127 | -0.0211 | -0.0933 | 0.0574 | 0.0710 |
| F21 | y | 0.1481 | 0.1857 | 0.1261 | -0.0012 | -0.0589 | 0.0243 |
| F21 | z | 0.1690 | 0.1054 | 0.3349 | 0.0204 | 0.0005 | -0.0935 |
| F22 | x | 0.0645 | 0.0921 | 0.0990 | -0.0344 | 0.0881 | 0.0083 |
| F22 | y | -0.0841 | -0.2038 | -0.0080 | 0.0927 | -0.0252 | 0.0493 |
| F22 | z | 0.1269 | 0.1670 | 0.1689 | 0.0647 | 0.0849 | -0.0042 |
| F23 | x | -0.2520 | -0.2298 | -0.2188 | -0.0695 | 0.1068 | 0.0024 |
| F23 | y | -0.0647 | -0.0451 | -0.1480 | -0.0854 | -0.0237 | -0.0665 |
| F23 | z | 0.0751 | -0.0954 | -0.1407 | -0.1318 | -0.0769 | -0.0168 |
| F24 | x | 0.0888 | 0.1159 | 0.1340 | -0.0193 | 0.0014 | 0.0247 |
| F24 | y | 0.0647 | 0.1406 | 0.1083 | 0.0596 | -0.0394 | 0.1175 |
| F24 | z | -0.0206 | 0.0828 | 0.0192 | 0.0586 | 0.0685 | -0.0319 |
| F25 | x | -0.5507 | -0.2845 | -0.3949 | 0.0484 | 0.2274 | -0.1090 |
| F25 | y | -0.2603 | -0.6994 | -0.3821 | 0.3533 | -0.0406 | -0.0279 |
| F25 | z | 0.4707 | 0.6515 | 0.9054 | -0.2950 | -0.0696 | -0.0714 |
| F26 | x | 0.5158 | 0.3530 | 0.3090 | -0.0605 | 0.1621 | -0.1436 |
| F26 | y | -0.3872 | -0.8190 | -0.4052 | 0.2546 | 0.0267 | 0.0811 |
| F26 | z | 0.3766 | 0.5367 | 0.6878 | -0.2983 | 0.1036 | 0.0522 |
| F27 | x | -0.7651 | -0.4071 | -0.5858 | 0.0396 | -0.2302 | 0.0622 |
| F27 | y | 0.1619 | 0.2900 | 0.1500 | -0.2785 | -0.0226 | -0.1279 |
| F27 | z | -0.4651 | -0.6285 | -1.2971 | 0.1284 | -0.1261 | -0.0381 |
| F28 | x | -1.4373 | -0.5596 | -0.7243 | 0.0100 | 0.1502 | 0.2042 |
| F28 | y | 0.2487 | 0.3352 | 0.1701 | 0.0680 | -0.0001 | -0.3052 |
| F28 | z | 0.1210 | 0.1281 | 0.2160 | 0.0567 | -0.3209 | -0.0018 |
| F29 | x | 0.0289 | 0.1510 | 0.0807 | -0.0371 | 0.2284 | -0.3005 |
| F29 | y | -0.6885 | -1.3303 | -0.5194 | 0.2577 | 0.0121 | -0.0621 |
| F29 | z | 0.5195 | 0.5751 | 0.8049 | -0.3066 | 0.0261 | 0.0592 |
| F30 | x | -0.6330 | -0.3077 | -0.3825 | -0.0680 | 0.1405 | 0.0773 |
| F30 | y | 0.2054 | 0.4769 | 0.4105 | 0.2051 | 0.0263 | -0.1635 |
| F30 | z | 0.3805 | 0.5065 | 0.9914 | 0.2099 | -0.0976 | -0.0315 |
| F31 | x | 0.2466 | 0.1796 | 0.1875 | 0.0322 | 0.2620 | 0.0221 |
| F31 | y | 0.0615 | 0.0664 | 0.0169 | 0.2633 | -0.0086 | 0.0588 |
| F31 | z | 0.6141 | 0.5591 | 1.1928 | 0.1697 | -0.0539 | -0.0488 |
| F32 | x | -0.0551 | 0.0497 | -0.0187 | -0.0065 | -0.1907 | -0.1802 |
| F32 | y | -0.4351 | -1.0312 | -0.5731 | -0.3620 | -0.0175 | 0.0771 |
| F32 | z | -0.5149 | -0.7414 | -1.0147 | -0.3533 | -0.0198 | 0.0529 |
| F33 | x | -0.3250 | -0.2038 | -0.1258 | 0.0035 | 0.1368 | 0.3573 |
| F33 | y | 0.6914 | 1.7727 | 0.7311 | 0.0054 | -0.0590 | -0.0103 |
| F33 | z | 0.2013 | 0.1875 | 0.2367 | 0.4092 | -0.0337 | 0.0424 |
| F34 | x | -0.0979 | -0.1609 | -0.0901 | 0.0414 | 0.1313 | -0.3214 |
| F34 | y | -0.6959 | -1.1447 | -0.6811 | 0.2861 | -0.1120 | 0.0198 |
| F34 | z | 0.3191 | 0.2379 | 0.5329 | -0.3261 | 0.0404 | -0.0463 |
| F35 | x | 0.8352 | 0.3260 | 0.4102 | 0.0868 | -0.3299 | -0.2104 |
| F35 | y | -0.4519 | -0.7747 | -0.5522 | -0.3228 | 0.0435 | 0.1006 |
| F35 | z | -0.5715 | -0.5591 | -1.0721 | -0.3403 | 0.1891 | -0.0379 |
| F36 | x | 0.3244 | 0.1647 | 0.2688 | -0.0153 | -0.2352 | -0.2573 |
| F36 | y | -0.5750 | -1.0412 | -0.4172 | -0.3155 | -0.0893 | -0.0773 |
| F36 | z | -0.4880 | -0.6913 | -0.8140 | -0.2641 | 0.0362 | -0.1679 |
| Na1 | x | -0.2824 | -0.1057 | -0.0682 | -0.0218 | -0.0132 | -0.0726 |
| Na1 | y | -0.1760 | -0.1516 | -0.0629 | 0.0587 | -0.0390 | -0.0777 |
| Na1 | z | 0.0473 | 0.0284 | -0.0158 | -0.0252 | 0.0134 | -0.0206 |
| Na2 | x | 0.2791 | -0.0147 | -0.0679 | -0.0208 | -0.0273 | -0.0091 |
| Na2 | y | 0.0080 | -0.1192 | 0.0723 | 0.0763 | -0.0491 | -0.0192 |
| Na2 | z | -0.0395 | 0.1352 | 0.0812 | 0.0969 | -0.1001 | -0.0014 |
| Na3 | x | -0.2401 | -0.0492 | -0.0919 | 0.0183 | -0.0189 | 0.1013 |
| Na3 | y | 0.2078 | 0.1995 | 0.0571 | 0.0326 | 0.0336 | 0.0198 |
| Na3 | z | -0.1318 | -0.0746 | -0.1203 | 0.0173 | -0.0202 | 0.0323 |
| Na4 | x | 0.2611 | 0.0289 | -0.0005 | 0.0087 | 0.0126 | 0.0550 |
| Na4 | y | 0.0773 | 0.1241 | 0.0835 | -0.0612 | 0.0431 | -0.0377 |
| Na4 | z | 0.0423 | -0.0512 | 0.0938 | -0.0143 | -0.0775 | 0.0210 |
| Na5 | x | -0.0673 | 0.0043 | -0.1058 | -0.0269 | 0.0323 | -0.0561 |
| Na5 | y | -0.0971 | 0.0085 | 0.0488 | -0.0113 | 0.0123 | 0.0217 |
| Na5 | z | 0.1106 | 0.0489 | -0.0143 | 0.0328 | -0.0786 | -0.0100 |
| Na6 | x | 0.1444 | 0.0242 | 0.1317 | -0.0185 | 0.0051 | -0.0214 |
| Na6 | y | 0.0516 | 0.1127 | 0.0128 | 0.0089 | -0.0384 | 0.0093 |
| Na6 | z | -0.0641 | 0.0111 | -0.1119 | -0.0048 | 0.0561 | -0.0365 |
| Na7 | x | 0.0099 | -0.0760 | 0.0616 | -0.0279 | 0.0290 | -0.0179 |
| Na7 | y | 0.0131 | 0.0541 | 0.0375 | 0.0127 | -0.0374 | -0.0049 |
| Na7 | z | -0.0142 | -0.0162 | -0.0237 | -0.0065 | 0.0088 | 0.0174 |
| Si1 | x | -0.3769 | -0.2866 | -0.2431 | -0.1115 | 0.0573 | -0.0263 |
| Si1 | y | -0.1112 | -0.0716 | -0.1019 | -0.0267 | -0.0378 | 0.0176 |
| Si1 | z | -0.0034 | -0.1651 | -0.1755 | 0.0038 | 0.0104 | -0.0449 |
| Si2 | x | 0.4883 | 0.2156 | 0.2131 | 0.0387 | 0.0321 | 0.1039 |
| Si2 | y | 0.1063 | 0.0053 | -0.0019 | -0.0205 | 0.0220 | 0.0124 |
| Si2 | z | 0.2419 | 0.1443 | 0.1928 | 0.1011 | 0.0053 | 0.0915 |
| Si3 | x | 0.4255 | 0.1423 | 0.0730 | 0.1275 | 0.1269 | -0.1199 |
| Si3 | y | -0.2469 | -0.1714 | -0.2969 | 0.0167 | 0.0334 | 0.0466 |
| Si3 | z | 0.3041 | 0.0732 | 0.1140 | -0.0142 | -0.2640 | -0.0333 |
| Si4 | x | -0.5779 | -0.2327 | -0.2619 | 0.1147 | 0.0932 | -0.1610 |
| Si4 | y | -0.2105 | -0.2326 | -0.3258 | 0.0715 | 0.0441 | 0.0055 |
| Si4 | z | -0.0169 | 0.0586 | 0.0144 | 0.0238 | 0.2235 | 0.1003 |
| Si5 | x | 0.4495 | 0.0965 | 0.2335 | -0.0230 | -0.0990 | 0.1399 |
| Si5 | y | 0.2220 | 0.2344 | 0.1503 | 0.0429 | -0.0652 | -0.0090 |
| Si5 | z | -0.3583 | -0.2537 | -0.2482 | 0.0173 | -0.0569 | -0.1609 |
| Si6 | x | -0.5584 | -0.4485 | -0.2534 | -0.0834 | -0.0218 | 0.0752 |
| Si6 | y | 0.0287 | -0.0185 | 0.0162 | -0.0628 | 0.0339 | -0.0190 |
| Si6 | z | 0.2372 | 0.1127 | 0.1963 | -0.0201 | 0.2082 | -0.0275 |
| K1 | x | 0.2477 | -0.1342 | 0.0808 | -0.0993 | -0.0255 | 0.0950 |
| K1 | y | 0.0233 | -0.1102 | -0.1155 | -0.1739 | -0.0559 | -0.1817 |
| K1 | z | 0.0461 | -0.0823 | 0.3157 | -0.0896 | 0.0779 | -0.0937 |
| K2 | x | 0.2525 | 0.1546 | 0.1149 | 0.0127 | 0.0999 | 0.1153 |
| K2 | y | 0.0887 | -0.1023 | 0.0365 | 0.0040 | -0.0152 | 0.0696 |
| K2 | z | 0.0234 | -0.0312 | -0.1966 | -0.0244 | -0.0043 | -0.0173 |
| K3 | x | 0.0442 | 0.1451 | -0.2773 | 0.1171 | 0.0314 | -0.0612 |
| K3 | y | 0.0360 | 0.1293 | 0.1619 | 0.1688 | 0.0712 | 0.1505 |
| K3 | z | -0.0703 | 0.1279 | -0.4192 | 0.0962 | -0.1891 | 0.1121 |

Summing over the atoms with a mode's eigenvector, over the roots of the masses, gives its Raman tensor, in Å²/√amu. A degenerate mode has one for each partner.

| cm⁻¹ | Symmetry | xx | yy | zz | yz | xz | xy |
| --- | --- | --- | --- | --- | --- | --- | --- |
| 51.1 | A | 0.003 | -0.009 | 0.011 | -0.016 | 0.000 | 0.012 |
| 54.9 | A | 0.008 | 0.008 | 0.005 | -0.003 | -0.007 | 0.002 |
| 58.4 | A | 0.014 | 0.000 | 0.002 | -0.009 | -0.009 | 0.006 |
| 60.0 | A | -0.012 | 0.005 | -0.002 | -0.014 | -0.006 | 0.005 |
| 65.7 | A | -0.033 | -0.040 | -0.001 | 0.000 | 0.002 | -0.022 |
| 70.0 | A | 0.003 | 0.023 | 0.007 | 0.013 | -0.023 | 0.023 |
| 74.3 | A | -0.007 | 0.002 | 0.009 | -0.014 | -0.006 | 0.000 |
| 76.4 | A | 0.007 | -0.006 | 0.013 | 0.012 | -0.002 | 0.033 |
| 82.7 | A | -0.003 | -0.011 | -0.024 | -0.008 | 0.016 | 0.009 |
| 85.0 | A | 0.000 | -0.001 | 0.013 | -0.011 | -0.004 | -0.015 |
| 87.3 | A | -0.058 | -0.031 | -0.034 | -0.008 | -0.023 | 0.000 |
| 87.6 | A | 0.003 | 0.018 | 0.007 | 0.005 | -0.016 | 0.004 |
| 91.0 | A | -0.025 | 0.000 | 0.010 | 0.003 | 0.009 | 0.003 |
| 94.1 | A | 0.003 | 0.010 | 0.000 | -0.009 | 0.000 | -0.025 |
| 96.0 | A | -0.004 | 0.019 | 0.006 | -0.010 | -0.028 | 0.001 |
| 101.2 | A | -0.016 | 0.025 | -0.043 | 0.017 | -0.010 | 0.009 |
| 104.4 | A | -0.008 | -0.023 | -0.008 | -0.013 | 0.000 | -0.017 |
| 105.5 | A | 0.001 | -0.009 | 0.013 | 0.002 | 0.007 | 0.006 |
| 107.9 | A | -0.013 | 0.000 | -0.046 | -0.004 | -0.002 | -0.002 |
| 109.3 | A | 0.000 | 0.007 | 0.006 | 0.010 | 0.006 | 0.012 |
| 114.5 | A | -0.028 | 0.015 | -0.038 | 0.006 | -0.022 | 0.005 |
| 116.1 | A | 0.019 | 0.034 | 0.053 | 0.000 | 0.011 | 0.013 |
| 117.0 | A | 0.016 | 0.015 | -0.011 | 0.004 | -0.013 | 0.007 |
| 119.5 | A | 0.045 | 0.039 | 0.034 | 0.010 | -0.009 | -0.002 |
| 121.2 | A | 0.039 | -0.017 | -0.003 | 0.018 | 0.001 | -0.004 |
| 125.4 | A | 0.020 | 0.018 | -0.006 | 0.009 | 0.021 | -0.004 |
| 128.0 | A | 0.035 | 0.027 | 0.028 | -0.008 | 0.001 | 0.004 |
| 129.6 | A | 0.006 | 0.002 | -0.012 | -0.009 | 0.001 | -0.018 |
| 130.6 | A | -0.046 | 0.001 | 0.000 | -0.018 | -0.002 | 0.011 |
| 133.5 | A | 0.008 | 0.000 | 0.015 | -0.003 | 0.012 | 0.002 |
| 137.0 | A | 0.007 | -0.015 | -0.016 | -0.027 | -0.003 | -0.011 |
| 140.1 | A | -0.018 | -0.022 | -0.015 | -0.009 | -0.008 | 0.012 |
| 141.0 | A | -0.061 | -0.019 | 0.004 | -0.002 | -0.005 | 0.000 |
| 143.9 | A | 0.002 | 0.053 | 0.009 | 0.017 | -0.005 | -0.015 |
| 145.8 | A | 0.004 | -0.005 | 0.030 | 0.009 | -0.015 | 0.011 |
| 151.2 | A | -0.040 | 0.000 | -0.023 | 0.007 | -0.005 | -0.006 |
| 152.0 | A | -0.024 | -0.032 | -0.016 | 0.016 | -0.001 | 0.003 |
| 155.9 | A | -0.028 | 0.012 | -0.014 | -0.004 | 0.026 | 0.013 |
| 156.9 | A | 0.012 | 0.004 | 0.053 | 0.017 | -0.013 | 0.006 |
| 159.7 | A | 0.047 | -0.028 | 0.022 | 0.013 | 0.013 | -0.021 |
| 164.4 | A | -0.017 | -0.009 | -0.015 | 0.032 | -0.009 | -0.015 |
| 165.3 | A | -0.006 | -0.030 | -0.022 | 0.018 | -0.004 | 0.008 |
| 168.1 | A | -0.018 | -0.030 | -0.039 | -0.008 | -0.013 | -0.037 |
| 170.3 | A | 0.005 | 0.028 | 0.044 | -0.001 | 0.008 | -0.008 |
| 174.9 | A | 0.032 | 0.030 | 0.048 | 0.007 | 0.025 | -0.009 |
| 176.6 | A | -0.043 | -0.020 | -0.011 | 0.009 | -0.003 | 0.000 |
| 180.0 | A | -0.054 | -0.006 | 0.007 | -0.001 | 0.012 | 0.009 |
| 184.1 | A | -0.020 | -0.018 | 0.018 | -0.014 | 0.000 | -0.037 |
| 186.7 | A | -0.028 | 0.068 | 0.052 | 0.020 | 0.027 | -0.005 |
| 189.0 | A | -0.061 | -0.056 | -0.073 | -0.015 | -0.012 | -0.003 |
| 191.3 | A | 0.033 | -0.037 | -0.056 | -0.002 | 0.014 | -0.007 |
| 195.1 | A | 0.099 | 0.043 | 0.039 | 0.005 | 0.001 | 0.012 |
| 199.5 | A | 0.014 | 0.009 | -0.033 | 0.022 | -0.012 | -0.013 |
| 203.5 | A | -0.010 | -0.035 | -0.049 | 0.022 | 0.019 | 0.040 |
| 205.3 | A | 0.051 | -0.003 | -0.017 | 0.014 | -0.064 | 0.010 |
| 207.8 | A | -0.044 | -0.009 | 0.034 | -0.045 | 0.005 | -0.022 |
| 211.3 | A | 0.049 | 0.019 | 0.035 | 0.019 | 0.000 | 0.041 |
| 214.9 | A | -0.045 | -0.035 | -0.011 | -0.001 | 0.001 | -0.013 |
| 217.1 | A | 0.000 | -0.003 | -0.036 | -0.019 | -0.008 | 0.036 |
| 219.6 | A | -0.008 | -0.036 | -0.002 | -0.018 | 0.030 | -0.042 |
| 222.1 | A | -0.031 | 0.021 | 0.026 | 0.016 | -0.022 | 0.061 |
| 225.7 | A | -0.099 | -0.011 | -0.025 | -0.025 | -0.009 | 0.022 |
| 228.9 | A | 0.035 | 0.026 | 0.060 | 0.002 | 0.010 | -0.013 |
| 229.5 | A | -0.022 | 0.001 | 0.008 | 0.016 | -0.016 | 0.027 |
| 232.3 | A | -0.021 | -0.013 | 0.006 | 0.005 | -0.011 | 0.006 |
| 236.9 | A | 0.095 | 0.005 | 0.015 | -0.026 | 0.013 | -0.009 |
| 237.5 | A | 0.137 | 0.084 | 0.097 | -0.009 | 0.016 | 0.026 |
| 239.9 | A | 0.113 | 0.120 | 0.052 | -0.022 | 0.017 | 0.029 |
| 242.6 | A | 0.088 | 0.048 | 0.000 | -0.030 | -0.045 | 0.017 |
| 246.5 | A | -0.143 | -0.033 | -0.062 | 0.003 | -0.018 | -0.010 |
| 251.5 | A | 0.006 | 0.035 | 0.017 | 0.005 | 0.016 | -0.028 |
| 252.3 | A | -0.087 | -0.064 | -0.087 | 0.003 | 0.007 | -0.004 |
| 255.5 | A | 0.096 | 0.053 | -0.007 | 0.004 | 0.006 | -0.013 |
| 260.4 | A | 0.061 | 0.032 | 0.002 | 0.016 | 0.019 | 0.001 |
| 265.5 | A | -0.129 | -0.073 | -0.108 | 0.001 | 0.011 | -0.031 |
| 271.0 | A | -0.035 | 0.010 | -0.037 | 0.011 | 0.003 | 0.011 |
| 274.5 | A | -0.042 | 0.003 | -0.020 | 0.027 | 0.000 | 0.029 |
| 278.8 | A | 0.158 | 0.036 | 0.051 | -0.022 | 0.016 | -0.039 |
| 284.2 | A | 0.072 | 0.088 | 0.056 | -0.030 | 0.000 | 0.030 |
| 288.5 | A | -0.022 | -0.039 | -0.021 | 0.011 | 0.016 | -0.014 |
| 290.9 | A | 0.032 | 0.000 | -0.012 | -0.023 | -0.001 | 0.014 |
| 292.3 | A | 0.004 | 0.044 | 0.013 | -0.004 | -0.014 | 0.024 |
| 295.9 | A | 0.064 | 0.033 | -0.007 | 0.007 | -0.004 | 0.029 |
| 298.5 | A | -0.060 | -0.044 | -0.028 | -0.014 | -0.021 | -0.024 |
| 302.3 | A | 0.082 | 0.042 | 0.026 | -0.014 | -0.025 | -0.025 |
| 303.3 | A | 0.187 | 0.047 | 0.089 | 0.019 | 0.074 | 0.019 |
| 307.2 | A | 0.038 | 0.010 | -0.019 | 0.020 | -0.009 | -0.076 |
| 308.7 | A | 0.113 | 0.032 | -0.034 | 0.021 | -0.052 | 0.028 |
| 315.4 | A | -0.046 | -0.073 | -0.019 | 0.038 | 0.020 | -0.020 |
| 319.9 | A | 0.057 | 0.015 | -0.007 | 0.011 | -0.013 | -0.026 |
| 321.4 | A | -0.012 | 0.067 | 0.042 | 0.028 | 0.025 | -0.032 |
| 323.0 | A | 0.056 | 0.022 | 0.014 | -0.016 | -0.016 | -0.012 |
| 326.6 | A | 0.022 | 0.059 | 0.013 | -0.020 | 0.026 | 0.014 |
| 340.7 | A | 0.077 | -0.018 | 0.019 | -0.011 | 0.016 | 0.003 |
| 342.1 | A | -0.088 | -0.032 | 0.075 | 0.028 | 0.077 | -0.043 |
| 348.2 | A | -0.085 | 0.043 | -0.017 | -0.052 | 0.002 | -0.020 |
| 353.3 | A | -0.087 | 0.126 | -0.036 | 0.017 | 0.081 | 0.003 |
| 354.2 | A | 0.024 | -0.090 | 0.007 | 0.070 | 0.029 | 0.040 |
| 356.1 | A | 0.044 | 0.103 | -0.020 | 0.015 | 0.055 | 0.042 |
| 358.8 | A | 0.075 | -0.021 | -0.009 | 0.045 | -0.016 | 0.026 |
| 360.0 | A | -0.092 | 0.020 | -0.023 | -0.030 | 0.056 | 0.092 |
| 364.1 | A | 0.196 | -0.041 | -0.009 | -0.046 | 0.131 | -0.006 |
| 368.7 | A | -0.078 | 0.071 | 0.149 | -0.013 | 0.016 | -0.010 |
| 371.3 | A | 0.049 | -0.038 | 0.128 | -0.026 | -0.060 | -0.067 |
| 375.1 | A | -0.025 | 0.001 | 0.092 | 0.043 | 0.032 | 0.066 |
| 377.7 | A | -0.021 | -0.069 | 0.003 | -0.009 | 0.015 | -0.062 |
| 380.7 | A | -0.138 | 0.043 | 0.062 | 0.002 | 0.035 | 0.021 |
| 388.0 | A | -0.094 | -0.106 | -0.027 | -0.031 | -0.038 | 0.124 |
| 388.7 | A | -0.025 | 0.034 | -0.038 | -0.048 | 0.025 | -0.041 |
| 391.6 | A | 0.060 | -0.001 | 0.068 | 0.034 | 0.050 | -0.073 |
| 397.4 | A | 0.010 | 0.031 | 0.012 | 0.023 | 0.045 | 0.022 |
| 398.9 | A | 0.008 | 0.125 | -0.152 | 0.036 | 0.014 | -0.043 |
| 402.6 | A | 0.002 | 0.006 | -0.048 | -0.105 | -0.038 | -0.053 |
| 408.8 | A | 0.020 | 0.047 | -0.070 | -0.020 | 0.042 | -0.062 |
| 409.7 | A | -0.027 | -0.036 | -0.025 | 0.084 | -0.048 | 0.056 |
| 420.0 | A | 0.025 | 0.047 | 0.027 | 0.003 | -0.020 | 0.001 |
| 428.3 | A | -0.015 | -0.008 | -0.045 | -0.031 | -0.064 | 0.022 |
| 432.0 | A | 0.025 | 0.002 | 0.014 | -0.126 | -0.013 | -0.015 |
| 439.8 | A | 0.022 | 0.029 | 0.057 | 0.003 | 0.032 | 0.016 |
| 440.8 | A | -0.014 | -0.010 | -0.098 | -0.106 | 0.085 | -0.018 |
| 444.3 | A | 0.058 | -0.014 | 0.051 | -0.078 | -0.013 | -0.021 |
| 444.7 | A | -0.029 | -0.059 | -0.012 | 0.026 | -0.089 | -0.033 |
| 448.1 | A | -0.062 | 0.046 | -0.093 | 0.110 | 0.066 | -0.027 |
| 450.2 | A | -0.060 | 0.037 | -0.048 | -0.188 | 0.053 | -0.027 |
| 450.6 | A | -0.044 | -0.013 | -0.143 | 0.035 | -0.013 | -0.038 |
| 453.0 | A | 0.010 | 0.081 | 0.007 | -0.006 | 0.061 | 0.052 |
| 456.2 | A | 0.056 | -0.074 | 0.034 | -0.129 | 0.071 | 0.076 |
| 459.8 | A | 0.011 | -0.057 | -0.088 | -0.002 | -0.043 | -0.014 |
| 460.2 | A | -0.029 | -0.076 | -0.014 | 0.091 | 0.026 | -0.048 |
| 462.6 | A | -0.073 | -0.065 | 0.017 | 0.012 | 0.056 | -0.057 |
| 466.4 | A | -0.051 | 0.080 | -0.089 | -0.032 | -0.093 | -0.001 |
| 467.9 | A | 0.014 | -0.093 | 0.026 | 0.026 | -0.015 | -0.091 |
| 470.0 | A | -0.010 | 0.024 | -0.071 | -0.028 | -0.099 | 0.022 |
| 471.7 | A | 0.010 | 0.021 | -0.002 | -0.003 | 0.049 | -0.010 |
| 475.9 | A | -0.019 | 0.066 | -0.096 | -0.030 | -0.004 | -0.022 |
| 479.0 | A | -0.108 | -0.074 | -0.083 | 0.001 | 0.091 | 0.034 |
| 481.3 | A | -0.158 | -0.080 | -0.064 | -0.061 | -0.021 | 0.057 |
| 482.9 | A | 0.081 | 0.043 | 0.071 | 0.019 | -0.016 | -0.014 |
| 484.9 | A | -0.018 | 0.135 | 0.042 | 0.007 | -0.009 | 0.061 |
| 485.5 | A | -0.008 | 0.003 | 0.139 | 0.002 | 0.087 | -0.014 |
| 489.9 | A | -0.076 | 0.079 | -0.085 | 0.041 | 0.015 | -0.054 |
| 495.2 | A | 0.040 | -0.126 | 0.012 | 0.004 | 0.032 | 0.016 |
| 495.6 | A | 0.036 | -0.045 | -0.009 | 0.015 | 0.020 | -0.012 |
| 503.1 | A | 0.037 | -0.163 | -0.038 | 0.040 | 0.033 | 0.022 |
| 505.2 | A | -0.058 | 0.046 | 0.068 | 0.011 | -0.009 | -0.086 |
| 505.7 | A | 0.049 | 0.059 | -0.082 | -0.104 | -0.059 | 0.006 |
| 512.4 | A | -0.024 | -0.016 | -0.061 | -0.029 | 0.012 | -0.028 |
| 518.2 | A | -0.081 | -0.090 | -0.119 | 0.001 | 0.006 | -0.026 |
| 520.2 | A | -0.008 | 0.039 | 0.060 | 0.034 | 0.028 | -0.002 |
| 526.2 | A | -0.020 | -0.080 | 0.015 | -0.003 | 0.022 | -0.005 |
| 529.3 | A | 0.048 | 0.057 | 0.063 | -0.002 | -0.059 | -0.037 |
| 530.5 | A | -0.048 | -0.064 | -0.037 | -0.033 | 0.038 | 0.031 |
| 535.9 | A | 0.010 | -0.027 | 0.056 | -0.007 | 0.013 | 0.033 |
| 538.7 | A | -0.040 | -0.035 | -0.025 | 0.018 | -0.012 | 0.025 |
| 546.4 | A | 0.027 | 0.027 | 0.046 | -0.013 | 0.000 | -0.005 |
| 547.3 | A | -0.089 | -0.056 | -0.044 | -0.027 | 0.038 | 0.014 |
| 552.8 | A | 0.059 | 0.079 | 0.053 | 0.001 | 0.042 | -0.006 |
| 563.3 | A | 0.128 | 0.151 | 0.131 | -0.005 | 0.014 | 0.037 |
| 580.0 | A | 0.068 | 0.095 | 0.035 | -0.037 | 0.024 | -0.036 |
| 587.9 | A | -0.105 | -0.109 | -0.097 | 0.025 | -0.019 | 0.000 |
| 604.7 | A | -0.136 | -0.088 | -0.126 | 0.048 | -0.002 | -0.013 |
| 606.9 | A | -0.943 | -0.975 | -0.938 | 0.006 | 0.005 | -0.020 |
| 608.7 | A | -0.070 | -0.067 | -0.032 | -0.021 | 0.020 | 0.016 |
| 613.3 | A | 0.359 | 0.352 | 0.329 | -0.006 | 0.012 | -0.005 |
| 615.4 | A | 0.246 | 0.289 | 0.310 | -0.012 | 0.003 | -0.052 |
| 623.9 | A | -0.386 | -0.335 | -0.383 | -0.025 | 0.047 | 0.011 |
| 633.5 | A | -0.036 | -0.017 | -0.053 | 0.017 | -0.023 | 0.023 |
| 636.4 | A | 0.258 | 0.303 | 0.334 | 0.016 | 0.021 | -0.017 |
| 667.1 | A | 0.021 | 0.047 | 0.008 | 0.023 | -0.008 | -0.014 |
| 675.4 | A | -0.113 | -0.135 | -0.103 | -0.020 | 0.062 | -0.013 |
| 680.9 | A | -0.058 | -0.077 | -0.061 | -0.007 | 0.047 | -0.040 |
| 687.3 | A | -0.074 | -0.036 | -0.032 | -0.006 | -0.077 | 0.024 |
| 693.8 | A | -0.038 | 0.059 | -0.075 | 0.009 | 0.083 | 0.042 |
| 702.5 | A | 0.072 | 0.106 | 0.069 | 0.046 | -0.015 | -0.013 |
| 704.1 | A | 0.025 | 0.012 | 0.001 | -0.002 | -0.105 | 0.015 |
| 716.4 | A | -0.023 | 0.042 | 0.040 | 0.021 | -0.011 | -0.040 |
| 719.6 | A | 0.015 | -0.057 | 0.005 | -0.015 | 0.038 | 0.001 |
| 732.1 | A | -0.060 | -0.051 | -0.046 | -0.025 | -0.022 | 0.021 |
| 742.2 | A | 0.110 | 0.137 | 0.133 | -0.014 | 0.043 | -0.002 |
| 754.9 | A | -0.122 | -0.048 | -0.148 | 0.020 | -0.022 | -0.016 |
| 763.7 | A | 0.105 | 0.185 | 0.104 | 0.000 | 0.014 | 0.005 |
| 778.6 | A | -0.228 | -0.203 | -0.219 | 0.008 | -0.011 | 0.014 |
| 805.0 | A | 0.172 | 0.148 | 0.178 | -0.034 | 0.007 | -0.003 |
| 934.2 | A | -0.045 | 0.003 | 0.009 | -0.038 | 0.072 | -0.018 |
| 965.9 | A | 0.028 | 0.041 | -0.042 | 0.008 | 0.050 | 0.040 |
| 1057.1 | A | 0.019 | -0.031 | 0.041 | -0.009 | 0.050 | -0.037 |

#### The lines of a powder

A powder sees only a tensor's mean a and its anisotropy γ, summed in squares over any partners. The activity, here for each primitive cell, is 45a² + 7γ², and the depolarisation ratio is 3γ²/(45a² + 4γ²), which is 0.75 unless the mode keeps the whole symmetry. For the strongest line, at 607 cm⁻¹ (A), a² = 0.9063 and γ² = 0.0026 Å⁴/amu, so 45a² + 7γ² = 40.80. A line's area is the activity times (ν₀ − ν)⁴ (n + 1)/ν, where ν₀ is the laser's 18,797 cm⁻¹ and n is the mode's occupation, here 0.058 at 300 K. These modes include polar ones. Light that is sent straight back makes a wave along its own path, whose field mixes those modes and moves some of their scattering to other frequencies. So the waves were found for 300 directions, and each one's scattering was shared among the modes that it is made of, with a weight of 1/(1 + (Δ/15 cm⁻¹)⁴) for its distance Δ from each. That usually lowers a polar line's activity, and mixing can raise it. The depolarisation ratios are those of the plain tensors. For this line the activity that is seen becomes 33.41. As the share of the light that is sent straight back, this line's is 5.03 × 10⁻⁹ per cm and steradian.

| cm⁻¹ | Symmetry | a² | γ² | Activity (Å⁴/amu) | Activity seen | Depolarisation | Area (strongest = 100) | Kinetic energy and motion |
| --- | --- | --- | --- | --- | --- | --- | --- | --- |
| 51.1 | A | 0 | 0.0015 | 0.0106 | 0.0103 | 0.74 | 1.8 | F 78% |
| 54.9 | A | 0 | 0.0002 | 0.0034 | 0.0034 | 0.20 | 0.5 | F 63% |
| 58.4 | A | 0 | 0.0008 | 0.0065 | 0.0077 | 0.54 | 1.0 | F 73% |
| 60.0 | A | 0 | 0.0010 | 0.0072 | 0.0086 | 0.69 | 1.1 | F 54%, Na 32% |
| 65.7 | A | 0.0006 | 0.0027 | 0.0462 | 0.0407 | 0.22 | 4.4 | F 66% |
| 70.0 | A | 0.0001 | 0.0040 | 0.0331 | 0.0340 | 0.56 | 3.3 | F 55%, K 20% |
| 74.3 | A | 0 | 0.0009 | 0.0063 | 0.0112 | 0.73 | 1.0 | F 60%, K 16% |
| 76.4 | A | 0 | 0.0040 | 0.0287 | 0.0251 | 0.71 | 2.1 | F 59%, K 16% |
| 82.7 | A | 0.0002 | 0.0015 | 0.0174 | 0.0176 | 0.34 | 1.2 | F 62% |
| 85.0 | A | 0 | 0.0013 | 0.0097 | 0.0113 | 0.65 | 0.8 | F 52%, K 28% |
| 87.3 | A | 0.0016 | 0.0025 | 0.0915 | 0.0737 | 0.09 | 4.7 | F 44%, K 33% |
| 87.6 | A | 0.0001 | 0.0010 | 0.0111 | 0.0232 | 0.38 | 1.5 | F 60% |
| 91.0 | A | 0 | 0.0013 | 0.0099 | 0.0111 | 0.61 | 0.7 | F 49%, K 22%, Na 16% |
| 94.1 | A | 0 | 0.0023 | 0.0169 | 0.0165 | 0.69 | 0.9 | F 60% |
| 96.0 | A | 0.0001 | 0.0031 | 0.0240 | 0.0250 | 0.63 | 1.4 | F 57%, Na 19% |
| 101.2 | A | 0.0001 | 0.0049 | 0.0402 | 0.0382 | 0.57 | 1.9 | K 44%, F 34% |
| 104.4 | A | 0.0002 | 0.0017 | 0.0196 | 0.0182 | 0.35 | 0.8 | F 63% |
| 105.5 | A | 0 | 0.0007 | 0.0048 | 0.0061 | 0.71 | 0.3 | F 44%, K 23%, Na 23% |
| 107.9 | A | 0.0004 | 0.0018 | 0.0301 | 0.0246 | 0.21 | 1.1 | F 56%, K 16% |
| 109.3 | A | 0 | 0.0009 | 0.0073 | 0.0115 | 0.60 | 0.5 | F 49%, K 30% |
| 114.5 | A | 0.0003 | 0.0040 | 0.0411 | 0.0404 | 0.42 | 1.6 | F 45%, K 33% |
| 116.1 | A | 0.0012 | 0.0017 | 0.0672 | 0.0500 | 0.08 | 1.9 | F 52%, Na 29% |
| 117.0 | A | 0 | 0.0014 | 0.0119 | 0.0210 | 0.54 | 0.8 | F 64%, Na 16% |
| 119.5 | A | 0.0016 | 0.0007 | 0.0750 | 0.0755 | 0.03 | 2.8 | F 53%, Na 19%, K 19% |
| 121.2 | A | 0 | 0.0035 | 0.0267 | 0.0380 | 0.66 | 1.4 | F 60%, K 16% |
| 125.4 | A | 0.0001 | 0.0022 | 0.0204 | 0.0338 | 0.48 | 1.1 | F 51%, K 21%, Na 17% |
| 128.0 | A | 0.0009 | 0.0003 | 0.0426 | 0.0328 | 0.02 | 1.1 | F 55%, Na 19%, K 16% |
| 129.6 | A | 0 | 0.0015 | 0.0104 | 0.0125 | 0.74 | 0.4 | F 58%, K 17%, Na 16% |
| 130.6 | A | 0.0002 | 0.0035 | 0.0349 | 0.0336 | 0.44 | 1.1 | F 46%, Na 28%, K 17% |
| 133.5 | A | 0.0001 | 0.0007 | 0.0074 | 0.0069 | 0.37 | 0.2 | F 51%, K 30% |
| 137.0 | A | 0.0001 | 0.0031 | 0.0247 | 0.0218 | 0.61 | 0.6 | F 56%, Na 20% |
| 140.1 | A | 0.0003 | 0.0009 | 0.0217 | 0.0237 | 0.14 | 0.7 | F 47%, Na 36% |
| 141.0 | A | 0.0006 | 0.0033 | 0.0524 | 0.0457 | 0.23 | 1.3 | F 40%, K 36%, Na 17% |
| 143.9 | A | 0.0005 | 0.0039 | 0.0484 | 0.0511 | 0.32 | 1.4 | K 42%, F 36% |
| 145.8 | A | 0.0001 | 0.0023 | 0.0201 | 0.0301 | 0.51 | 0.8 | F 43%, Na 27%, K 16% |
| 151.2 | A | 0.0004 | 0.0015 | 0.0307 | 0.0280 | 0.17 | 0.7 | F 42%, K 27%, Na 23% |
| 152.0 | A | 0.0006 | 0.0010 | 0.0332 | 0.0287 | 0.10 | 0.7 | F 42%, Na 30%, K 17% |
| 155.9 | A | 0.0001 | 0.0039 | 0.0317 | 0.0410 | 0.58 | 0.9 | F 51%, Na 27% |
| 156.9 | A | 0.0005 | 0.0036 | 0.0488 | 0.0357 | 0.29 | 0.8 | F 41%, Na 37% |
| 159.7 | A | 0.0002 | 0.0067 | 0.0554 | 0.0527 | 0.57 | 1.2 | F 55%, Na 22% |
| 164.4 | A | 0.0002 | 0.0040 | 0.0359 | 0.0378 | 0.49 | 0.8 | F 52%, Na 24% |
| 165.3 | A | 0.0004 | 0.0017 | 0.0281 | 0.0312 | 0.22 | 0.7 | F 45%, Na 36% |
| 168.1 | A | 0.0008 | 0.0051 | 0.0728 | 0.0645 | 0.27 | 1.3 | F 45%, Na 36% |
| 170.3 | A | 0.0007 | 0.0015 | 0.0406 | 0.0492 | 0.13 | 1.0 | Na 47%, F 39% |
| 174.9 | A | 0.0013 | 0.0026 | 0.0783 | 0.0707 | 0.11 | 1.3 | F 52%, Na 21% |
| 176.6 | A | 0.0006 | 0.0011 | 0.0351 | 0.0325 | 0.10 | 0.6 | F 49%, Na 34% |
| 180.0 | A | 0.0003 | 0.0038 | 0.0405 | 0.0472 | 0.39 | 0.9 | F 44%, Na 36% |
| 184.1 | A | 0 | 0.0060 | 0.0439 | 0.0571 | 0.70 | 1.0 | F 43%, Na 27%, K 22% |
| 186.7 | A | 0.0009 | 0.0112 | 0.121 | 0.112 | 0.39 | 1.9 | F 60%, Na 27% |
| 189.0 | A | 0.0040 | 0.0014 | 0.190 | 0.189 | 0.02 | 3.2 | F 53%, Na 23% |
| 191.3 | A | 0.0004 | 0.0073 | 0.0693 | 0.0783 | 0.46 | 1.3 | Na 48%, F 40% |
| 195.1 | A | 0.0036 | 0.0039 | 0.190 | 0.159 | 0.07 | 2.5 | Na 47%, F 43% |
| 199.5 | A | 0 | 0.0044 | 0.0313 | 0.0385 | 0.73 | 0.6 | F 57%, Na 30% |
| 203.5 | A | 0.0010 | 0.0085 | 0.104 | 0.106 | 0.33 | 1.6 | F 68%, Na 21% |
| 205.3 | A | 0.0001 | 0.0168 | 0.123 | 0.114 | 0.70 | 1.7 | F 71%, Na 15% |
| 207.8 | A | 0 | 0.0122 | 0.0874 | 0.114 | 0.72 | 1.6 | F 44%, Na 41% |
| 211.3 | A | 0.0012 | 0.0068 | 0.102 | 0.0797 | 0.25 | 1.1 | F 59%, Na 24% |
| 214.9 | A | 0.0009 | 0.0015 | 0.0518 | 0.0573 | 0.09 | 0.8 | Na 60%, F 32% |
| 217.1 | A | 0.0002 | 0.0064 | 0.0521 | 0.0576 | 0.58 | 0.8 | F 63%, Na 26% |
| 219.6 | A | 0.0002 | 0.0100 | 0.0805 | 0.0772 | 0.59 | 1.0 | F 75% |
| 222.1 | A | 0 | 0.0162 | 0.114 | 0.110 | 0.74 | 1.4 | F 64% |
| 225.7 | A | 0.0020 | 0.0103 | 0.163 | 0.147 | 0.23 | 1.8 | F 68%, Na 16% |
| 228.9 | A | 0.0016 | 0.0018 | 0.0857 | 0.0845 | 0.07 | 1.0 | F 52%, Na 35% |
| 229.5 | A | 0 | 0.0045 | 0.0321 | 0.0717 | 0.72 | 0.9 | F 62%, Na 21% |
| 232.3 | A | 0.0001 | 0.0011 | 0.0119 | 0.0456 | 0.40 | 0.5 | Na 67%, F 28% |
| 236.9 | A | 0.0015 | 0.0101 | 0.137 | 0.211 | 0.29 | 2.4 | F 53%, Na 25%, Li 17% |
| 237.5 | A | 0.0113 | 0.0053 | 0.544 | 0.406 | 0.03 | 4.7 | F 63%, Na 18% |
| 239.9 | A | 0.0091 | 0.0090 | 0.472 | 0.506 | 0.06 | 5.7 | F 67%, Na 16% |
| 242.6 | A | 0.0021 | 0.0155 | 0.202 | 0.161 | 0.30 | 1.8 | F 75% |
| 246.5 | A | 0.0063 | 0.0110 | 0.359 | 0.350 | 0.10 | 3.8 | F 69%, Na 17% |
| 251.5 | A | 0.0004 | 0.0039 | 0.0438 | 0.106 | 0.36 | 1.1 | F 65%, Li 17% |
| 252.3 | A | 0.0063 | 0.0007 | 0.287 | 0.248 | 0.01 | 2.6 | F 63%, Na 23% |
| 255.5 | A | 0.0022 | 0.0088 | 0.162 | 0.178 | 0.19 | 1.8 | F 69%, Na 20% |
| 260.4 | A | 0.0010 | 0.0045 | 0.0760 | 0.0689 | 0.21 | 0.7 | F 62%, Na 18%, Li 16% |
| 265.5 | A | 0.0108 | 0.0056 | 0.523 | 0.459 | 0.03 | 4.4 | F 66%, Na 19% |
| 271.0 | A | 0.0004 | 0.0029 | 0.0401 | 0.0351 | 0.28 | 0.3 | F 66%, Na 18%; bends Si₂OF₁₀ groups |
| 274.5 | A | 0.0004 | 0.0063 | 0.0611 | 0.0853 | 0.45 | 0.8 | F 68%, Na 19% |
| 278.8 | A | 0.0066 | 0.0201 | 0.439 | 0.364 | 0.16 | 3.3 | F 70%, Na 19%; bends Si₂OF₁₀ groups |
| 284.2 | A | 0.0052 | 0.0062 | 0.277 | 0.306 | 0.07 | 2.7 | F 79%; bends Si₂OF₁₀ groups |
| 288.5 | A | 0.0007 | 0.0021 | 0.0472 | 0.0471 | 0.15 | 0.4 | F 66%; bends Si₂OF₁₀ groups |
| 290.9 | A | 0 | 0.0037 | 0.0280 | 0.0281 | 0.67 | 0.2 | F 75%; bends Si₂OF₁₀ groups |
| 292.3 | A | 0.0004 | 0.0037 | 0.0447 | 0.0544 | 0.33 | 0.5 | F 85%; bends Si₂OF₁₀ groups |
| 295.9 | A | 0.0009 | 0.0065 | 0.0862 | 0.0879 | 0.29 | 0.7 | F 78%; bends Si₂OF₁₀ groups |
| 298.5 | A | 0.0019 | 0.0044 | 0.118 | 0.115 | 0.13 | 0.9 | F 81%; bends Si₂OF₁₀ groups |
| 302.3 | A | 0.0025 | 0.0070 | 0.162 | 0.157 | 0.15 | 1.2 | F 78%; bends Si₂OF₁₀ groups |
| 303.3 | A | 0.0116 | 0.0343 | 0.761 | 0.814 | 0.16 | 6.4 | F 81%; bends Si₂OF₁₀ groups |
| 307.2 | A | 0.0001 | 0.0212 | 0.153 | 0.157 | 0.72 | 1.2 | F 78%; bends Si₂OF₁₀ groups |
| 308.7 | A | 0.0014 | 0.0280 | 0.257 | 0.228 | 0.48 | 1.7 | F 66%, Na 17% |
| 315.4 | A | 0.0021 | 0.0088 | 0.157 | 0.145 | 0.20 | 1.1 | F 74%, Na 19%; bends Si₂OF₁₀ groups |
| 319.9 | A | 0.0005 | 0.0061 | 0.0642 | 0.0767 | 0.40 | 0.6 | F 59%, Na 29% |
| 321.4 | A | 0.0010 | 0.0124 | 0.133 | 0.119 | 0.38 | 0.9 | F 66%, Na 20% |
| 323.0 | A | 0.0009 | 0.0035 | 0.0662 | 0.0549 | 0.19 | 0.4 | F 65%, Li 17%, Na 16% |
| 326.6 | A | 0.0010 | 0.0056 | 0.0825 | 0.0950 | 0.26 | 0.7 | F 66%, Li 20% |
| 340.7 | A | 0.0007 | 0.0080 | 0.0870 | 0.129 | 0.38 | 0.9 | Li 45%, F 43% |
| 342.1 | A | 0.0002 | 0.0467 | 0.337 | 0.299 | 0.71 | 2.0 | F 54%, Li 36% |
| 348.2 | A | 0.0004 | 0.0218 | 0.170 | 0.156 | 0.62 | 1.0 | F 57%, Na 26% |
| 353.3 | A | 0 | 0.0577 | 0.404 | 0.370 | 0.75 | 2.3 | F 78%; bends Si₂OF₁₀ groups |
| 354.2 | A | 0.0004 | 0.0336 | 0.253 | 0.266 | 0.66 | 1.7 | F 66%, Li 27%; bends Si₂OF₁₀ groups |
| 356.1 | A | 0.0018 | 0.0264 | 0.266 | 0.271 | 0.42 | 1.7 | F 62%, Li 32% |
| 358.8 | A | 0.0002 | 0.0172 | 0.131 | 0.231 | 0.65 | 1.4 | F 70%, Li 18%; bends Si₂OF₁₀ groups |
| 360.0 | A | 0.0010 | 0.0470 | 0.373 | 0.330 | 0.61 | 2.0 | F 72%, Li 21%; bends Si₂OF₁₀ groups |
| 364.1 | A | 0.0024 | 0.108 | 0.863 | 0.816 | 0.60 | 4.9 | F 83%; bends Si₂OF₁₀ groups |
| 368.7 | A | 0.0022 | 0.0413 | 0.390 | 0.347 | 0.47 | 2.1 | F 56%, Li 39% |
| 371.3 | A | 0.0021 | 0.0473 | 0.427 | 0.378 | 0.50 | 2.2 | F 80%, Li 16%; bends Si₂OF₁₀ groups |
| 375.1 | A | 0.0005 | 0.0328 | 0.252 | 0.265 | 0.64 | 1.5 | F 56%, Li 39% |
| 377.7 | A | 0.0008 | 0.0166 | 0.154 | 0.230 | 0.48 | 1.3 | F 51%, Li 28%, Na 17% |
| 380.7 | A | 0.0001 | 0.0416 | 0.296 | 0.276 | 0.73 | 1.6 | F 73%, Li 19%; bends Si₂OF₁₀ groups |
| 388.0 | A | 0.0057 | 0.0586 | 0.668 | 0.653 | 0.36 | 3.6 | F 78%, Li 20%; bends Si₂OF₁₀ groups |
| 388.7 | A | 0.0001 | 0.0185 | 0.133 | 0.193 | 0.71 | 1.1 | F 85%; bends Si₂OF₁₀ groups |
| 391.6 | A | 0.0018 | 0.0311 | 0.299 | 0.256 | 0.45 | 1.4 | Li 49%, F 47% |
| 397.4 | A | 0.0003 | 0.0097 | 0.0816 | 0.163 | 0.56 | 0.9 | F 68%, Li 28%; bends Si₂OF₁₀ groups |
| 398.9 | A | 0 | 0.0681 | 0.479 | 0.422 | 0.74 | 2.2 | F 84%; bends Si₂OF₁₀ groups |
| 402.6 | A | 0.0002 | 0.0485 | 0.348 | 0.375 | 0.72 | 2.0 | F 81%; bends Si₂OF₁₀ groups |
| 408.8 | A | 0 | 0.0292 | 0.204 | 0.153 | 0.75 | 0.8 | F 76%, Li 21%; bends Si₂OF₁₀ groups |
| 409.7 | A | 0.0009 | 0.0377 | 0.302 | 0.227 | 0.60 | 1.2 | F 58%, Li 35% |
| 420.0 | A | 0.0011 | 0.0017 | 0.0614 | 0.113 | 0.09 | 0.6 | F 57%, Li 33% |
| 428.3 | A | 0.0005 | 0.0179 | 0.149 | 0.162 | 0.56 | 0.8 | F 53%, Li 38% |
| 432.0 | A | 0.0002 | 0.0494 | 0.354 | 0.337 | 0.72 | 1.6 | F 71%, Li 17% |
| 439.8 | A | 0.0013 | 0.0048 | 0.0922 | 0.101 | 0.19 | 0.5 | F 79%; bends Si₂OF₁₀ groups |
| 440.8 | A | 0.0017 | 0.0640 | 0.523 | 0.417 | 0.58 | 1.9 | F 68%, Li 21% |
| 444.3 | A | 0.0010 | 0.0248 | 0.220 | 0.230 | 0.51 | 1.0 | F 77% |
| 444.7 | A | 0.0011 | 0.0310 | 0.267 | 0.326 | 0.53 | 1.5 | F 78% |
| 448.1 | A | 0.0013 | 0.0677 | 0.533 | 0.516 | 0.62 | 2.3 | F 79%; bends Si₂OF₁₀ groups |
| 450.2 | A | 0.0006 | 0.125 | 0.901 | 0.795 | 0.71 | 3.6 | F 85%; stretches Si–F out of phase |
| 450.6 | A | 0.0045 | 0.0224 | 0.357 | 0.424 | 0.23 | 1.9 | F 77%; bends Si₂OF₁₀ groups |
| 453.0 | A | 0.0011 | 0.0245 | 0.220 | 0.282 | 0.50 | 1.2 | F 83% |
| 456.2 | A | 0 | 0.0965 | 0.677 | 0.593 | 0.75 | 2.6 | F 89%; stretches Si–F out of phase |
| 459.8 | A | 0.0020 | 0.0138 | 0.186 | 0.206 | 0.28 | 0.9 | F 74%; bends Si₂OF₁₀ groups |
| 460.2 | A | 0.0016 | 0.0371 | 0.331 | 0.290 | 0.51 | 1.3 | F 82%; bends Si₂OF₁₀ groups |
| 462.6 | A | 0.0016 | 0.0272 | 0.263 | 0.263 | 0.45 | 1.1 | F 75% |
| 466.4 | A | 0.0004 | 0.0523 | 0.384 | 0.293 | 0.69 | 1.2 | F 77% |
| 467.9 | A | 0.0003 | 0.0402 | 0.296 | 0.334 | 0.69 | 1.4 | F 75%, Li 15%; bends Si₂OF₁₀ groups |
| 470.0 | A | 0.0004 | 0.0399 | 0.296 | 0.276 | 0.68 | 1.2 | F 77%; bends Si₂OF₁₀ groups |
| 471.7 | A | 0.0001 | 0.0080 | 0.0604 | 0.0878 | 0.67 | 0.4 | F 78%; bends Si₂OF₁₀ groups |
| 475.9 | A | 0.0003 | 0.0239 | 0.180 | 0.219 | 0.67 | 0.9 | F 70%, Li 18% |
| 479.0 | A | 0.0078 | 0.0291 | 0.555 | 0.633 | 0.19 | 2.6 | F 51%, Li 45% |
| 481.3 | A | 0.0101 | 0.0297 | 0.665 | 0.559 | 0.15 | 2.3 | F 65%, Li 30% |
| 482.9 | A | 0.0042 | 0.0035 | 0.215 | 0.265 | 0.05 | 1.1 | F 65%, Li 25% |
| 484.9 | A | 0.0028 | 0.0292 | 0.330 | 0.314 | 0.36 | 1.3 | F 75%, Li 15%; bends Si₂OF₁₀ groups |
| 485.5 | A | 0.0020 | 0.0431 | 0.391 | 0.310 | 0.49 | 1.2 | F 66%, Li 29% |
| 489.9 | A | 0.0008 | 0.0398 | 0.313 | 0.222 | 0.62 | 0.9 | F 68%, Li 21% |
| 495.2 | A | 0.0006 | 0.0276 | 0.221 | 0.193 | 0.60 | 0.8 | F 66%, Li 20% |
| 495.6 | A | 0 | 0.0072 | 0.0519 | 0.128 | 0.71 | 0.5 | F 62%, Li 22% |
| 503.1 | A | 0.0030 | 0.0398 | 0.414 | 0.363 | 0.41 | 1.4 | F 68%, Li 28% |
| 505.2 | A | 0.0004 | 0.0365 | 0.271 | 0.300 | 0.68 | 1.1 | F 54%, Li 20%, Si 16% |
| 505.7 | A | 0.0001 | 0.0615 | 0.434 | 0.396 | 0.74 | 1.5 | F 77%, Li 16% |
| 512.4 | A | 0.0011 | 0.0070 | 0.0999 | 0.139 | 0.27 | 0.5 | F 46%, Li 28%, O 19%; bends Si₂OF₁₀ groups |
| 518.2 | A | 0.0093 | 0.0034 | 0.444 | 0.411 | 0.02 | 1.5 | F 45%, Li 25%, O 18% |
| 520.2 | A | 0.0009 | 0.0095 | 0.108 | 0.181 | 0.36 | 0.7 | F 39%, Li 29%, O 25% |
| 526.2 | A | 0.0008 | 0.0084 | 0.0951 | 0.110 | 0.36 | 0.4 | F 47%, Li 26%, Si 15% |
| 529.3 | A | 0.0031 | 0.0146 | 0.243 | 0.188 | 0.22 | 0.7 | F 45%, O 22%, Li 17%; bends Si₂OF₁₀ groups |
| 530.5 | A | 0.0025 | 0.0111 | 0.190 | 0.129 | 0.21 | 0.5 | F 52%, Li 20% |
| 535.9 | A | 0.0002 | 0.0091 | 0.0722 | 0.106 | 0.61 | 0.4 | F 51%, O 17%, Si 16%; bends Si₂OF₁₀ groups |
| 538.7 | A | 0.0011 | 0.0033 | 0.0732 | 0.0593 | 0.16 | 0.2 | O 46%, F 41%; bends Si₂OF₁₀ groups |
| 546.4 | A | 0.0011 | 0.0010 | 0.0564 | 0.113 | 0.05 | 0.4 | Li 50%, F 30% |
| 547.3 | A | 0.0039 | 0.0088 | 0.239 | 0.204 | 0.12 | 0.7 | Li 46%, F 40% |
| 552.8 | A | 0.0040 | 0.0059 | 0.222 | 0.375 | 0.09 | 1.3 | Li 46%, F 37% |
| 563.3 | A | 0.0187 | 0.0053 | 0.880 | 0.622 | 0.02 | 2.1 | F 45%, O 28%, Li 19%; bends Si₂OF₁₀ groups |
| 580.0 | A | 0.0043 | 0.0124 | 0.281 | 0.341 | 0.15 | 1.1 | Li 74%, F 22% |
| 587.9 | A | 0.0108 | 0.0031 | 0.508 | 0.485 | 0.02 | 1.5 | Li 67%, F 25% |
| 604.7 | A | 0.0136 | 0.0092 | 0.678 | 3.95 | 0.04 | 11.9 | F 68%, Li 15%; stretches Si–F |
| 606.9 | A | 0.906 | 0.0026 | 40.8 | 33.4 | 0.00 | 100.0 | F 71%; stretches Si–F |
| 608.7 | A | 0.0032 | 0.0045 | 0.175 | 5.69 | 0.08 | 17.0 | F 43%, Li 42% |
| 613.3 | A | 0.120 | 0.0014 | 5.42 | 4.69 | 0.00 | 13.8 | F 50%, Li 36% |
| 615.4 | A | 0.0793 | 0.0119 | 3.65 | 3.28 | 0.01 | 9.7 | F 73%; stretches Si–F |
| 623.9 | A | 0.135 | 0.0112 | 6.17 | 5.05 | 0.01 | 14.6 | F 71%; stretches Si–F |
| 633.5 | A | 0.0013 | 0.0050 | 0.0911 | 0.701 | 0.19 | 2.0 | Li 52%, F 33% |
| 636.4 | A | 0.0890 | 0.0072 | 4.06 | 3.33 | 0.01 | 9.4 | F 63%, Si 20%; stretches Si–F |
| 667.1 | A | 0.0006 | 0.0036 | 0.0534 | 0.103 | 0.26 | 0.3 | Si 59%, F 35%; stretches Si–F out of phase |
| 675.4 | A | 0.0137 | 0.0140 | 0.714 | 0.375 | 0.06 | 1.0 | Si 59%, F 34%; stretches Si–F out of phase |
| 680.9 | A | 0.0042 | 0.0119 | 0.274 | 0.316 | 0.15 | 0.8 | Si 62%, F 34%; stretches Si–F out of phase |
| 687.3 | A | 0.0022 | 0.0213 | 0.250 | 0.227 | 0.34 | 0.6 | Si 61%, F 35%; stretches Si–F out of phase |
| 693.8 | A | 0.0003 | 0.0405 | 0.298 | 0.296 | 0.69 | 0.7 | Si 61%, F 36%; stretches Si–F out of phase |
| 702.5 | A | 0.0068 | 0.0089 | 0.367 | 0.223 | 0.08 | 0.6 | Si 60%, F 37%; stretches Si–F out of phase |
| 704.1 | A | 0.0002 | 0.0342 | 0.247 | 0.249 | 0.71 | 0.6 | Si 61%, F 37%; stretches Si–F out of phase |
| 716.4 | A | 0.0004 | 0.0107 | 0.0925 | 0.146 | 0.53 | 0.4 | Si 61%, F 34%; stretches Si–F out of phase |
| 719.6 | A | 0.0002 | 0.0095 | 0.0735 | 0.0820 | 0.63 | 0.2 | Si 59%, F 36%; stretches Si–F out of phase |
| 732.1 | A | 0.0027 | 0.0048 | 0.157 | 0.221 | 0.10 | 0.5 | Si 66%, F 29% |
| 742.2 | A | 0.0160 | 0.0067 | 0.767 | 0.529 | 0.03 | 1.2 | Si 62%, F 32%; stretches Si–F out of phase |
| 754.9 | A | 0.0113 | 0.0116 | 0.587 | 0.544 | 0.06 | 1.2 | Si 62%, F 33%; stretches Si–F out of phase |
| 763.7 | A | 0.0172 | 0.0073 | 0.826 | 0.875 | 0.03 | 2.0 | Si 61%, F 36%; stretches Si–F out of phase |
| 778.6 | A | 0.0469 | 0.0016 | 2.12 | 1.52 | 0.00 | 3.3 | Si 69%, F 26%; stretches Si–O symmetrically |
| 805.0 | A | 0.0275 | 0.0043 | 1.27 | 1.24 | 0.01 | 2.6 | Si 64%, F 30%; stretches Si–F out of phase |
| 934.2 | A | 0.0001 | 0.0236 | 0.171 | 0.148 | 0.71 | 0.3 | O 81%; stretches Si–O out of phase |
| 965.9 | A | 0.0001 | 0.0185 | 0.133 | 0.117 | 0.71 | 0.2 | O 81%; stretches Si–O out of phase |
| 1057.1 | A | 0.0001 | 0.0157 | 0.114 | 0.105 | 0.70 | 0.2 | O 81%, Si 15%; stretches Si–O out of phase |

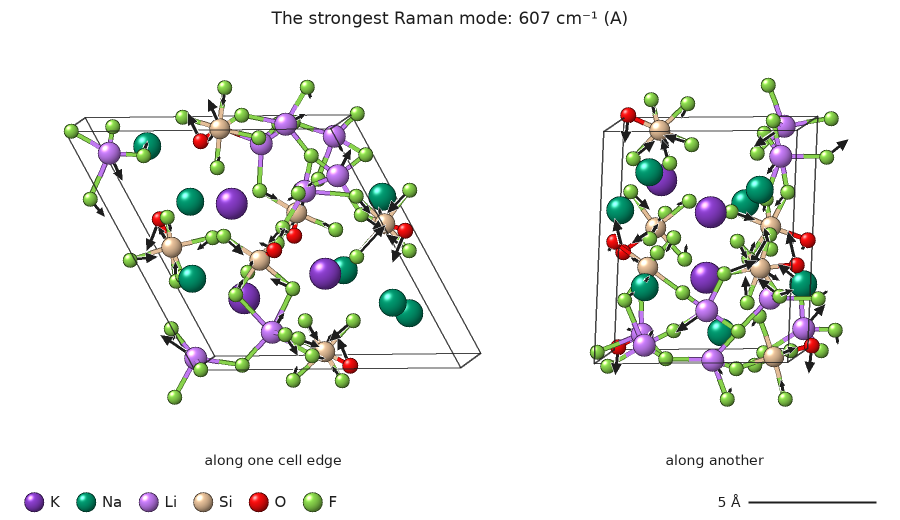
The strongest Raman mode of ordering F1-6 (P1), at 607 cm⁻¹ (A). Its kinetic energy and motion: F 71%; stretches Si–F. The arrows give the atoms' displacements, much enlarged and seen along two edges of the cell. Those under 15% of the largest are left out.

With each line a Lorentzian of 6 cm⁻¹, an assumed width, the spectrum's peaks are as follows, in % of the tallest.

| cm⁻¹ | Height |
| --- | --- |
| 52 | 2.2 |
| 66 | 5.3 |
| 69 | 5.0 |
| 76 | 3.9 |
| 87 | 6.7 |
| 102 | 3.2 |
| 108 | 3.0 |
| 119 | 5.3 |
| 142 | 3.1 |
| 152 | 2.5 |
| 157 | 2.8 |
| 168 | 3.0 |
| 175 | 2.8 |
| 189 | 5.4 |
| 194 | 4.1 |
| 205 | 4.2 |
| 229 | 4.2 |
| 239 | 10.4 |
| 246 | 6.3 |
| 252 | 5.4 |
| 266 | 4.7 |
| 279 | 4.0 |
| 284 | 3.6 |
| 303 | 7.5 |
| 315 | 2.3 |
| 321 | 2.2 |
| 342 | 3.0 |
| 355 | 5.8 |
| 360 | 5.8 |
| 364 | 6.5 |
| 369 | 5.1 |
| 388 | 5.2 |
| 399 | 3.9 |
| 409 | 2.4 |
| 420 | 1.2 |
| 432 | 2.4 |
| 450 | 7.7 |
| 468 | 4.1 |
| 481 | 5.5 |
| 495 | 2.2 |
| 505 | 3.5 |
| 518 | 2.3 |
| 530 | 1.6 |
| 536 | 1.1 |
| 548 | 1.7 |
| 553 | 1.9 |
| 563 | 2.5 |
| 581 | 2.7 |
| 607 | 100.0 |
| 624 | 17.2 |
| 636 | 10.5 |
| 667 | 0.9 |
| 676 | 1.4 |
| 680 | 1.3 |
| 687 | 1.0 |
| 694 | 1.1 |
| 703 | 1.2 |
| 717 | 0.6 |
| 732 | 0.7 |
| 742 | 1.2 |
| 755 | 1.3 |
| 764 | 1.9 |
| 779 | 2.8 |
| 805 | 2.2 |
| 934 | 0.2 |
| 966 | 0.2 |
| 1057 | 0.1 |

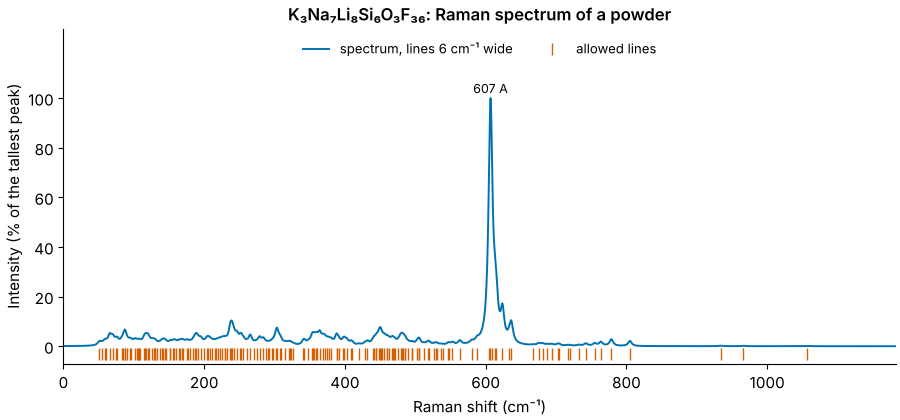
The Stokes Raman spectrum of a powder of ordering F1-6 (P1), for a laser at 532 nm and 300 K, with resonance left out, with an assumed width of 6 cm⁻¹. The ticks mark every real line that symmetry allows.

#### Error bars

The program's estimate of 0.0281 Å² is 2% of the largest slope, 1.77 Å². An area goes as a slope's square, so the strongest lines' areas are within about 4%, and weak lines' less well.

The error bars are numerical, and rounded up. They leave out the functional's own error, which is usually the larger, and all effects of temperature.

### The polymorph's average

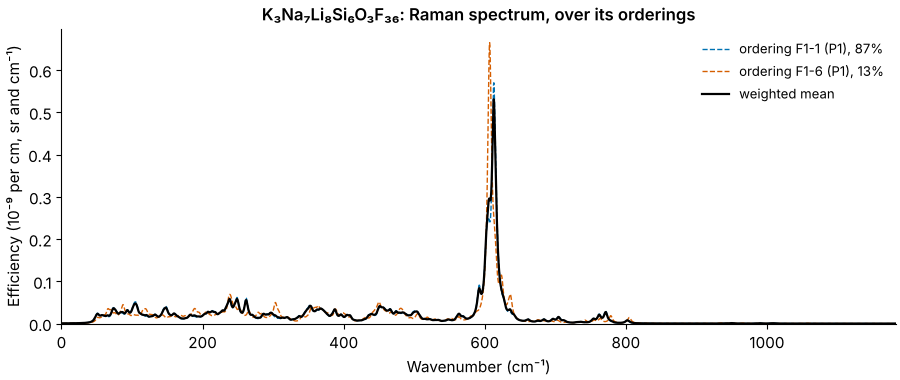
The Raman spectrum of each ordering that was calculated, with the share of the polymorph that it stands for at 300 K, and their mean, weighted by those shares alone. Real disorder would also widen the lines.

```
Our DFT code, r²SCAN, the Raman tensors by third-order perturbation theory: 63 atoms (P1 at rest), 2×2×2 k-points, 500 eV, 10 s on one NVIDIA H100 GPU
Our DFT code, r²SCAN, the Raman tensors by third-order perturbation theory: 63 atoms (P1 at rest), 2×2×2 k-points, 500 eV, 8 s on one NVIDIA H100 GPU
```

### Limits

The polarisability is the static one. Widths are assumed, and overtones and longitudinal lines are left out.
